# Simulated properties of Si3Ge3C10Se2S2N20F20, polymorph S2 (part 2 of 2)

The nominal charges in Si3Ge3C10Se2S2N20F20 are Si +4, Ge +4, C +4, Se +4, S +4, N -3 and F -1. A structure search gave the polymorphs and their orderings their names. “The learned potential” is the interatomic potential of that search. PET-MAD and PET-OMat are open learned potentials, and are named wherever they're used. Our DFT code, like VASP, is a plane-wave DFT code. These logs supplement a report on the compound, whose other calculations supply the inputs that aren't derived here.

S2, an ordered state, as relaxed in r²SCAN+rVV10 with no U, in fractional coordinates:
P1; a 6.453, b 8.692, c 18.540, α 90.2, β 91.0, γ 101.9
Si 0.070 0.143 0.095
Si 0.551 0.358 0.581
Si 0.270 0.761 0.989
Ge 0.520 0.900 0.213
Ge 0.676 0.600 0.781
Ge 0.155 0.184 0.386
C 0.789 0.821 0.664
C 0.858 0.746 0.723
C 0.394 0.844 0.653
C 0.080 0.760 0.726
C 0.170 0.877 0.309
C 0.353 0.974 0.289
C 0.180 0.833 0.665
C 0.116 0.720 0.279
C 0.581 0.838 0.653
C 0.171 0.704 0.846
Se 0.458 0.180 0.318
Se 0.966 0.927 0.374
S 0.238 0.646 0.216
S 0.998 0.898 0.609
N 0.416 0.927 0.492
N 0.160 0.688 0.910
N 0.527 0.129 0.771
N 0.846 0.059 0.901
N 0.094 0.594 0.469
N 0.186 0.347 0.921
N 0.582 0.958 0.475
N 0.300 0.357 0.877
N 0.499 0.515 0.385
N 0.806 0.477 0.000
N 0.948 0.576 0.500
N 0.694 0.374 0.979
N 0.054 0.301 0.717
N 0.917 0.965 0.878
N 0.529 0.644 0.383
N 0.689 0.452 0.171
N 0.425 0.063 0.812
N 0.542 0.372 0.154
N 0.025 0.179 0.735
N 0.193 0.710 0.781
F 0.249 0.151 0.039
F 0.635 0.289 0.511
F 0.345 0.626 0.032
F 0.387 0.225 0.617
F 0.018 0.325 0.358
F 0.053 0.314 0.117
F 0.583 0.671 0.858
F 0.744 0.414 0.633
F 0.460 0.903 0.122
F 0.716 0.076 0.212
F 0.463 0.498 0.732
F 0.199 0.241 0.475
F 0.854 0.056 0.062
F 0.698 0.779 0.231
F 0.462 0.899 0.976
F 0.801 0.458 0.814
F 0.128 0.055 0.164
F 0.949 0.630 0.309
F 0.097 0.820 0.034
F 0.450 0.501 0.560
Si has 4 N/F at 1.56–1.68 Å; Ge has 2 or 3 F at 1.72–1.77 Å; C has 0 to 2 N/F at 1.20–1.37 Å; C–C contacts of 1.22–1.44 Å; C–S contacts of 1.63–1.74 Å; C–Se contacts of 1.86–1.91 Å; N–N contacts of 1.10 Å; Se–C contacts of 1.86–1.91 Å.
By those neighbours, no two Si share an anion; no two Ge share an anion; the C polyhedra share corners with one another and form isolated groups; no two Se share an anion; no two S share an anion. All the bonds between cations and anions together form isolated groups.

A calculation below may use another cell or other axes, or relax the structure again.

## Field gradients at the nuclei of Si3Ge3C10Se2S2N20F20, polymorph S2

A nucleus with a spin above 1/2 isn't spherical, so its energy depends on its direction in the gradient of the electric field at its site. That gradient is a traceless tensor, zero at a cubic site, and comes mostly from the atom's own p and d electrons close to the nucleus. It is therefore a sensitive mark of how a site is bonded. Its principal values are ordered so that |Vxx| ≤ |Vyy| ≤ |Vzz|, and it is described by Vzz and the asymmetry η = |Vxx − Vyy|/|Vzz|. The sign of Vzz means little where η is near 1.

VASP finds the tensor from the all-electron density that the PAW method rebuilds inside each atom. The structures are held as they were relaxed in r²SCAN+rVV10, and the dispersion term, which hardly touches the density, is left out here. Each run is made in r²SCAN and again in LAK, a meta-GGA of another design, and the difference is the error bar. Each functional has its own zero of total energy, so the two energies can't be compared. The bar shows how far a value hangs on the functional, and leaves out the error of the structure, vibrations and spin–orbit coupling. Like atoms' values are averaged. A gradient under 0.005×10²¹ V/m² is within the numerical noise, and gets no η or coupling.

The coupling C_Q = eQVzz/h sets the levels of H = h C_Q [3Iz² − I(I + 1) + η(Ix² − Iy²)]/(4I(2I − 1)), whose transitions in no magnetic field are the lines of quadrupole resonance. Nuclear constants, which are inputs: ¹⁴N, spin 1, Q = 20.44 mb; ³³S, spin 3/2, Q = -69.4 mb; ⁷³Ge, spin 9/2, Q = -196 mb. The usual NMR nuclei of C, F, Si, Se have no quadrupole moment, so their gradients split no NMR line.

Polymorph S2 has the space group P1 and 60 atoms in its cell. Taken as metals: C.

For reference, N2, SiF4, C, GeF4, GeS2 and Se are relaxed in the same way and put through the same calculation. They made up the lowest mixture of competing phases at 0 K in the learned potential of the structure search. DFT may favour another mixture, so a sample that split could hold other phases, with other spectra.

### Si3Ge3C10Se2S2N20F20, polymorph S2

Within 0.02 Å its space group is P1, and its cell of 60 atoms has these vectors in Å, which fix x, y and z: a₁ = (6.4525, -0.0028, -0.0012); a₂ = (-1.7824, 8.5068, -0.0050); a₃ = (-0.3087, -0.1314, 18.5371). Each atom's number in VASP's tables for this cell (a supercell has its own), its site and its fractional coordinates are:

```
  1 C1    0.78876 0.82066 0.66373
  2 C2    0.85826 0.74581 0.72305
  3 C3    0.39409 0.84409 0.65287
  4 C4    0.08010 0.76015 0.72566
  5 C5    0.17030 0.87706 0.30899
  6 C6    0.35264 0.97403 0.28854
  7 C7    0.17994 0.83318 0.66459
  8 C8    0.11587 0.71996 0.27934
  9 C9    0.58105 0.83753 0.65256
 10 C10   0.17083 0.70427 0.84570
 11 N1    0.41640 0.92747 0.49155
 12 N2    0.15969 0.68834 0.90987
 13 N3    0.52710 0.12875 0.77081
 14 N4    0.84599 0.05862 0.90082
 15 N5    0.09448 0.59428 0.46918
 16 N6    0.18628 0.34690 0.92098
 17 N7    0.58211 0.95802 0.47491
 18 N8    0.30017 0.35699 0.87712
 19 N9    0.49860 0.51516 0.38543
 20 N10   0.80592 0.47722 0.00046
 21 N11   0.94780 0.57555 0.49994
 22 N12   0.69374 0.37393 0.97932
 23 N13   0.05367 0.30129 0.71671
 24 N14   0.91710 0.96505 0.87828
 25 N15   0.52923 0.64384 0.38272
 26 N16   0.68922 0.45198 0.17070
 27 N17   0.42520 0.06277 0.81181
 28 N18   0.54208 0.37180 0.15356
 29 N19   0.02486 0.17907 0.73516
 30 N20   0.19285 0.70963 0.78056
 31 F1    0.24942 0.15062 0.03921
 32 F2    0.63545 0.28883 0.51129
 33 F3    0.34480 0.62597 0.03158
 34 F4    0.38682 0.22484 0.61683
 35 F5    0.01777 0.32535 0.35797
 36 F6    0.05318 0.31358 0.11745
 37 F7    0.58328 0.67139 0.85807
 38 F8    0.74403 0.41449 0.63324
 39 F9    0.45964 0.90307 0.12206
 40 F10   0.71603 0.07551 0.21228
 41 F11   0.46342 0.49818 0.73212
 42 F12   0.19941 0.24095 0.47528
 43 F13   0.85450 0.05576 0.06174
 44 F14   0.69782 0.77897 0.23051
 45 F15   0.46190 0.89920 0.97563
 46 F16   0.80113 0.45820 0.81446
 47 F17   0.12790 0.05467 0.16412
 48 F18   0.94941 0.62960 0.30934
 49 F19   0.09690 0.81975 0.03412
 50 F20   0.44994 0.50054 0.56000
 51 Si1   0.06981 0.14271 0.09534
 52 Si2   0.55108 0.35784 0.58066
 53 Si3   0.26985 0.76106 0.98916
 54 S1    0.23834 0.64612 0.21565
 55 S2    0.99801 0.89848 0.60862
 56 Ge1   0.52045 0.90023 0.21290
 57 Ge2   0.67629 0.59999 0.78114
 58 Ge3   0.15464 0.18377 0.38558
 59 Se1   0.45804 0.18021 0.31849
 60 Se2   0.96590 0.92707 0.37400
```

| Site | Atoms in the cell | Neighbours (within 1.2 times either atom's nearest, as they are or scaled by covalent radii, with no atom but hydrogen between; a cation among anions lists only those) |
| --- | --- | --- |
| C1 | 1 | 2 C at 1.39 Å; 1 S at 1.73 Å |
| C2 | 1 | 2 C at 1.39–1.41 Å; 1 Ge at 1.89 Å |
| C3 | 1 | 2 C at 1.22–1.39 Å |
| C4 | 1 | 1 N at 1.37 Å |
| C5 | 1 | 2 C at 1.36–1.44 Å; 1 Se at 1.91 Å |
| C6 | 1 | 1 C at 1.36 Å; 1 Se at 1.86 Å; 1 Ge at 1.97 Å |
| C7 | 1 | 2 C at 1.39–1.40 Å; 1 S at 1.74 Å |
| C8 | 1 | 1 F at 1.33 Å |
| C9 | 1 | 2 C at 1.22–1.39 Å |
| C10 | 1 | 2 N at 1.20–1.22 Å |
| N1 | 1 | 1 N at 1.10 Å |
| N2 | 1 | 1 C at 1.20 Å; 1 Si at 1.68 Å |
| N3 | 1 | 1 N at 1.10 Å |
| N4 | 1 | 1 N at 1.10 Å |
| N5 | 1 | 1 N at 1.10 Å |
| N6 | 1 | 1 N at 1.10 Å |
| N7 | 1 | 1 N at 1.10 Å |
| N8 | 1 | 1 N at 1.10 Å |
| N9 | 1 | 1 N at 1.10 Å |
| N10 | 1 | 1 N at 1.10 Å |
| N11 | 1 | 1 N at 1.10 Å |
| N12 | 1 | 1 N at 1.10 Å |
| N13 | 1 | 1 N at 1.10 Å |
| N14 | 1 | 1 N at 1.10 Å |
| N15 | 1 | 1 N at 1.10 Å |
| N16 | 1 | 1 N at 1.10 Å |
| N17 | 1 | 1 N at 1.10 Å |
| N18 | 1 | 1 N at 1.10 Å |
| N19 | 1 | 1 N at 1.10 Å |
| N20 | 1 | 2 C at 1.22–1.37 Å |
| F1 | 1 | 1 Si at 1.56 Å |
| F2 | 1 | 1 Si at 1.57 Å |
| F3 | 1 | 1 Si at 1.57 Å |
| F4 | 1 | 1 Si at 1.56 Å |
| F5 | 1 | 1 Ge at 1.73 Å |
| F6 | 1 | 1 Si at 1.56 Å |
| F7 | 1 | 1 Ge at 1.72 Å |
| F8 | 1 | 1 Si at 1.56 Å |
| F9 | 1 | 1 Ge at 1.72 Å |
| F10 | 1 | 1 Ge at 1.77 Å |
| F11 | 1 | 1 Ge at 1.72 Å |
| F12 | 1 | 1 Ge at 1.74 Å |
| F13 | 1 | 1 Si at 1.56 Å |
| F14 | 1 | 1 Ge at 1.74 Å |
| F15 | 1 | 1 Si at 1.56 Å |
| F16 | 1 | 1 Ge at 1.72 Å |
| F17 | 1 | 1 Si at 1.57 Å |
| F18 | 1 | 1 C at 1.33 Å |
| F19 | 1 | 1 Si at 1.57 Å |
| F20 | 1 | 1 Si at 1.56 Å |
| Si1 | 1 | 4 F at 1.56–1.57 Å |
| Si2 | 1 | 4 F at 1.56–1.57 Å |
| Si3 | 1 | 3 F at 1.56–1.57 Å; 1 N at 1.68 Å |
| S1 | 1 | 1 C at 1.63 Å; 1 Ge at 2.56 Å |
| S2 | 1 | 2 C at 1.73 Å |
| Ge1 | 1 | 3 F at 1.72–1.77 Å |
| Ge2 | 1 | 3 F at 1.72 Å |
| Ge3 | 1 | 2 F at 1.73–1.74 Å |
| Se1 | 1 | 1 C at 1.86 Å; 1 Ge at 2.34 Å |
| Se2 | 1 | 1 C at 1.91 Å; 1 Ge at 2.32 Å |

The main run is in r²SCAN, on a 4×3×2 mesh of k-points. Its settings, its last cycles and its gradients are:

```
ENCUT = 600
LASPH = True
EDIFF = 1.2e-05
ISMEAR = 0
SIGMA = 0.03
METAGGA = R2SCAN
LEFG = True

       N       E                     dE             d eps       ncg     rms          rms(c)
DAV:   7    -0.525241108001E+03    0.12991E-03   -0.35567E-04 10744   0.132E-01    0.374E-02
DAV:   8    -0.525241043502E+03    0.64500E-04   -0.23078E-04 10056   0.109E-01    0.292E-02
DAV:   9    -0.525241032459E+03    0.11043E-04   -0.10511E-04  9736   0.477E-02
   1 F= -.52524103E+03 E0= -.52524103E+03  d E =-.224290E-30

Electric field gradients (V/A^2)
---------------------------------------------------------------------
 ion       V_xx      V_yy      V_zz      V_xy      V_xz      V_yz
---------------------------------------------------------------------
   1      -4.039     5.375    -1.336     7.725   -10.787     6.414
   2      -5.796     5.341     0.455     3.274    -4.338    -0.636
   3     -24.827    14.405    10.423     1.824    -1.202    -1.078
   4     -10.801    10.715     0.085   -11.012    11.101     4.249
   5       1.975    -9.791     7.815   -13.604    -2.973     3.992
   6     -11.563     4.507     7.056    -9.990    16.617     0.377
   7       4.183    -4.291     0.108    -4.923    11.119    -2.040
   8      17.490   -16.691    -0.799    11.709    12.298   -29.006
   9     -20.715     6.424    14.290    -0.456     1.080    -3.458
  10      26.732    14.854   -41.585    -1.068    -8.536     4.673
  11     -90.279    46.038    44.240   -37.451    45.380    10.704
  12     -10.834   -23.319    34.153    -7.361     7.764     4.081
  13      13.503    11.439   -24.942   -44.760    59.734    61.063
  14       0.436   -33.677    33.241    72.764    39.015   -47.567
  15     -63.600    52.038    11.562   -21.960    75.101    12.390
  16     -19.247    56.657   -37.409    -9.750    84.624    11.038
  17     -88.616    47.430    41.186   -37.108    42.904    11.675
  18     -18.301    54.306   -36.005    -8.561    83.210    11.057
  19      54.712  -109.191    54.479     4.657     1.094     7.656
  20      16.190   -50.775    34.585   -65.847   -29.128   -48.476
  21     -62.611    51.936    10.675   -21.422    73.458    13.300
  22      16.736   -52.068    35.332   -67.478   -29.603   -49.176
  23      57.995   -98.982    40.987     4.245    -0.735    51.677
  24       0.426   -32.252    31.825    69.066    36.811   -45.332
  25      56.867  -113.262    56.394     4.572     0.206     7.003
  26     -34.493    -8.596    43.089   -78.391   -36.515   -30.195
  27      14.063    11.318   -25.381   -44.433    59.457    60.001
  28     -34.021    -8.649    42.670   -75.525   -35.644   -30.758
  29      54.303   -94.299    39.997     3.963    -1.081    50.202
  30     -32.673   -21.761    54.435    -6.790    24.497   -15.349
  31      38.098   -58.531    20.434     6.410   -84.919    -4.525
  32     -25.886   -33.865    59.751   -32.227   -62.793    50.527
  33     -21.224    34.408   -13.183   -57.710    36.268   -64.929
  34      -9.070    39.055   -29.985    65.384   -39.942   -54.594
  35      27.464    41.116   -68.580  -108.598    42.946   -52.216
  36     -46.433    90.135   -43.702   -43.052   -10.766    40.913
  37     -36.300   -56.386    92.686   -35.753   -84.540    71.630
  38      30.326   -38.052     7.726    37.747    78.313    34.338
  39     -72.812   -90.662   163.474   -13.668    48.065    -2.049
  40     -11.083    79.484   -68.401    94.611    -1.331     1.235
  41      23.633   -16.310    -7.323    84.440    90.328    72.406
  42     -76.122   -65.120   141.242    11.697    17.248    67.098
  43      46.951   -18.381   -28.570    63.003    56.070    29.296
  44      73.867   -11.871   -61.996  -118.712    30.359   -24.648
  45      15.715    40.840   -56.554    78.342   -20.087   -24.330
  46       6.654    43.379   -50.033  -103.382    56.343   -62.478
  47     -40.118   -16.116    56.235   -25.964    50.965   -67.570
  48      77.441   -25.645   -51.796   160.282   -91.587  -130.247
  49      46.962   -37.680    -9.281   -45.021   -73.857    26.752
  50      -1.506    48.512   -47.006   -77.149    22.524   -35.775
  51      -3.843     2.103     1.740    -2.403    -0.907    -2.830
  52       0.125    -4.217     4.092    -0.335    -1.081     2.897
  53       3.375     2.753    -6.128    -1.772    -0.913     1.361
  54      31.557   -93.351    61.794   -61.218   -47.281    30.575
  55     176.501  -119.934   -56.567     8.527     0.759   -54.753
  56      -9.464    39.868   -30.404    17.340    58.350   -21.511
  57      33.422   -28.070    -5.352   -62.011    47.258    63.584
  58      -5.402   -24.569    29.971     1.107    33.961   -13.947
  59     -21.802   167.383  -145.581   -12.022  -230.097   246.586
  60      -6.956   166.833  -159.877    -5.566  -348.100   217.593
```

For an error bar it is repeated in LAK, on a 4×3×2 mesh of k-points. Its settings, its last cycles and its gradients are:

```
ENCUT = 600
LASPH = True
EDIFF = 1.2e-05
ISMEAR = 0
SIGMA = 0.03
METAGGA = LAK
LEFG = True

       N       E                     dE             d eps       ncg     rms          rms(c)
DAV:   7    -0.307825042446E+03   -0.23773E-03   -0.71317E-04 11632   0.202E-01    0.511E-02
DAV:   8    -0.307825112410E+03   -0.69964E-04   -0.41080E-04 10656   0.117E-01    0.359E-02
DAV:   9    -0.307825113381E+03   -0.97131E-06   -0.92583E-05  8944   0.526E-02
   1 F= -.30782511E+03 E0= -.30782511E+03  d E =-.210067E-18

Electric field gradients (V/A^2)
---------------------------------------------------------------------
 ion       V_xx      V_yy      V_zz      V_xy      V_xz      V_yz
---------------------------------------------------------------------
   1      -4.588     6.192    -1.605     7.545   -10.405     7.659
   2      -5.347     4.898     0.449     2.615    -3.598    -0.073
   3     -24.419    14.792     9.627     1.771    -1.202    -0.589
   4     -11.798    11.920    -0.122   -11.290    10.988     5.085
   5       1.568    -9.100     7.533   -13.012    -1.971     3.581
   6     -11.185     3.656     7.529   -10.090    18.123    -1.066
   7       4.226    -4.324     0.098    -4.566    10.672    -2.132
   8      17.645   -17.271    -0.374    11.115    13.474   -29.366
   9     -19.860     5.542    14.318    -0.548     0.989    -3.756
  10      26.626    15.411   -42.037    -0.847    -8.899     4.570
  11     -87.976    44.658    43.319   -36.397    44.140    10.403
  12     -10.974   -23.660    34.634    -7.320     7.320     4.044
  13      13.262    11.098   -24.360   -43.650    58.120    59.318
  14       0.633   -32.854    32.222    70.983    37.998   -46.309
  15     -61.705    50.399    11.305   -21.373    73.009    12.088
  16     -18.716    55.358   -36.642    -9.495    82.284    10.700
  17     -86.520    46.510    40.010   -36.226    41.758    11.438
  18     -17.724    52.559   -34.835    -8.285    80.956    10.864
  19      53.290  -106.332    53.042     4.560     1.122     7.393
  20      15.600   -49.235    33.635   -64.175   -28.406   -47.169
  21     -60.923    50.543    10.380   -20.834    71.496    13.023
  22      16.036   -50.520    34.484   -65.793   -28.819   -47.934
  23      56.624   -96.386    39.763     4.124    -0.679    50.373
  24       0.321   -31.464    31.143    67.139    35.807   -44.096
  25      55.444  -110.477    55.033     4.438     0.149     6.846
  26     -33.313    -8.206    41.519   -76.417   -35.520   -29.261
  27      13.482    10.992   -24.474   -43.216    57.835    58.377
  28     -33.132    -8.637    41.769   -73.374   -34.741   -29.971
  29      52.723   -91.713    38.991     3.845    -1.070    48.767
  30     -32.482   -21.916    54.398    -6.805    23.604   -15.353
  31      38.041   -58.632    20.590     6.408   -85.008    -4.665
  32     -26.230   -33.753    59.983   -32.211   -62.829    50.625
  33     -21.222    34.635   -13.413   -58.071    36.313   -65.102
  34      -9.218    39.217   -29.998    65.514   -40.194   -54.643
  35      25.851    38.888   -64.738  -103.209    40.934   -49.743
  36     -46.502    90.181   -43.679   -43.293   -10.653    40.850
  37     -34.896   -53.075    87.971   -33.993   -80.059    67.829
  38      30.114   -37.952     7.838    37.752    78.628    34.366
  39     -68.655   -86.485   155.141   -14.195    45.949    -1.071
  40     -10.453    75.150   -64.696    89.446    -0.325     0.662
  41      21.681   -15.329    -6.352    79.938    85.884    68.938
  42     -72.255   -61.901   134.156    10.883    16.750    63.515
  43      47.006   -18.651   -28.356    63.232    56.225    29.232
  44      69.417   -11.350   -58.067  -113.511    28.431   -23.817
  45      15.858    40.930   -56.787    78.677   -20.384   -24.556
  46       6.234    40.836   -47.071   -97.963    53.370   -58.723
  47     -40.003   -16.165    56.168   -25.845    50.820   -67.591
  48      77.676   -26.238   -51.439   160.186   -90.117  -131.067
  49      46.819   -37.722    -9.097   -45.482   -74.002    26.818
  50      -1.553    48.650   -47.097   -77.479    22.774   -35.813
  51      -3.982     2.076     1.907    -2.490    -0.811    -3.043
  52       0.151    -4.304     4.153    -0.351    -1.050     2.941
  53       3.571     2.897    -6.468    -1.875    -0.959     1.374
  54      30.858   -92.395    61.537   -60.998   -50.252    30.740
  55     177.429  -120.665   -56.764     8.799     0.809   -56.108
  56      -9.755    41.552   -31.796    18.874    59.622   -22.142
  57      33.017   -27.896    -5.121   -62.649    47.764    64.407
  58      -6.357   -26.227    32.584    -0.312    37.071   -15.039
  59     -28.629   171.703  -143.074   -16.175  -222.027   248.390
  60      -8.528   159.434  -150.906   -16.601  -345.426   219.608
```

At Ge2, atom 57 of the table, the tensor's principal values are 47.49, 73.19 and -120.68 V/Å². As 1 V/Å² is 10²⁰ V/m², Vzz = -12.068×10²¹ V/m², and η = |4.749 − (7.319)|/12.068 = 0.21. Its coupling is C_Q = eQVzz/h = 0.02418 × (-196) × (-12.068) = 57.195 MHz.

| Site | Atoms | Vzz (10²¹ V/m²) | η |
| --- | --- | --- | --- |
| C1 | 1 | -1.789 ± 0.041 | 0.09 ± 0.12 |
| C2 | 1 | -0.853 ± 0.102 | 0.60 ± 0.08 |
| C3 | 1 | -2.495 ± 0.041 | 0.19 ± 0.03 |
| C4 | 1 | -2.187 ± 0.090 | 0.41 ± 0.04 |
| C5 | 1 | -1.884 ± 0.087 | 0.52 ± 0.09 |
| C6 | 1 | -2.407 ± 0.053 | 0.55 ± 0.16 |
| C7 | 1 | +1.481 ± 0.050 | 0.31 ± 0.04 |
| C8 | 1 | -4.344 ± 0.063 | 0.12 ± 0.06 |
| C9 | 1 | -2.075 ± 0.086 | 0.51 ± 0.08 |
| C10 | 1 | -4.299 ± 0.052 | 0.30 ± 0.02 |
| N1 | 1 | -11.365 ± 0.299 | 0.03 ± <0.01 |
| N2 | 1 | +3.559 ± 0.033 | 0.55 ± <0.01 |
| N3 | 1 | -11.412 ± 0.308 | 0.00 ± <0.01 |
| N4 | 1 | -11.661 ± 0.297 | 0.02 ± <0.01 |
| N5 | 1 | -11.383 ± 0.326 | 0.03 ± <0.01 |
| N6 | 1 | -11.470 ± 0.303 | 0.01 ± <0.01 |
| N7 | 1 | -11.106 ± 0.269 | 0.03 ± <0.01 |
| N8 | 1 | -11.200 ± 0.317 | 0.02 ± <0.01 |
| N9 | 1 | -10.968 ± 0.288 | 0.02 ± <0.01 |
| N10 | 1 | -11.285 ± 0.301 | 0.01 ± <0.01 |
| N11 | 1 | -11.194 ± 0.299 | 0.00 ± <0.01 |
| N12 | 1 | -11.528 ± 0.300 | 0.01 ± <0.01 |
| N13 | 1 | -11.610 ± 0.300 | 0.01 ± <0.01 |
| N14 | 1 | -11.079 ± 0.301 | 0.01 ± <0.01 |
| N15 | 1 | -11.367 ± 0.279 | 0.01 ± <0.01 |
| N16 | 1 | -11.518 ± 0.319 | 0.01 ± 0.01 |
| N17 | 1 | -11.310 ± 0.313 | 0.02 ± <0.01 |
| N18 | 1 | -11.223 ± 0.301 | 0.02 ± <0.01 |
| N19 | 1 | -11.109 ± 0.309 | 0.02 ± <0.01 |
| N20 | 1 | +6.405 ± 0.045 | 0.24 ± 0.01 |
| F1 | 1 | +11.499 ± 0.013 | 0.03 ± <0.01 |
| F2 | 1 | +11.666 ± 0.018 | 0.08 ± <0.01 |
| F3 | 1 | +11.404 ± 0.045 | 0.06 ± <0.01 |
| F4 | 1 | +11.600 ± 0.029 | 0.06 ± <0.01 |
| F5 | 1 | +16.278 ± 0.815 | 0.10 ± <0.01 |
| F6 | 1 | +11.392 ± 0.011 | 0.04 ± <0.01 |
| F7 | 1 | +16.365 ± 0.855 | 0.05 ± <0.01 |
| F8 | 1 | +11.514 ± 0.024 | 0.05 ± <0.01 |
| F9 | 1 | +17.296 ± 0.869 | 0.16 ± 0.02 |
| F10 | 1 | +13.909 ± 0.758 | 0.03 ± 0.01 |
| F11 | 1 | +16.721 ± 0.851 | 0.01 ± <0.01 |
| F12 | 1 | +16.279 ± 0.824 | 0.09 ± <0.01 |
| F13 | 1 | +11.335 ± 0.025 | 0.07 ± <0.01 |
| F14 | 1 | +16.395 ± 0.805 | 0.16 ± 0.01 |
| F15 | 1 | +11.347 ± 0.055 | 0.10 ± <0.01 |
| F16 | 1 | +16.318 ± 0.893 | 0.04 ± <0.01 |
| F17 | 1 | +11.739 ± 0.014 | 0.07 ± <0.01 |
| F18 | 1 | +26.700 ± 0.057 | 0.35 ± 0.01 |
| F19 | 1 | +11.568 ± 0.034 | 0.07 ± <0.01 |
| F20 | 1 | +11.555 ± 0.044 | 0.05 ± <0.01 |
| Si1 | 1 | -0.521 ± 0.016 | 0.89 ± 0.05 |
| Si2 | 1 | +0.525 ± 0.006 | 0.95 ± 0.02 |
| Si3 | 1 | -0.638 ± 0.034 | 0.60 ± <0.01 |
| S1 | 1 | -11.902 ± 0.100 | 0.93 ± 0.06 |
| S2 | 1 | +17.675 ± 0.094 | 0.72 ± 0.01 |
| Ge1 | 1 | -8.531 ± 0.263 | 0.08 ± 0.02 |
| Ge2 | 1 | -12.068 ± 0.122 | 0.21 ± 0.01 |
| Ge3 | 1 | +5.227 ± 0.477 | 0.31 ± 0.05 |
| Se1 | 1 | -39.128 ± 0.721 | 0.79 ± 0.05 |
| Se2 | 1 | -48.397 ± 0.927 | 0.58 ± 0.06 |

| Site | Nucleus | C_Q (MHz) | Lines with no applied or hyperfine field (MHz) |
| --- | --- | --- | --- |
| N1 | ¹⁴N | -5.62 ± 0.15 | 4.18, 4.25 |
| N2 | ¹⁴N | +1.76 ± 0.02 | 1.08, 1.56 |
| N3 | ¹⁴N | -5.64 ± 0.15 | 4.23, 4.23 |
| N4 | ¹⁴N | -5.76 ± 0.15 | 4.30, 4.35 |
| N5 | ¹⁴N | -5.63 ± 0.16 | 4.18, 4.25 |
| N6 | ¹⁴N | -5.67 ± 0.15 | 4.24, 4.27 |
| N7 | ¹⁴N | -5.49 ± 0.13 | 4.08, 4.15 |
| N8 | ¹⁴N | -5.54 ± 0.16 | 4.12, 4.18 |
| N9 | ¹⁴N | -5.42 ± 0.14 | 4.03, 4.10 |
| N10 | ¹⁴N | -5.58 ± 0.15 | 4.17, 4.20 |
| N11 | ¹⁴N | -5.53 ± 0.15 | 4.15, 4.15 |
| N12 | ¹⁴N | -5.70 ± 0.15 | 4.26, 4.29 |
| N13 | ¹⁴N | -5.74 ± 0.15 | 4.29, 4.32 |
| N14 | ¹⁴N | -5.48 ± 0.15 | 4.09, 4.13 |
| N15 | ¹⁴N | -5.62 ± 0.14 | 4.20, 4.22 |
| N16 | ¹⁴N | -5.69 ± 0.16 | 4.25, 4.29 |
| N17 | ¹⁴N | -5.59 ± 0.15 | 4.17, 4.21 |
| N18 | ¹⁴N | -5.55 ± 0.15 | 4.14, 4.18 |
| N19 | ¹⁴N | -5.49 ± 0.15 | 4.09, 4.15 |
| N20 | ¹⁴N | +3.17 ± 0.02 | 2.19, 2.56 |
| S1 | ³³S | +19.97 ± 0.17 | 11.33 |
| S2 | ³³S | -29.66 ± 0.16 | 16.05 |
| Ge1 | ⁷³Ge | +40.4 ± 1.2 | 1.8, 3.3, 5.0, 6.7 |
| Ge2 | ⁷³Ge | +57.2 ± 0.6 | 3.2, 4.6, 7.1, 9.5 |
| Ge3 | ⁷³Ge | -24.77 ± 2.26 | 1.68, 1.93, 3.04, 4.10 |

### N2, a competing phase

Within 0.02 Å its space group is Pa-3, and its cell of 8 atoms has these vectors in Å, which fix x, y and z: a₁ = (5.4776, 0.0000, 0.0000); a₂ = (0.0000, 5.4776, 0.0000); a₃ = (0.0000, 0.0000, 5.4776). Each atom's number in VASP's tables for this cell (a supercell has its own), its site and its fractional coordinates are:

```
  1 N1    0.55780 0.55780 0.55780
  2 N1    0.94220 0.44220 0.05780
  3 N1    0.05780 0.94220 0.44220
  4 N1    0.44220 0.05780 0.94220
  5 N1    0.44220 0.44220 0.44220
  6 N1    0.05780 0.55780 0.94220
  7 N1    0.94220 0.05780 0.55780
  8 N1    0.55780 0.94220 0.05780
```

| Site | Atoms in the cell | Neighbours (within 1.2 times either atom's nearest, as they are or scaled by covalent radii, with no atom but hydrogen between; a cation among anions lists only those) |
| --- | --- | --- |
| N1 | 8 | 1 N at 1.10 Å |

The main run is in r²SCAN, on a 4×4×4 mesh of k-points. Its settings, its last cycles and its gradients are:

```
ENCUT = 600
LASPH = True
EDIFF = 1.6e-06
ISMEAR = 0
SIGMA = 0.03
METAGGA = R2SCAN
LEFG = True

       N       E                     dE             d eps       ncg     rms          rms(c)
DAV:   5    -0.736826704702E+02   -0.23285E-04   -0.27175E-05   844   0.475E-02    0.589E-03
DAV:   6    -0.736826749633E+02   -0.44931E-05   -0.37011E-06   676   0.220E-02    0.276E-03
DAV:   7    -0.736826753182E+02   -0.35489E-06   -0.46602E-07   364   0.103E-02
   1 F= -.73682675E+02 E0= -.73682675E+02  d E =-.106761E-10

Electric field gradients (V/A^2)
---------------------------------------------------------------------
 ion       V_xx      V_yy      V_zz      V_xy      V_xz      V_yz
---------------------------------------------------------------------
   1      -0.000     0.000    -0.000   -56.910   -56.910   -56.910
   2       0.000    -0.000     0.000   -56.910    56.910    56.910
   3      -0.000     0.000    -0.000    56.910    56.910   -56.910
   4      -0.000     0.000     0.000    56.910   -56.910    56.910
   5      -0.000    -0.000     0.000   -56.910   -56.910   -56.910
   6      -0.000     0.000    -0.000   -56.910    56.910    56.910
   7       0.000    -0.000     0.000    56.910    56.910   -56.910
   8       0.000    -0.000    -0.000    56.910   -56.910    56.910
```

For an error bar it is repeated in LAK, on a 4×4×4 mesh of k-points. Its settings, its last cycles and its gradients are:

```
ENCUT = 600
LASPH = True
EDIFF = 1.6e-06
ISMEAR = 0
SIGMA = 0.03
METAGGA = LAK
LEFG = True

       N       E                     dE             d eps       ncg     rms          rms(c)
DAV:   5    -0.672372942709E+02   -0.84963E-04   -0.74168E-04   772   0.266E-01    0.110E-02
DAV:   6    -0.672372929583E+02    0.13126E-05   -0.26571E-05   904   0.513E-02    0.721E-03
DAV:   7    -0.672372924593E+02    0.49900E-06   -0.37742E-06   644   0.190E-02
   1 F= -.67237292E+02 E0= -.67237292E+02  d E =-.358202E-11

Electric field gradients (V/A^2)
---------------------------------------------------------------------
 ion       V_xx      V_yy      V_zz      V_xy      V_xz      V_yz
---------------------------------------------------------------------
   1      -0.000     0.000     0.000   -55.363   -55.363   -55.363
   2       0.000    -0.000     0.000   -55.363    55.363    55.363
   3      -0.000     0.000    -0.000    55.363    55.363   -55.363
   4      -0.000     0.000     0.000    55.363   -55.363    55.363
   5      -0.000    -0.000     0.000   -55.363   -55.363   -55.363
   6      -0.000     0.000    -0.000   -55.363    55.363    55.363
   7       0.000    -0.000     0.000    55.363    55.363   -55.363
   8       0.000    -0.000    -0.000    55.363   -55.363    55.363
```

At N1, atom 1 of the table, the tensor's principal values are 56.91, 56.91 and -113.82 V/Å². As 1 V/Å² is 10²⁰ V/m², Vzz = -11.382×10²¹ V/m², and η = |5.691 − (5.691)|/11.382 = 0.00. Its coupling is C_Q = eQVzz/h = 0.02418 × (20.44) × (-11.382) = -5.625 MHz.

| Site | Atoms | Vzz (10²¹ V/m²) | η |
| --- | --- | --- | --- |
| N1 | 8 | -11.382 ± 0.309 | 0.00 ± <0.01 |

| Site | Nucleus | C_Q (MHz) | Lines with no applied or hyperfine field (MHz) |
| --- | --- | --- | --- |
| N1 | ¹⁴N | -5.63 ± 0.15 | 4.22, 4.22 |

### SiF4, a competing phase

Within 0.02 Å its space group is I-43m, and its cell of 5 atoms has these vectors in Å, which fix x, y and z: a₁ = (-2.6078, 2.6078, 2.6078); a₂ = (2.6078, -2.6078, 2.6078); a₃ = (2.6078, 2.6078, -2.6078). Each atom's number in VASP's tables for this cell (a supercell has its own), its site and its fractional coordinates are:

```
  1 F1    0.34608 0.00000 0.00000
  2 F1    0.65392 0.65392 0.65392
  3 F1    0.00000 0.00000 0.34608
  4 F1    0.00000 0.34608 0.00000
  5 Si1   0.00000 0.00000 0.00000
```

| Site | Atoms in the cell | Neighbours (within 1.2 times either atom's nearest, as they are or scaled by covalent radii, with no atom but hydrogen between; a cation among anions lists only those) |
| --- | --- | --- |
| F1 | 4 | 1 Si at 1.56 Å |
| Si1 | 1 | 4 F at 1.56 Å |

The main run is in r²SCAN, on a 6×6×6 mesh of k-points. Its settings, its last cycles and its gradients are:

```
ENCUT = 600
LASPH = True
EDIFF = 1e-06
ISMEAR = 0
SIGMA = 0.03
METAGGA = R2SCAN
LEFG = True

       N       E                     dE             d eps       ncg     rms          rms(c)
DAV:   5    -0.380335207224E+02   -0.52824E-05   -0.70179E-05  1584   0.730E-02    0.393E-02
DAV:   6    -0.380335275057E+02   -0.67833E-05   -0.71334E-06  1472   0.248E-02    0.148E-02
DAV:   7    -0.380335280328E+02   -0.52710E-06   -0.62050E-07  1120   0.147E-02
   1 F= -.38033528E+02 E0= -.38033528E+02  d E =-.677984E-28

Electric field gradients (V/A^2)
---------------------------------------------------------------------
 ion       V_xx      V_yy      V_zz      V_xy      V_xz      V_yz
---------------------------------------------------------------------
   1      -0.004     0.001     0.002   -61.019   -61.010    60.958
   2      -0.000    -0.000     0.000    60.962    60.970    60.970
   3       0.001     0.001    -0.003    60.951   -61.012   -61.012
   4       0.001    -0.004     0.002   -61.019    60.958   -61.010
   5      -0.000    -0.000     0.000    -0.011    -0.011    -0.011
```

For an error bar it is repeated in LAK, on a 6×6×6 mesh of k-points. Its settings, its last cycles and its gradients are:

```
ENCUT = 600
LASPH = True
EDIFF = 1e-06
ISMEAR = 0
SIGMA = 0.03
METAGGA = LAK
LEFG = True

       N       E                     dE             d eps       ncg     rms          rms(c)
DAV:   7    -0.267296919012E+02    0.12081E-05   -0.27400E-06  1440   0.211E-02    0.472E-03
DAV:   8    -0.267296944403E+02   -0.25390E-05   -0.27910E-07  1184   0.627E-03    0.335E-03
DAV:   9    -0.267296944140E+02    0.26210E-07   -0.12617E-07   960   0.692E-03
   1 F= -.26729694E+02 E0= -.26729694E+02  d E =-.401487E-14

Electric field gradients (V/A^2)
---------------------------------------------------------------------
 ion       V_xx      V_yy      V_zz      V_xy      V_xz      V_yz
---------------------------------------------------------------------
   1      -0.003     0.001     0.002   -61.078   -61.071    61.028
   2      -0.000    -0.000     0.000    61.030    61.036    61.036
   3       0.001     0.001    -0.003    61.022   -61.072   -61.072
   4       0.001    -0.003     0.002   -61.078    61.028   -61.071
   5       0.000     0.000    -0.000    -0.009    -0.009    -0.009
```

At F1, atom 1 of the table, the tensor's principal values are -60.96, -61.02 and 121.97 V/Å². As 1 V/Å² is 10²⁰ V/m², Vzz = 12.197×10²¹ V/m², and η = |-6.096 − (-6.102)|/12.197 = 0.00.

| Site | Atoms | Vzz (10²¹ V/m²) | η |
| --- | --- | --- | --- |
| F1 | 4 | +12.197 ± 0.013 | 0.00 ± <0.01 |
| Si1 | 1 | -0.002 ± <0.001 | none |

### C, a competing phase

Within 0.02 Å its space group is P63/mmc, and its cell of 4 atoms has these vectors in Å, which fix x, y and z: a₁ = (2.4550, 0.0000, 0.0000); a₂ = (-1.2275, 2.1261, 0.0000); a₃ = (0.0000, 0.0000, 6.6974). Each atom's number in VASP's tables for this cell (a supercell has its own), its site and its fractional coordinates are:

```
  1 C1    0.00000 0.00000 0.25000
  2 C1    0.00000 0.00000 0.75000
  3 C2    0.33333 0.66667 0.25000
  4 C2    0.66667 0.33333 0.75000
```

| Site | Atoms in the cell | Neighbours (within 1.2 times either atom's nearest, as they are or scaled by covalent radii, with no atom but hydrogen between; a cation among anions lists only those) |
| --- | --- | --- |
| C1 | 2 | 3 C at 1.42 Å |
| C2 | 2 | 3 C at 1.42 Å |

The main run is in r²SCAN, on a 19×19×6 mesh of k-points. Its settings, its last cycles and its gradients are:

```
ENCUT = 600
LASPH = True
EDIFF = 8e-07
ISMEAR = 0
SIGMA = 0.1
METAGGA = R2SCAN
LEFG = True

       N       E                     dE             d eps       ncg     rms          rms(c)
DAV:   4    -0.398598873648E+02   -0.58352E-05   -0.10840E-04  7216   0.101E-01    0.147E-02
DAV:   5    -0.398598885564E+02   -0.11916E-05   -0.19869E-06  7184   0.173E-02    0.182E-03
DAV:   6    -0.398598887255E+02   -0.16904E-06   -0.12738E-07  5320   0.457E-03
   1 F= -.39859889E+02 E0= -.39859887E+02  d E =-.364881E-05

Electric field gradients (V/A^2)
---------------------------------------------------------------------
 ion       V_xx      V_yy      V_zz      V_xy      V_xz      V_yz
---------------------------------------------------------------------
   1     -14.646   -14.645    29.291     0.001     0.000     0.000
   2     -14.646   -14.645    29.291     0.001     0.000     0.000
   3     -13.566   -13.565    27.131     0.001     0.000     0.000
   4     -13.566   -13.565    27.131     0.001     0.000     0.000
```

For an error bar it is repeated in LAK, on a 19×19×6 mesh of k-points. Its settings, its last cycles and its gradients are:

```
ENCUT = 600
LASPH = True
EDIFF = 8e-07
ISMEAR = 0
SIGMA = 0.1
METAGGA = LAK
LEFG = True

       N       E                     dE             d eps       ncg     rms          rms(c)
DAV:   4    -0.379254686465E+02    0.36149E-05   -0.27522E-04  7152   0.169E-01    0.243E-02
DAV:   5    -0.379254711726E+02   -0.25261E-05   -0.23059E-05  6712   0.565E-02    0.238E-03
DAV:   6    -0.379254710529E+02    0.11973E-06   -0.63063E-07  6248   0.964E-03
   1 F= -.37925471E+02 E0= -.37925469E+02  d E =-.322934E-05

Electric field gradients (V/A^2)
---------------------------------------------------------------------
 ion       V_xx      V_yy      V_zz      V_xy      V_xz      V_yz
---------------------------------------------------------------------
   1     -14.324   -14.323    28.647     0.001     0.000     0.000
   2     -14.324   -14.323    28.647     0.001     0.000     0.000
   3     -13.203   -13.201    26.404     0.001     0.000     0.000
   4     -13.203   -13.201    26.404     0.001     0.000     0.000
```

At C1, atom 1 of the table, the tensor's principal values are -14.64, -14.65 and 29.29 V/Å². As 1 V/Å² is 10²⁰ V/m², Vzz = 2.929×10²¹ V/m², and η = |-1.464 − (-1.465)|/2.929 = 0.00.

| Site | Atoms | Vzz (10²¹ V/m²) | η |
| --- | --- | --- | --- |
| C1 | 2 | +2.929 ± 0.064 | 0.00 ± <0.01 |
| C2 | 2 | +2.713 ± 0.073 | 0.00 ± <0.01 |

### GeF4, a competing phase

Within 0.02 Å its space group is I-43m, and its cell of 5 atoms has these vectors in Å, which fix x, y and z: a₁ = (-2.6326, 2.6326, 2.6326); a₂ = (2.6326, -2.6326, 2.6326); a₃ = (2.6326, 2.6326, -2.6326). Each atom's number in VASP's tables for this cell (a supercell has its own), its site and its fractional coordinates are:

```
  1 F1    0.00000 0.00000 0.37229
  2 F1    0.37229 0.00000 0.00000
  3 F1    0.62771 0.62771 0.62771
  4 F1    0.00000 0.37229 0.00000
  5 Ge1   0.00000 0.00000 0.00000
```

| Site | Atoms in the cell | Neighbours (within 1.2 times either atom's nearest, as they are or scaled by covalent radii, with no atom but hydrogen between; a cation among anions lists only those) |
| --- | --- | --- |
| F1 | 4 | 1 Ge at 1.70 Å |
| Ge1 | 1 | 4 F at 1.70 Å |

The main run is in r²SCAN, on a 6×6×6 mesh of k-points. Its settings, its last cycles and its gradients are:

```
ENCUT = 600
LASPH = True
EDIFF = 1e-06
ISMEAR = 0
SIGMA = 0.03
METAGGA = R2SCAN
LEFG = True

       N       E                     dE             d eps       ncg     rms          rms(c)
DAV:   6    -0.388156729012E+02   -0.47823E-06   -0.21466E-05  1680   0.198E-01    0.811E-03
DAV:   7    -0.388156763670E+02   -0.34658E-05   -0.91878E-06  1728   0.550E-02    0.297E-03
DAV:   8    -0.388156762570E+02    0.10998E-06   -0.23895E-07  1088   0.910E-03
   1 F= -.38815676E+02 E0= -.38815676E+02  d E =-.169331E-19

Electric field gradients (V/A^2)
---------------------------------------------------------------------
 ion       V_xx      V_yy      V_zz      V_xy      V_xz      V_yz
---------------------------------------------------------------------
   1       0.002     0.002    -0.005    95.210   -95.282   -95.282
   2      -0.006     0.003     0.004   -95.289   -95.279    95.217
   3      -0.000    -0.000     0.000    95.232    95.242    95.242
   4       0.003    -0.006     0.004   -95.289    95.217   -95.279
   5      -0.000    -0.000     0.000     0.003     0.007     0.007
```

For an error bar it is repeated in LAK, on a 6×6×6 mesh of k-points. Its settings, its last cycles and its gradients are:

```
ENCUT = 600
LASPH = True
EDIFF = 1e-06
ISMEAR = 0
SIGMA = 0.03
METAGGA = LAK
LEFG = True

       N       E                     dE             d eps       ncg     rms          rms(c)
DAV:   9    -0.594292154567E+01   -0.14088E-05   -0.18653E-07   960   0.111E-02    0.779E-03
DAV:  10    -0.594292433912E+01   -0.27934E-05   -0.82665E-08  1056   0.104E-02    0.265E-03
DAV:  11    -0.594292485804E+01   -0.51892E-06   -0.55449E-08   960   0.112E-02
   1 F= -.59429249E+01 E0= -.59429249E+01  d E =-.191287E-32

Electric field gradients (V/A^2)
---------------------------------------------------------------------
 ion       V_xx      V_yy      V_zz      V_xy      V_xz      V_yz
---------------------------------------------------------------------
   1       0.002     0.002    -0.004    90.156   -90.218   -90.218
   2      -0.005     0.002     0.003   -90.224   -90.215    90.162
   3      -0.000    -0.000     0.000    90.177    90.185    90.185
   4       0.002    -0.005     0.003   -90.224    90.162   -90.215
   5      -0.000    -0.000     0.000     0.001     0.004     0.004
```

At F1, atom 1 of the table, the tensor's principal values are -95.22, -95.29 and 190.51 V/Å². As 1 V/Å² is 10²⁰ V/m², Vzz = 19.051×10²¹ V/m², and η = |-9.522 − (-9.529)|/19.051 = 0.00.

| Site | Atoms | Vzz (10²¹ V/m²) | η |
| --- | --- | --- | --- |
| F1 | 4 | +19.051 ± 1.012 | 0.00 ± <0.01 |
| Ge1 | 1 | +0.001 ± 0.001 | none |

### GeS2, a competing phase

Within 0.02 Å its space group is I41/acd, and its cell of 48 atoms has these vectors in Å, which fix x, y and z: a₁ = (-11.0193, 0.0000, 0.0000); a₂ = (0.0000, 11.0193, 0.0000); a₃ = (5.5096, -5.5096, -9.4437). Each atom's number in VASP's tables for this cell (a supercell has its own), its site and its fractional coordinates are:

```
  1 S1    0.73821 0.47106 0.00186
  2 S2    0.33886 0.37500 0.25000
  3 S3    0.88840 0.38840 0.77680
  4 S2    0.91114 0.87500 0.25000
  5 S1    0.78080 0.01365 0.50186
  6 S1    0.02894 0.76179 0.99814
  7 S2    0.83886 0.37500 0.25000
  8 S2    0.12500 0.66114 0.75000
  9 S1    0.22106 0.51365 0.50186
 10 S2    0.41114 0.87500 0.25000
 11 S3    0.86160 0.86160 0.72320
 12 S1    0.01179 0.77894 0.49814
 13 S3    0.13840 0.13840 0.27680
 14 S1    0.26365 0.53080 0.00186
 15 S3    0.38840 0.88840 0.77680
 16 S3    0.36160 0.36160 0.72320
 17 S3    0.61160 0.11160 0.22320
 18 S1    0.98635 0.27894 0.49814
 19 S1    0.28080 0.98821 0.50186
 20 S1    0.46920 0.26179 0.99814
 21 S2    0.12500 0.16114 0.75000
 22 S3    0.11160 0.61160 0.22320
 23 S1    0.76365 0.97106 0.00186
 24 S1    0.72106 0.48821 0.50186
 25 S1    0.52894 0.73635 0.99814
 26 S1    0.23821 0.03080 0.00186
 27 S2    0.62500 0.58886 0.75000
 28 S3    0.63840 0.63840 0.27680
 29 S1    0.48635 0.71920 0.49814
 30 S1    0.51179 0.21920 0.49814
 31 S1    0.96920 0.23635 0.99814
 32 S2    0.62500 0.08886 0.75000
 33 Ge1   0.68870 0.40918 0.62810
 34 Ge1   0.31061 0.34082 0.87190
 35 Ge1   0.65918 0.43870 0.12810
 36 Ge1   0.78108 0.31130 0.37190
 37 Ge1   0.96892 0.93870 0.12810
 38 Ge1   0.28108 0.56061 0.37190
 39 Ge1   0.15918 0.18939 0.12810
 40 Ge1   0.43939 0.90918 0.62810
 41 Ge1   0.93939 0.21891 0.62810
 42 Ge1   0.18870 0.71892 0.62810
 43 Ge1   0.56130 0.53108 0.87190
 44 Ge1   0.06130 0.84082 0.87190
 45 Ge1   0.59082 0.06061 0.37190
 46 Ge1   0.09082 0.81130 0.37190
 47 Ge1   0.46892 0.68939 0.12810
 48 Ge1   0.81061 0.03108 0.87190
```

| Site | Atoms in the cell | Neighbours (within 1.2 times either atom's nearest, as they are or scaled by covalent radii, with no atom but hydrogen between; a cation among anions lists only those) |
| --- | --- | --- |
| S1 | 16 | 2 Ge at 2.22–2.23 Å |
| S2 | 8 | 2 Ge at 2.22 Å |
| S3 | 8 | 2 Ge at 2.23 Å |
| Ge1 | 16 | 4 S at 2.22–2.23 Å |

The main run is in r²SCAN, on a 3×3×3 mesh of k-points. Its settings, its last cycles and its gradients are:

```
ENCUT = 600
LASPH = True
EDIFF = 9.6e-06
ISMEAR = 0
SIGMA = 0.03
METAGGA = R2SCAN
LEFG = True

       N       E                     dE             d eps       ncg     rms          rms(c)
DAV:   7    -0.496704193962E+03   -0.59147E-04   -0.49649E-05  2880   0.213E-02    0.705E-02
DAV:   8    -0.496704159245E+03    0.34717E-04   -0.10919E-05  2016   0.155E-02    0.511E-03
DAV:   9    -0.496704167535E+03   -0.82902E-05   -0.34515E-06  1928   0.125E-02
   1 F= -.49670417E+03 E0= -.49670417E+03  d E =-.270808E-17

Electric field gradients (V/A^2)
---------------------------------------------------------------------
 ion       V_xx      V_yy      V_zz      V_xy      V_xz      V_yz
---------------------------------------------------------------------
   1      65.365   -32.682   -32.683     9.580   -15.851   160.315
   2      44.296    11.404   -55.699    -0.001    -0.001  -162.199
   3      17.337   -77.318    59.980   155.222    -0.001     0.001
   4      44.295    11.403   -55.699    -0.000    -0.000   162.201
   5     -32.681    65.365   -32.684     9.580   160.314   -15.850
   6     -32.682    65.365   -32.683     9.580  -160.315    15.851
   7      44.295    11.403   -55.699    -0.000    -0.000   162.201
   8      11.403    44.295   -55.699    -0.000  -162.201     0.000
   9     -32.682    65.364   -32.683    -9.581  -160.315   -15.850
  10      44.296    11.404   -55.699    -0.001    -0.001  -162.199
  11      17.337   -77.318    59.980   155.222    -0.001     0.001
  12      65.365   -32.682   -32.683     9.580   -15.851   160.315
  13     -77.318    17.337    59.982  -155.222    -0.001     0.000
  14      65.365   -32.681   -32.684     9.580    15.850  -160.314
  15      17.337   -77.318    59.982  -155.222    -0.000     0.001
  16      17.337   -77.318    59.982  -155.222    -0.000     0.001
  17     -77.318    17.337    59.982  -155.222    -0.001     0.000
  18      65.364   -32.682   -32.683    -9.581    15.850   160.315
  19     -32.682    65.365   -32.683    -9.581   160.315    15.852
  20     -32.682    65.365   -32.683    -9.581   160.315    15.852
  21      11.404    44.296   -55.699    -0.001   162.199     0.001
  22     -77.318    17.337    59.980   155.222    -0.001     0.001
  23      65.364   -32.682   -32.683    -9.581    15.850   160.315
  24     -32.682    65.365   -32.683     9.580  -160.315    15.851
  25     -32.682    65.364   -32.683    -9.581  -160.315   -15.850
  26      65.365   -32.682   -32.683    -9.581   -15.852  -160.315
  27      11.403    44.295   -55.699    -0.000  -162.201     0.000
  28     -77.318    17.337    59.980   155.222    -0.001     0.001
  29      65.365   -32.681   -32.684     9.580    15.850  -160.314
  30      65.365   -32.682   -32.683    -9.581   -15.852  -160.315
  31     -32.681    65.365   -32.684     9.580   160.314   -15.850
  32      11.404    44.296   -55.699    -0.001   162.199     0.001
  33      -0.365    -2.772     3.137     1.435    -7.957     2.370
  34      -0.364    -2.773     3.138    -1.437     7.949     2.371
  35      -2.772    -0.365     3.137     1.435    -2.370     7.957
  36      -2.773    -0.360     3.133    -1.437     2.363     7.957
  37      -2.773    -0.360     3.133    -1.437     2.363     7.957
  38      -2.774    -0.360     3.134     1.435     2.363    -7.949
  39      -2.773    -0.364     3.138    -1.437    -2.371    -7.949
  40      -0.364    -2.773     3.138    -1.437     7.949     2.371
  41      -0.360    -2.774     3.134     1.435     7.949    -2.363
  42      -0.360    -2.773     3.133    -1.437    -7.957    -2.363
  43      -0.360    -2.773     3.133    -1.437    -7.957    -2.363
  44      -0.365    -2.772     3.137     1.435    -7.957     2.370
  45      -2.773    -0.364     3.138    -1.437    -2.371    -7.949
  46      -2.772    -0.365     3.137     1.435    -2.370     7.957
  47      -2.774    -0.360     3.134     1.435     2.363    -7.949
  48      -0.360    -2.774     3.134     1.435     7.949    -2.363
```

For an error bar it is repeated in LAK, on a 3×3×3 mesh of k-points. Its settings, its last cycles and its gradients are:

```
ENCUT = 600
LASPH = True
EDIFF = 9.6e-06
ISMEAR = 0
SIGMA = 0.03
METAGGA = LAK
LEFG = True

       N       E                     dE             d eps       ncg     rms          rms(c)
DAV:   7     0.111907826639E+03    0.22735E-03   -0.66010E-04  3752   0.115E-01    0.493E-02
DAV:   8     0.111907777336E+03   -0.49303E-04   -0.16898E-04  3832   0.569E-02    0.602E-02
DAV:   9     0.111907773994E+03   -0.33416E-05   -0.67619E-06  1960   0.987E-03
   1 F= 0.11190777E+03 E0= 0.11190777E+03  d E =-.547005E-14

Electric field gradients (V/A^2)
---------------------------------------------------------------------
 ion       V_xx      V_yy      V_zz      V_xy      V_xz      V_yz
---------------------------------------------------------------------
   1      63.018   -31.580   -31.438     9.316   -15.021   156.967
   2      41.091    12.352   -53.442    -0.001    -0.001  -158.262
   3      17.679   -75.683    58.003   152.434    -0.001     0.001
   4      41.090    12.351   -53.441    -0.000    -0.000   158.263
   5     -31.580    63.019   -31.440     9.315   156.966   -15.020
   6     -31.580    63.018   -31.438     9.316  -156.967    15.021
   7      41.090    12.351   -53.441    -0.000    -0.000   158.263
   8      12.351    41.090   -53.441    -0.000  -158.263     0.000
   9     -31.580    63.018   -31.438    -9.316  -156.967   -15.020
  10      41.091    12.352   -53.442    -0.001    -0.001  -158.262
  11      17.679   -75.683    58.003   152.434    -0.001     0.001
  12      63.018   -31.580   -31.438     9.316   -15.021   156.967
  13     -75.683    17.679    58.004  -152.434    -0.000     0.000
  14      63.019   -31.580   -31.440     9.315    15.020  -156.966
  15      17.679   -75.683    58.004  -152.434    -0.000     0.000
  16      17.679   -75.683    58.004  -152.434    -0.000     0.000
  17     -75.683    17.679    58.004  -152.434    -0.000     0.000
  18      63.018   -31.580   -31.438    -9.316    15.020   156.967
  19     -31.580    63.019   -31.439    -9.316   156.967    15.021
  20     -31.580    63.019   -31.439    -9.316   156.967    15.021
  21      12.352    41.091   -53.442    -0.001   158.262     0.001
  22     -75.683    17.679    58.003   152.434    -0.001     0.001
  23      63.018   -31.580   -31.438    -9.316    15.020   156.967
  24     -31.580    63.018   -31.438     9.316  -156.967    15.021
  25     -31.580    63.018   -31.438    -9.316  -156.967   -15.020
  26      63.019   -31.580   -31.439    -9.316   -15.021  -156.967
  27      12.351    41.090   -53.441    -0.000  -158.263     0.000
  28     -75.683    17.679    58.003   152.434    -0.001     0.001
  29      63.019   -31.580   -31.440     9.315    15.020  -156.966
  30      63.019   -31.580   -31.439    -9.316   -15.021  -156.967
  31     -31.580    63.019   -31.440     9.315   156.966   -15.020
  32      12.352    41.091   -53.442    -0.001   158.262     0.001
  33      -0.975    -2.469     3.444     0.378    -6.490     3.691
  34      -0.974    -2.470     3.445    -0.380     6.482     3.691
  35      -2.469    -0.975     3.444     0.378    -3.691     6.490
  36      -2.469    -0.970     3.439    -0.380     3.683     6.490
  37      -2.469    -0.970     3.439    -0.380     3.683     6.490
  38      -2.471    -0.970     3.441     0.378     3.683    -6.482
  39      -2.470    -0.974     3.445    -0.380    -3.691    -6.482
  40      -0.974    -2.470     3.445    -0.380     6.482     3.691
  41      -0.970    -2.471     3.441     0.378     6.482    -3.683
  42      -0.970    -2.469     3.439    -0.380    -6.490    -3.683
  43      -0.970    -2.469     3.439    -0.380    -6.490    -3.683
  44      -0.975    -2.469     3.444     0.378    -6.490     3.691
  45      -2.470    -0.974     3.445    -0.380    -3.691    -6.482
  46      -2.469    -0.975     3.444     0.378    -3.691     6.490
  47      -2.471    -0.970     3.441     0.378     3.683    -6.482
  48      -0.970    -2.471     3.441     0.378     6.482    -3.683
```

At S1, atom 1 of the table, the tensor's principal values are 66.29, 127.95 and -194.24 V/Å². As 1 V/Å² is 10²⁰ V/m², Vzz = -19.424×10²¹ V/m², and η = |6.629 − (12.795)|/19.424 = 0.32. Its coupling is C_Q = eQVzz/h = 0.02418 × (-69.4) × (-19.424) = 32.596 MHz.

| Site | Atoms | Vzz (10²¹ V/m²) | η |
| --- | --- | --- | --- |
| S1 | 16 | -19.424 ± 0.459 | 0.32 ± 0.01 |
| S2 | 8 | -18.778 ± 0.559 | 0.53 ± 0.02 |
| S3 | 8 | -19.227 ± 0.384 | 0.38 ± 0.01 |
| Ge1 | 16 | +0.960 ± 0.081 | 0.68 ± 0.07 |

| Site | Nucleus | C_Q (MHz) | Lines with no applied or hyperfine field (MHz) |
| --- | --- | --- | --- |
| S1 | ³³S | +32.6 ± 0.8 | 16.6 |
| S2 | ³³S | +31.5 ± 0.9 | 16.5 |
| S3 | ³³S | +32.3 ± 0.6 | 16.5 |
| Ge1 | ⁷³Ge | -4.55 ± 0.38 | 0.53, 0.38, 0.52, 0.73 |

### Se, a competing phase

Within 0.02 Å its space group is P3221, and its cell of 3 atoms has these vectors in Å, which fix x, y and z: a₁ = (4.3044, 0.0000, 0.0000); a₂ = (-2.1522, 3.7277, 0.0000); a₃ = (0.0000, 0.0000, 5.0352). Each atom's number in VASP's tables for this cell (a supercell has its own), its site and its fractional coordinates are:

```
  1 Se1   0.22775 0.00000 0.16667
  2 Se1   0.00000 0.22775 0.83333
  3 Se1   0.77225 0.77225 0.50000
```

| Site | Atoms in the cell | Neighbours (within 1.2 times either atom's nearest, as they are or scaled by covalent radii, with no atom but hydrogen between; a cation among anions lists only those) |
| --- | --- | --- |
| Se1 | 3 | 2 Se at 2.39 Å |

The main run is in r²SCAN, on a 6×6×5 mesh of k-points. Its settings, its last cycles and its gradients are:

```
ENCUT = 600
LASPH = True
EDIFF = 6e-07
ISMEAR = 0
SIGMA = 0.03
METAGGA = R2SCAN
LEFG = True

       N       E                     dE             d eps       ncg     rms          rms(c)
DAV:   4    -0.429247957908E+02   -0.56088E-05   -0.10342E-04  1248   0.690E-02    0.139E-02
DAV:   5    -0.429248001441E+02   -0.43533E-05   -0.18639E-05  1008   0.374E-02    0.319E-03
DAV:   6    -0.429248005699E+02   -0.42582E-06   -0.18822E-06  1272   0.859E-03
   1 F= -.42924801E+02 E0= -.42924801E+02  d E =-.260897E-21

Electric field gradients (V/A^2)
---------------------------------------------------------------------
 ion       V_xx      V_yy      V_zz      V_xy      V_xz      V_yz
---------------------------------------------------------------------
   1     173.819  -373.055   199.236    -0.000    -0.000  -343.900
   2    -236.336    37.100   199.236  -236.803   297.827   171.950
   3    -236.336    37.100   199.236   236.803  -297.827   171.950
```

For an error bar it is repeated in LAK, on a 6×6×5 mesh of k-points. Its settings, its last cycles and its gradients are:

```
ENCUT = 600
LASPH = True
EDIFF = 6e-07
ISMEAR = 0
SIGMA = 0.03
METAGGA = LAK
LEFG = True

       N       E                     dE             d eps       ncg     rms          rms(c)
DAV:   4     0.450326510099E+02   -0.74068E-04   -0.14043E-04  1248   0.972E-02    0.159E-02
DAV:   5     0.450326117632E+02   -0.39247E-04   -0.46315E-05   984   0.567E-02    0.391E-03
DAV:   6     0.450326116641E+02   -0.99064E-07   -0.16476E-06  1208   0.109E-02
   1 F= 0.45032612E+02 E0= 0.45032612E+02  d E =-.221251E-18

Electric field gradients (V/A^2)
---------------------------------------------------------------------
 ion       V_xx      V_yy      V_zz      V_xy      V_xz      V_yz
---------------------------------------------------------------------
   1     172.646  -386.139   213.492    -0.000    -0.000  -356.399
   2    -246.442    32.950   213.492  -241.961   308.650   178.199
   3    -246.442    32.950   213.493   241.960  -308.650   178.199
```

At Se1, atom 1 of the table, the tensor's principal values are 173.82, 360.47 and -534.29 V/Å². As 1 V/Å² is 10²⁰ V/m², Vzz = -53.429×10²¹ V/m², and η = |17.382 − (36.047)|/53.429 = 0.35.

| Site | Atoms | Vzz (10²¹ V/m²) | η |
| --- | --- | --- | --- |
| Se1 | 3 | -53.429 ± 1.777 | 0.35 ± 0.03 |

### Mössbauer parameters from our DFT code

A Mössbauer spectrum senses three things at a nucleus. The electrons' density there moves the centre of the lines, which is the isomer shift. An electric field gradient splits them through the nucleus's quadrupole moment, and a magnetic field splits them through its magnetic moment.

The VASP runs don't give the electrons' total density at a nucleus, so a second plane-wave program, our DFT code, was given the same cell and atomic positions for S2, GeF4 and GeS2. It was set to use r²SCAN and HSE06, a cutoff of 500 eV, Gaussian smearing and no spin–orbit coupling, with the atoms held still. Its PAW datasets are its own defaults, not VASP's. It was given no Hubbard U.

Our DFT code returns values at every nucleus. Those at Ge, which this study treats as a Mössbauer element, are listed below, rounded and with the atoms numbered as in VASP's tables. The column 'density' is the electrons' density at the nucleus in e/Å³. The last six columns are the Cartesian components of the electric field gradient in 10²¹ V/m².

```
S2, r²SCAN, 3×2×1 k-points, smearing of 0.03 eV
warnings on these values: none
atom site       density       xx       yy       zz       xy       xz       yz
  56 Ge1     210027.852   -1.008    4.257   -3.249    1.813    6.254   -2.312
  57 Ge2     210030.309    3.662   -3.085   -0.577   -6.657    5.037    6.815
  58 Ge3     210046.192   -0.376   -2.568    2.943    0.496    3.405   -1.551

S2, HSE06, 3×2×1 k-points, smearing of 0.03 eV
warnings on these values: none
atom site       density       xx       yy       zz       xy       xz       yz
  56 Ge1     209961.096   -0.986    4.564   -3.579    2.099    6.442   -2.445
  57 Ge2     209964.256    3.749   -3.123   -0.626   -6.904    5.145    7.090
  58 Ge3     209979.200   -0.363   -2.745    3.107    0.504    3.691   -1.706
```

```
GeF4, r²SCAN, 5×5×5 k-points, smearing of 0.03 eV
warnings on these values: none
atom site       density       xx       yy       zz       xy       xz       yz
   5 Ge1     210014.274    0.000    0.000    0.000    0.000    0.000    0.000

GeF4, HSE06, 5×5×5 k-points, smearing of 0.03 eV
warnings on these values: none
atom site       density       xx       yy       zz       xy       xz       yz
   5 Ge1     209948.148    0.000    0.000    0.000    0.000    0.000    0.000
```

```
GeS2, r²SCAN, 2×2×2 k-points, smearing of 0.03 eV
warnings on these values: none
atom site       density       xx       yy       zz       xy       xz       yz
  33 Ge1     210052.031   -0.056   -0.283    0.339    0.186   -0.930    0.211
  34 Ge1     210052.031   -0.056   -0.283    0.339   -0.186    0.930    0.211
  35 Ge1     210052.031   -0.283   -0.056    0.339    0.186   -0.211    0.930
  36 Ge1     210052.031   -0.283   -0.056    0.339   -0.186    0.211    0.930
  37 Ge1     210052.031   -0.283   -0.056    0.339   -0.186    0.211    0.930
  38 Ge1     210052.031   -0.283   -0.056    0.339    0.186    0.211   -0.930
  39 Ge1     210052.031   -0.283   -0.056    0.339   -0.186   -0.211   -0.930
  40 Ge1     210052.031   -0.056   -0.283    0.339   -0.186    0.930    0.211
  41 Ge1     210052.031   -0.056   -0.283    0.339    0.186    0.930   -0.211
  42 Ge1     210052.031   -0.056   -0.283    0.339   -0.186   -0.930   -0.211
  43 Ge1     210052.031   -0.056   -0.283    0.339   -0.186   -0.930   -0.211
  44 Ge1     210052.031   -0.056   -0.283    0.339    0.186   -0.930    0.211
  45 Ge1     210052.031   -0.283   -0.056    0.339   -0.186   -0.211   -0.930
  46 Ge1     210052.031   -0.283   -0.056    0.339    0.186   -0.211    0.930
  47 Ge1     210052.031   -0.283   -0.056    0.339    0.186    0.211   -0.930
  48 Ge1     210052.031   -0.056   -0.283    0.339    0.186    0.930   -0.211

GeS2, HSE06, 2×2×2 k-points, smearing of 0.03 eV
warnings on these values: none
atom site       density       xx       yy       zz       xy       xz       yz
  33 Ge1     209985.002   -0.032   -0.426    0.458    0.191   -1.020    0.247
  34 Ge1     209985.002   -0.032   -0.426    0.458   -0.191    1.020    0.247
  35 Ge1     209985.002   -0.426   -0.032    0.458    0.191   -0.247    1.020
  36 Ge1     209985.002   -0.426   -0.032    0.458   -0.191    0.247    1.020
  37 Ge1     209985.002   -0.426   -0.032    0.458   -0.191    0.247    1.020
  38 Ge1     209985.002   -0.426   -0.032    0.458    0.191    0.247   -1.020
  39 Ge1     209985.002   -0.426   -0.032    0.458   -0.191   -0.247   -1.020
  40 Ge1     209985.002   -0.032   -0.426    0.458   -0.191    1.020    0.247
  41 Ge1     209985.002   -0.032   -0.426    0.458    0.191    1.020   -0.247
  42 Ge1     209985.002   -0.032   -0.426    0.458   -0.191   -1.020   -0.247
  43 Ge1     209985.002   -0.032   -0.426    0.458   -0.191   -1.020   -0.247
  44 Ge1     209985.002   -0.032   -0.426    0.458    0.191   -1.020    0.247
  45 Ge1     209985.002   -0.426   -0.032    0.458   -0.191   -0.247   -1.020
  46 Ge1     209985.002   -0.426   -0.032    0.458    0.191   -0.247    1.020
  47 Ge1     209985.002   -0.426   -0.032    0.458    0.191    0.247   -1.020
  48 Ge1     209985.002   -0.032   -0.426    0.458    0.191    1.020   -0.247
```

Where a site has several atoms, its value is their mean. Where r²SCAN gives a and HSE06 gives b, the result is (a + b)/2 ± |a − b|/2. That ± shows how much the choice of functional matters. It leaves out any error that both runs share, such as from the structure or from the atoms' vibrations.

The isomer shift between two sites of one isotope is δ = α Δρ, where Δρ is the difference between the electrons' densities at their nuclei. The factor α depends on how the nucleus's size changes when it is excited, and can have either sign. These runs don't give α, so no shift is stated in mm/s, and whether a spectrometer would resolve two sites is left open. The ratios between one element's differences in density are still those between its differences in isomer shift. A measured line also moves with the atoms' vibrations (the second-order Doppler shift), which isn't included.

Nearly all of the density at a nucleus comes from the innermost shells, which bonding hardly changes, and its total depends on the functional. So a difference is only taken within one functional, from a calculated site that serves as the element's zero. The zero for Ge is Ge1 of GeF4. There r²SCAN's total minus HSE06's is 210014.274 − 209948.148 = +66.126 e/Å³.

| Phase | Site | Atoms | r²SCAN | HSE06 | Density difference Δρ (e/Å³) |
| --- | --- | --- | --- | --- | --- |
| S2 | Ge1 | 1 | 210027.852 − 210014.274 = +13.578 | 209961.096 − 209948.148 = +12.948 | +13.26 ± 0.31 |
| S2 | Ge2 | 1 | 210030.309 − 210014.274 = +16.035 | 209964.256 − 209948.148 = +16.108 | +16.07 ± 0.04 |
| S2 | Ge3 | 1 | 210046.192 − 210014.274 = +31.918 | 209979.200 − 209948.148 = +31.052 | +31.48 ± 0.43 |
| GeF4 | Ge1 | 1 | 210014.274 − 210014.274 = +0.000 | 209948.148 − 209948.148 = +0.000 | 0 (by definition) |
| GeS2 | Ge1 | 16 | 210052.031 − 210014.274 = +37.757 | 209985.002 − 209948.148 = +36.854 | +37.31 ± 0.45 |

Among the sites of Ge in S2, Ge1 and Ge3 lie farthest apart in density, and so in isomer shift. Their difference is 210027.852 − 210046.192 = -18.340 e/Å³ in r²SCAN and 209961.096 − 209979.200 = -18.104 e/Å³ in HSE06, or -18.22 ± 0.12 e/Å³. Between S2 and a competing phase, the two sites of Ge in the table that an isomer shift would separate least are Ge3 of S2 and Ge1 of GeS2. Their difference is 210046.192 − 210052.031 = -5.839 e/Å³ in r²SCAN and 209979.200 − 209985.002 = -5.802 e/Å³ in HSE06, or -5.82 ± 0.02 e/Å³.

The field gradient sets the quadrupole splitting, and our DFT code's is a second program's value to set beside VASP's. Each atom's tensor above is diagonalised by itself, and the site's eigenvalues are named so that |Vzz| ≥ |Vyy| ≥ |Vxx|. The asymmetry is η = (Vxx − Vyy)/Vzz. It is left out where |Vzz| is under 0.05 × 10²¹ V/m², since it is then a ratio of two nearly vanishing numbers. The eigenvalues are in 10²¹ V/m².

| Phase | Site | Functional | Vxx | Vyy | Vzz | η |
| --- | --- | --- | --- | --- | --- | --- |
| S2 | Ge1 | r²SCAN | +4.213 | +4.913 | -9.126 | (4.213 − 4.913)/(-9.126) = 0.077 |
| S2 | Ge1 | HSE06 | +4.283 | +5.303 | -9.587 | (4.283 − 5.303)/(-9.587) = 0.106 |
| S2 | Ge2 | r²SCAN | +5.057 | +7.892 | -12.949 | (5.057 − 7.892)/(-12.949) = 0.219 |
| S2 | Ge2 | HSE06 | +5.257 | +8.132 | -13.388 | (5.257 − 8.132)/(-13.388) = 0.215 |
| S2 | Ge3 | r²SCAN | -1.374 | -3.845 | +5.217 | (-1.374 − (-3.845))/5.217 = 0.474 |
| S2 | Ge3 | HSE06 | -1.479 | -4.140 | +5.618 | (-1.479 − (-4.140))/5.618 = 0.474 |
| GeF4 | Ge1 | r²SCAN | +0.000 | +0.000 | +0.000 | none |
| GeF4 | Ge1 | HSE06 | +0.000 | +0.000 | +0.000 | none |
| GeS2 | Ge1 | r²SCAN | -0.165 | -0.929 | +1.094 | (-0.165 − (-0.929))/1.094 = 0.698 |
| GeS2 | Ge1 | HSE06 | -0.268 | -0.997 | +1.265 | (-0.268 − (-0.997))/1.265 = 0.576 |

Taken together, the runs give these gradients.

| Phase | Site | Atoms | Vzz (10²¹ V/m²) | η |
| --- | --- | --- | --- | --- |
| S2 | Ge1 | 1 | -9.36 ± 0.23 | 0.09 ± 0.01 |
| S2 | Ge2 | 1 | -13.17 ± 0.22 | 0.22 ± <0.01 |
| S2 | Ge3 | 1 | +5.42 ± 0.20 | 0.47 ± <0.01 |
| GeF4 | Ge1 | 1 | +0.00 ± <0.01 | none |
| GeS2 | Ge1 | 16 | +1.18 ± 0.09 | 0.64 ± 0.06 |

The DFT code runs printed above had no spin, so they give no magnetic field at a nucleus.

### Pictures

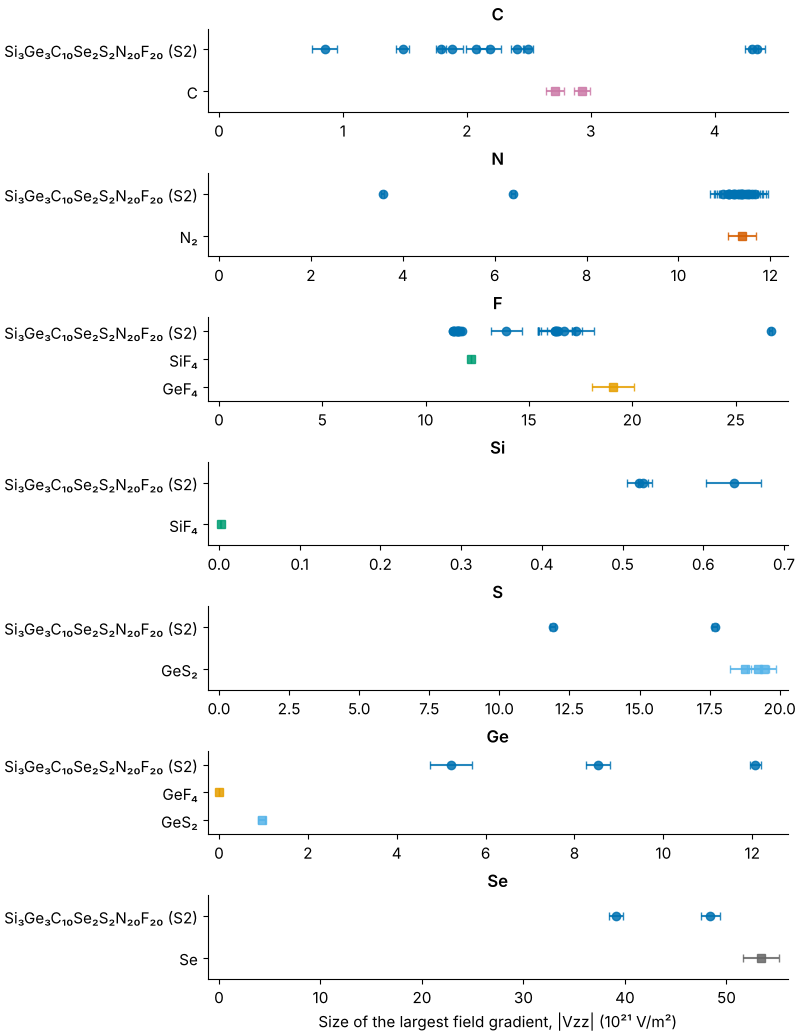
The size of the largest principal field gradient, |Vzz|, at each site of Si3Ge3C10Se2S2N20F20 (S2), as circles, and of its competing phases, as squares, in VASP's r²SCAN. A bar is the change to LAK. Each element has its own scale.

Each is the whole time from the start to the converged result. Like runs can differ several times over from one machine to another.

```
Our DFT code, r²SCAN, densities at the nuclei, Si3Ge3C10Se2S2N20F20 (S2), 60 atoms, 500 eV, 3×2×1 k-points: 0.32 min on 16 virtual CPU cores (Intel(R) Xeon(R) Processor)
Our DFT code, HSE06, densities at the nuclei, Si3Ge3C10Se2S2N20F20 (S2), 60 atoms, 500 eV, 3×2×1 k-points: 10.3 min on 16 virtual CPU cores (Intel(R) Xeon(R) Processor @ 2.50GHz)
Our DFT code, r²SCAN, densities at the nuclei, GeF4, 5 atoms, 500 eV, 5×5×5 k-points: 0.03 min on 16 virtual CPU cores (Intel(R) Xeon(R) Processor @ 2.50GHz)
Our DFT code, HSE06, densities at the nuclei, GeF4, 5 atoms, 500 eV, 5×5×5 k-points: 0.07 min on 16 virtual CPU cores (Intel(R) Xeon(R) Processor)
Our DFT code, r²SCAN, densities at the nuclei, GeS2, 48 atoms, 500 eV, 2×2×2 k-points: 0.55 min on 16 virtual CPU cores (Intel(R) Xeon(R) Processor @ 2.50GHz)
Our DFT code, HSE06, densities at the nuclei, GeS2, 48 atoms, 500 eV, 2×2×2 k-points: 3.9 min on 16 virtual CPU cores (Intel(R) Xeon(R) Processor)
```

Further known sources of error: the PAW files or their frozen cores.

## Native point defects in polymorph S2 of Si₃Ge₃C₁₀Se₂S₂N₂₀F₂₀

### The set-up

The host is state S2. Its space group is P1, with 60 atoms in its smallest cell.

Each defect is put in a supercell of 120 atoms, whose edges are 9.70, 11.84 and 18.54 Å and whose angles are 90.4°, 90.9° and 107.2°. A defect lies 9.70 Å from its nearest image. The supercell's vectors are the rows (−1, −1, 0), (−1, 1, 0) and (0, 0, −1) in the small cell's. The cell is held at the perfect crystal's size and shape, as suits a dilute defect, and all the atoms move, with no symmetry imposed.

The energies are from VASP in r²SCAN+rVV10, with plane waves to 420 eV and lighter PAW datasets than the crystal's own relaxation had, as is usual for supercells. The supercell has one k-point, (0.230, −0.272, 0.500), chosen so that the waves of the shortest lattice vectors are small there, which is meant to average a defect level's dispersion. A second point, (0.147, 0.478, 0.500), is used to measure the error of that choice. VASP's output for the small cell, with these settings, ended as follows.

```
       N       E                     dE             d eps       ncg     rms          rms(c)
DAV:   1    -0.510860622430E+03   -0.51086E+03   -0.68724E+00  6440   0.810E+00    0.433E+00
DAV:   2    -0.510776112545E+03    0.84510E-01   -0.55121E-01  7170   0.207E+00    0.331E+00
DAV:   3    -0.510780783170E+03   -0.46706E-02   -0.22554E-01  7140   0.141E+00    0.120E+00
DAV:   4    -0.510778063982E+03    0.27192E-02   -0.47168E-02  7170   0.681E-01    0.400E-01
DAV:   5    -0.510777759409E+03    0.30457E-03   -0.61970E-03  6980   0.212E-01    0.120E-01
DAV:   6    -0.510777794237E+03   -0.34828E-04   -0.83004E-04  7270   0.107E-01    0.845E-02
DAV:   7    -0.510777836574E+03   -0.42337E-04   -0.14836E-04  6990   0.584E-02    0.363E-02
DAV:   8    -0.510777807979E+03    0.28595E-04   -0.94192E-05  6540   0.512E-02
   1 F= -.51077781E+03 E0= -.51077781E+03  d E =-.199643E-44

  free  energy   TOTEN  =      -510.77780798 eV
  energy  without entropy=     -510.77780798  energy(sigma->0) =     -510.77780798
```

VASP's last iterations for it, and its energy in eV, were these.

```
       N       E                     dE             d eps       ncg     rms          rms(c)
...
DAV:   4    -0.102123258778E+04    0.54287E-02   -0.13036E+00   728   0.236E+00    0.342E+00
DAV:   5    -0.102122696277E+04    0.56250E-02   -0.13350E-01   728   0.822E-01    0.120E+00
DAV:   6    -0.102121478324E+04    0.12180E-01   -0.50606E-02   744   0.488E-01    0.934E-01
DAV:   7    -0.102121279027E+04    0.19930E-02   -0.16707E-02   720   0.284E-01    0.273E-01
DAV:   8    -0.102121248372E+04    0.30655E-03   -0.45884E-03   704   0.164E-01    0.187E-01
DAV:   9    -0.102121242161E+04    0.62110E-04   -0.79974E-04   480   0.811E-02
   1 F= -.10212124E+04 E0= -.10212124E+04  d E =-.609946E-28

  free  energy   TOTEN  =     -1021.21242161 eV
  energy  without entropy=    -1021.21242161  energy(sigma->0) =    -1021.21242161
```

With the second sampling of k, which measures the error of the first, it gave this.

```
   1 F= -.10218253E+04 E0= -.10218253E+04  d E =-.562169E-13
```

Its levels round the gap, in eV, were these.

```
 k-point     1 :       0.2300   -0.2720    0.5000
  band No.  band energies     occupation
    323      -2.2618      2.00000
    324      -1.6538      2.00000
    325      -1.4425      2.00000
    326      -1.3869      2.00000
    327      -1.3316      2.00000
    328       0.0602      2.00000
    329       0.7369      0.00000
    330       0.7795      0.00000
    331       1.2868      0.00000
    332       2.1128      0.00000
    333       2.1527      0.00000
    334       2.5526      0.00000
```

It printed this electrostatic potential at each atom, as an electron's energy in eV. Its atoms are C 1 to 20, N 21 to 60, F 61 to 100, Si 101 to 106, S 107 to 110, Ge 111 to 116 and Se 117 to 120.

```
       1 -58.0623       2 -57.0434       3 -57.0232       4 -58.0552       5 -58.1960
       6 -58.0497       7 -57.5745       8 -60.2484       9 -56.8867      10 -59.1020
      11 -58.0756      12 -57.0609      13 -57.0289      14 -58.0360      15 -58.1766
      16 -58.0229      17 -57.5663      18 -60.2140      19 -56.8876      20 -59.0795
      21 -74.3379      22 -72.0068      23 -73.4228      24 -73.3196      25 -74.0526
      26 -73.2694      27 -74.3452      28 -73.2583      29 -74.4477      30 -73.0781
      31 -74.0416      32 -73.0576      33 -73.3337      34 -73.3267      35 -74.4212
      36 -73.4804      37 -73.4286      38 -73.5007      39 -73.3372      40 -72.5773
      41 -74.3251      42 -71.9877      43 -73.4345      44 -73.3067      45 -74.0308
      46 -73.2732      47 -74.3320      48 -73.2620      49 -74.4944      50 -73.0905
      51 -74.0618      52 -73.0699      53 -73.3509      54 -73.3392      55 -74.4666
      56 -73.4920      57 -73.4403      58 -73.5118      59 -73.3543      60 -72.5527
      61 -84.9672      62 -85.6303      63 -84.9452      64 -85.6241      65 -84.7291
      66 -85.0127      67 -84.5412      68 -85.5887      69 -84.2441      70 -83.8126
      71 -84.4884      72 -84.8824      73 -84.8997      74 -84.3603      75 -84.7377
      76 -84.3481      77 -85.2435      78 -86.7326      79 -84.9518      80 -85.6542
      81 -84.9844      82 -85.6763      83 -84.9291      84 -85.6700      85 -84.7488
      86 -85.0200      87 -84.5620      88 -85.6236      89 -84.2148      90 -83.8194
      91 -84.5146      92 -84.9171      93 -84.8907      94 -84.3426      95 -84.7181
      96 -84.3775      97 -85.2678      98 -86.7719      99 -84.9272     100 -85.6960
     101 -93.6862     102 -94.2962     103 -93.4599     104 -93.7022     105 -94.3417
     106 -93.4411     107 -95.1651     108 -95.7835     109 -95.1224     110 -95.8207
     111 -41.5561     112 -41.6742     113 -42.0670     114 -41.5284     115 -41.7050
     116 -42.1003     117 -63.6857     118 -63.4817     119 -63.7496     120 -63.4597
```

With these settings the largest force in the small cell was 2.270 eV/Å, so its atoms were relaxed again, which left 0.701 eV/Å on a 4×3×2 mesh. The perfect supercell's energy is −1021.2124 eV, or −8.5101 eV per atom, against −510.7778/60 = −8.5130 from the small cell on that mesh. Defects are compared with the perfect supercell, and the second sampling shows how much of that difference cancels.

A defect's formation energy is

E_f = E_defect − E_perfect + E_corr − Σ n_i μ_i + q (E_v + E_F),

where n_i atoms of element i are added from a reservoir at the chemical potential μ_i, q is the defect's charge, E_v is the top of the valence band, E_F is the Fermi level above it, and E_corr removes what the charge owes to the cell's finite size. The sections that follow find each term.

### The band edges and the screening

These are the small cell's levels, in eV, at the k-points that hold the valence band's top and the conduction band's bottom.

```
 k-point     6 :       0.5000    0.3333    0.0000
  band No.  band energies     occupation
    161      -2.1952      2.00000
    162      -1.6188      2.00000
    163      -1.4681      2.00000
    164       0.2577      2.00000
    165       0.7676      0.00000
    166       1.1545      0.00000
    167       2.0719      0.00000

 k-point     1 :       0.0000    0.0000    0.0000
  band No.  band energies     occupation
    162      -2.2996      2.00000
    163      -1.3775      2.00000
    164      -1.3208      2.00000
    165       0.7130      0.00000
    166       2.0256      0.00000
    167       2.5694      0.00000
    168       2.7210      0.00000
```

In the small cell the valence band's top is at 0.258 eV and the conduction band's bottom at 0.713 eV, from the cell's mean electrostatic potential. That is a gap of 0.46 eV, against 0.58 eV with the fuller PAW datasets and cutoff of the crystal's own relaxation.

A semilocal gap is too narrow, and it's mostly the edges that are wrong, while a localised level stays nearly put against the mean potential. So the edges were also calculated in HSE06, at the same geometry, and both functionals were given the same 2×2×1 mesh.

r²SCAN+rVV10 gave these levels at the two edges.

```
 k-point     4 :       0.5000    0.5000    0.0000
  band No.  band energies     occupation
    161      -2.1806      2.00000
    162      -1.6160      2.00000
    163      -1.4967      2.00000
    164       0.2737      2.00000
    165       0.7700      0.00000
    166       1.1355      0.00000
    167       2.0218      0.00000

 k-point     1 :       0.0000    0.0000    0.0000
  band No.  band energies     occupation
    162      -2.2724      2.00000
    163      -1.3928      2.00000
    164      -1.3041      2.00000
    165       0.6977      0.00000
    166       2.0049      0.00000
    167       2.5445      0.00000
    168       2.6994      0.00000
```

HSE06 gave these levels at the two edges.

```
 k-point     4 :       0.5000    0.5000    0.0000
  band No.  band energies     occupation
    161      -2.7354      2.00000
    162      -2.0507      2.00000
    163      -1.8411      2.00000
    164      -0.0105      2.00000
    165       1.1009      0.00000
    166       1.4092      0.00000
    167       2.4593      0.00000

 k-point     1 :       0.0000    0.0000    0.0000
  band No.  band energies     occupation
    162      -2.8536      2.00000
    163      -1.7412      2.00000
    164      -1.7087      2.00000
    165       1.0259      0.00000
    166       2.4317      0.00000
    167       3.1992      0.00000
    168       3.3251      0.00000
```

| Edge on that mesh | r²SCAN+rVV10 (eV) | HSE06 (eV) | Shift (eV) |
|---|---|---|---|
| Valence top | 0.274 | −0.011 | −0.284 |
| Conduction bottom | 0.698 | 1.026 | +0.328 |

With those shifts E_v = 0.258 + (−0.284) = −0.027 eV, and the gap is 0.713 + (0.328) − (−0.027) = 1.07 eV. All Fermi levels and transition levels below are measured from this E_v. The defects' own energies stay those of r²SCAN+rVV10. Spin–orbit coupling is left out.

A charged defect is screened by both the electrons and the relaxed ions, so its correction needs the static permittivity.

For this purpose the electrons' part and the Born charges came from a finite field in r²SCAN, on a 3×2×2 mesh whose convergence wasn't tested.

```
MACROSCOPIC STATIC DIELECTRIC TENSOR (including local field effects)
 ------------------------------------------------------
           5.165505     0.073304    -0.176726
           0.072841     2.176279     0.023693
          -0.175097     0.024121     2.217214
 ------------------------------------------------------

BORN EFFECTIVE CHARGES (including local field effects) (in |e|, cummulative output)
 ---------------------------------------------------------------------------------
 ion    1
    1     1.88364    -0.63994     0.45683
    2    -0.01215     0.08922    -0.26454
    3    -0.38610    -0.22994     0.36592
 ion    2
    1    -0.83193     1.03264    -1.58638
    2     0.01246    -0.39813     0.13144
    3    -0.19592     0.12059    -0.64141
 ion    3
    1     3.21808     0.57740    -1.02733
    2     0.17651     0.00332     0.06601
    3    -0.65154     0.04056    -0.10228
 ion    4
    1    -0.11778    -0.02768     0.29955
    2     0.01977     0.20125    -0.20558
    3     0.53904    -0.47107     1.69700
 ion    5
    1     0.27457    -0.37380    -0.37921
    2    -0.67496    -1.65653    -0.23631
    3    -0.58195    -0.48014     0.07076
 ion    6
    1    -0.70832     0.34311     0.37667
    2     0.43311     0.80470     0.09337
    3     0.51440     0.30714    -0.50352
 ion    7
    1    -2.38933     0.05853    -0.40667
    2    -0.24626    -0.08139    -0.01448
    3     0.61195     0.05643    -0.22343
 ion    8
    1     1.16623     0.49932    -0.68170
    2     0.35372     2.25501     0.65856
    3    -0.77708     0.60156     1.20345
 ion    9
    1    -3.20188    -0.01662     0.37929
    2    -0.13332    -0.10028     0.02856
    3     0.53241     0.05356    -0.15335
 ion   10
    1     0.66979     0.27671    -0.82785
    2     0.00195     0.45790    -0.12972
    3    -0.58558    -0.36132     4.49377
 ion   11
    1    -0.07888    -0.05447     0.00546
    2    -0.01072    -0.00362     0.01559
    3     0.02952     0.02642    -0.02163
 ion   12
    1    -0.63354    -0.12429     0.49133
    2    -0.03558    -0.66751    -0.05498
    3    -0.24506    -0.07845    -4.11345
 ion   13
    1    -0.00757     0.00096    -0.00328
    2    -0.00160     0.02308     0.00192
    3    -0.01218     0.00383     0.02057
 ion   14
    1     0.04521    -0.00637    -0.00751
    2    -0.00762     0.00474    -0.00067
    3    -0.01189     0.00516     0.02184
 ion   15
    1    -0.01832    -0.00253     0.03136
    2    -0.00094     0.01715     0.03314
    3     0.07462     0.03201    -0.02142
 ion   16
    1     0.01039    -0.00495     0.01074
    2    -0.02610     0.04661     0.01424
    3    -0.00373    -0.00834     0.01657
 ion   17
    1    -0.02971     0.06929     0.07776
    2    -0.00694     0.04781     0.01456
    3     0.07293    -0.00654    -0.06034
 ion   18
    1    -0.00406    -0.01250     0.02330
    2    -0.00306    -0.03437    -0.02545
    3     0.04084    -0.00642     0.00513
 ion   19
    1     0.07716    -0.02821    -0.01482
    2    -0.00960    -0.07360    -0.13358
    3    -0.01991     0.02624     0.00545
 ion   20
    1     0.00732    -0.01445     0.02419
    2    -0.03325     0.00085     0.00128
    3    -0.00075    -0.03883    -0.04108
 ion   21
    1    -0.00051    -0.02079    -0.00011
    2    -0.01823     0.00879     0.01051
    3    -0.03879     0.02153     0.03238
 ion   22
    1    -0.01350    -0.00053    -0.03322
    2     0.01423     0.00669    -0.00287
    3     0.00379     0.04226     0.05370
 ion   23
    1     0.02449     0.02315    -0.01598
    2    -0.00326     0.04488     0.00135
    3    -0.01243    -0.02221     0.01300
 ion   24
    1    -0.04889     0.03458    -0.04303
    2     0.03776    -0.01502    -0.02161
    3    -0.01100    -0.02616     0.00917
 ion   25
    1    -0.07311    -0.01551    -0.01148
    2    -0.02882    -0.08315     0.03778
    3     0.00468    -0.07303     0.03219
 ion   26
    1     0.04617     0.02964     0.00570
    2     0.00506     0.04951     0.01021
    3    -0.00077     0.00187     0.01907
 ion   27
    1    -0.02502     0.00908     0.02308
    2     0.00853     0.00444     0.01793
    3     0.02744     0.00359    -0.02034
 ion   28
    1    -0.07204    -0.07320    -0.02004
    2    -0.07798    -0.05763    -0.00012
    3    -0.01670    -0.00421    -0.01476
 ion   29
    1     0.00837    -0.03031     0.00712
    2    -0.00292    -0.03008    -0.00069
    3     0.00714     0.02325    -0.01616
 ion   30
    1    -0.17231    -0.31730     0.61560
    2     0.07900    -0.36093     0.27485
    3     0.01829     0.40533    -3.25543
 ion   31
    1    -0.75563    -0.01420     0.24258
    2    -0.02878    -0.62747     0.06862
    3     0.21965     0.02488    -0.96652
 ion   32
    1    -0.64784    -0.00993     0.11952
    2     0.02516    -0.76064    -0.25868
    3     0.13591    -0.16379    -0.98632
 ion   33
    1    -0.57771     0.13514    -0.00676
    2     0.15987    -0.75285     0.08764
    3    -0.25172     0.17780    -1.26227
 ion   34
    1    -0.65779    -0.19251     0.09430
    2    -0.22381    -0.91084     0.06593
    3     0.11166     0.18730    -0.72623
 ion   35
    1    -1.07404     0.46473    -0.11984
    2     0.57564    -1.34225     0.09939
    3     0.07845    -0.08341    -0.50042
 ion   36
    1    -0.65015     0.13335     0.06774
    2     0.11098    -1.04776    -0.08029
    3     0.01161    -0.11064    -0.70603
 ion   37
    1    -0.81114     0.08023     0.29991
    2     0.02660    -0.68018    -0.10315
    3     0.28902    -0.07218    -0.93753
 ion   38
    1    -0.74680    -0.13509    -0.16741
    2    -0.13754    -0.72764    -0.23192
    3    -0.17721    -0.12101    -0.79303
 ion   39
    1    -0.64196    -0.09813     0.15226
    2    -0.02626    -0.53567     0.13028
    3    -0.08657     0.08248    -1.58232
 ion   40
    1    -1.20554    -0.27745     0.24378
    2    -0.29458    -0.83694     0.14352
    3     0.27253     0.05735    -0.80428
 ion   41
    1    -0.84305    -0.27994    -0.15925
    2    -0.32233    -0.90857    -0.26277
    3    -0.01936    -0.08113    -0.65892
 ion   42
    1    -0.58587    -0.00449     0.00065
    2     0.02162    -0.82107    -0.53532
    3    -0.00052    -0.39581    -1.52119
 ion   43
    1    -0.80277    -0.14700    -0.01337
    2    -0.14193    -0.65298    -0.02566
    3    -0.09085    -0.08975    -0.78876
 ion   44
    1    -1.54736     0.27365    -0.23194
    2     0.12897    -0.64768     0.02835
    3     0.08656     0.02740    -0.59686
 ion   45
    1    -0.68126    -0.20045     0.11809
    2    -0.19816    -0.73114     0.00187
    3    -0.18539    -0.24130    -0.97832
 ion   46
    1    -0.86719     0.22385    -0.20696
    2     0.19173    -0.99584     0.16555
    3    -0.08986     0.26229    -0.61038
 ion   47
    1    -0.67184     0.09050    -0.13027
    2     0.13962    -0.67345     0.34976
    3    -0.24926     0.24934    -1.10002
 ion   48
    1    -0.89513    -0.54161     0.50430
    2    -0.62355    -0.86422     0.27077
    3     0.47262     0.16910    -0.48801
 ion   49
    1    -0.80498     0.16217     0.28467
    2     0.15130    -0.63153    -0.17564
    3     0.25603    -0.27909    -1.24969
 ion   50
    1    -0.68784     0.17886    -0.07403
    2     0.17262    -0.89255    -0.00264
    3    -0.06904    -0.02097    -0.66093
 ion   51
    1     2.92071    -0.04339    -0.24992
    2    -0.02297     3.00134    -0.27250
    3    -0.02018    -0.02319     3.46030
 ion   52
    1     2.73559     0.21080     0.04114
    2     0.22804     3.17187     0.43851
    3     0.03069     0.14816     3.20915
 ion   53
    1     2.47296    -0.04921    -0.40772
    2    -0.01324     2.56447     0.26100
    3     0.63203     0.81895     5.29592
 ion   54
    1    -0.26668     0.00523     0.31630
    2     0.22629    -0.56360    -0.48833
    3     0.43473    -0.31216    -0.42332
 ion   55
    1     1.15765    -0.63505     1.42592
    2    -0.01624     0.13867     0.16745
    3    -0.00651     0.15182    -0.08328
 ion   56
    1     3.47478     0.26943    -0.31705
    2     0.40649     2.27289    -0.34896
    3    -0.36219    -0.31772     2.85069
 ion   57
    1     2.58363    -0.21612     0.26628
    2     0.23111     2.83097     0.03088
    3    -0.25217    -0.21666     2.39268
 ion   58
    1     2.00535    -0.40030    -0.04295
    2    -0.72724     2.56027     0.58917
    3    -0.36273     0.46895     2.25640
 ion   59
    1     0.19317    -0.21128    -0.08570
    2     0.22030    -0.36933    -0.44989
    3     0.08556    -0.15580     0.05597
 ion   60
    1    -0.12604     0.03724     0.26638
    2    -0.04854    -0.06994     0.01635
    3     0.18085    -0.10590     0.03217
```

With force constants from the potential PET-MAD, each vibration at Γ adds the outer product of its dipole with itself, over its squared frequency and the volume. These add 0.02 or more along some axis, and one below 25 cm⁻¹ or imaginary counts as real and no softer than that.

| Frequency (cm⁻¹) | xx | yy | zz |
|---|---|---|---|
| 9.4 | 0.041 | 0.001 | 0.010 |
| 15.1 | 0.002 | 0.003 | 0.026 |
| 20.1 | 0.002 | 0.003 | 0.044 |
| 24.6 | 0.007 | 0.047 | 0.001 |
| 60.9 | 0.009 | 0.007 | 0.024 |
| 76.8 | 0.002 | 0.000 | 0.024 |
| 151.4 | 0.024 | 0.004 | 0.000 |
| 176.7 | 0.041 | 0.001 | 0.010 |
| 234.6 | 0.008 | 0.021 | 0.004 |
| 240.6 | 0.016 | 0.023 | 0.001 |
| 280.0 | 0.021 | 0.005 | 0.000 |
| 301.7 | 0.014 | 0.001 | 0.045 |
| 303.8 | 0.041 | 0.005 | 0.007 |
| 351.7 | 0.005 | 0.039 | 0.001 |
| 356.6 | 0.000 | 0.001 | 0.079 |
| 358.4 | 0.039 | 0.004 | 0.003 |
| 369.9 | 0.001 | 0.035 | 0.003 |
| 381.9 | 0.012 | 0.001 | 0.035 |
| 508.9 | 0.039 | 0.000 | 0.002 |
| 662.2 | 0.001 | 0.003 | 0.028 |
| 853.2 | 0.000 | 0.003 | 0.042 |
| 977.5 | 0.009 | 0.023 | 0.000 |
| 980.7 | 0.002 | 0.004 | 0.020 |
| 2036.3 | 0.023 | 0.000 | 0.001 |
| 2241.4 | 0.001 | 0.000 | 0.031 |
| All the modes | 0.755 | 0.553 | 0.981 |

The two parts add up to the tensor below, which is an estimate, and its principal values are 2.7, 3.2 and 5.9.

| Static permittivity | x | y | z |
|---|---|---|---|
| x | 5.92 | 0.14 | −0.20 |
| y | 0.14 | 2.73 | 0.05 |
| z | −0.20 | 0.05 | 3.20 |

### The chemical potentials

The potentials must add up to the crystal's energy, and mustn't be so high that another phase would grow instead. From the competing phases that the structure search had relaxed in its learned potential, those that bound this region were picked, with the pure elements, and calculated with the supercells' settings. Each takes the form that that potential puts lowest at 0 K, or a nearly equal one, so molecular elements are solids or lone molecules with no thermal energy. A phase whose cell had already been relaxed in DFT, for the crystal's stability, keeps that cell, and only its atoms move.

VASP's last line for each phase is this, with the cell that it's for.

```
F4              1 F= -.11426469E+02 E0= -.11426469E+02  d E =-.148604E-58
Ge6F16          1 F= -.18073688E+03 E0= -.18073688E+03  d E =-.114505E-31
Ge1F4           1 F= -.37450761E+02 E0= -.37450761E+02  d E =-.332288E-23
Si1F4           1 F= -.36670177E+02 E0= -.36670177E+02  d E =-.100669E-19
Ge6N8           1 F= -.15694368E+03 E0= -.15694368E+03  d E =-.573582E-29
S32Ge16         1 F= -.49100381E+03 E0= -.49100381E+03  d E =-.355433E-21
Ge2Se4          1 F= -.86022552E+02 E0= -.86022552E+02  d E =-.277640E-16
Se3             1 F= -.42476266E+02 E0= -.42476266E+02  d E =-.316101E-14
S32             1 F= -.25209725E+03 E0= -.25209725E+03  d E =-.267840E-29
Si2             1 F= -.17405182E+02 E0= -.17405182E+02  d E =-.170225E-09
Ge2             1 F= -.27570389E+02 E0= -.27570388E+02  d E =-.188582E-05
C4              1 F= -.39458875E+02 E0= -.39458381E+02  d E =-.988066E-03
N8              1 F= -.71353963E+02 E0= -.71353963E+02  d E =-.110970E-37
```

A phase's energy is its E0 over its atoms, and its formation energy is that less the pure elements' in the same proportions. For the crystal that is −8.5130 − (0.0500 × (−8.7026) + 0.0500 × (−13.7852) + 0.1667 × (−9.8646) + 0.0333 × (−14.1588) + 0.0333 × (−7.8780) + 0.3333 × (−8.9192) + 0.3333 × (−2.8566)) = −1.085 eV per atom.

| Phase | Space group | Energy (eV/atom) | Formation energy (eV/atom) | In the learned potential | Source |
|---|---|---|---|---|---|
| F | C2/c | −2.8566 | 0.000 | 0.000 | DFT |
| Ge₃F₈ | P2_1/c | −8.2153 | −2.378 | −2.360 | DFT |
| GeF₄ | I-43m | −7.4902 | −2.448 | −2.533 | DFT |
| SiF₄ | I-43m | −7.3340 | −3.308 | −3.398 | DFT |
| Ge₃N₄ | P6_3/m | −11.2103 | −0.206 | −0.145 | DFT |
| GeS₂ | P1 | −10.2292 | −0.382 | −0.438 | DFT |
| GeSe₂ | I-42d | −14.3371 | −0.303 | −0.326 | DFT |
| Se | P3_221 | −14.1588 | 0.000 | 0.000 | DFT |
| S | Fddd | −7.8780 | 0.000 | 0.000 | DFT |
| Si | Fd-3m | −8.7026 | 0.000 | 0.000 | DFT |
| Ge | Fd-3m | −13.7852 | 0.000 | 0.000 | DFT |
| C | P6_3/mmc | −9.8646 | 0.000 | 0.000 | DFT |
| N | P2_13 | −8.9192 | 0.000 | 0.000 | DFT |
| Si₃Ge₃C₁₀Se₂S₂N₂₀F₂₀ | P1 | −8.5130 | −1.085 |  | DFT |

With these settings the crystal lies 178 meV per atom above a mixture of Ge₃F₈, SiF₄, Se, S, C and N, so no chemical potentials make it stable. A choice has to be made, and the one made here is to raise every other phase by those 178 meV per atom. The crystal then just touches that mixture, and the potentials can move only as far as the mixture's own can. This describes a metastable crystal that is kept from splitting, and a potential can exceed its pure element's by that much.

Writing Δμ for a potential less the pure element's, the crystal requires 0.0500 Δμ(Si) + 0.0500 Δμ(Ge) + 0.1667 Δμ(C) + 0.0333 Δμ(Se) + 0.0333 Δμ(S) + 0.3333 Δμ(N) + 0.3333 Δμ(F) = −1.085 eV. The region's corners are these, in eV.

| Δμ(Si) | Δμ(Ge) | Δμ(C) | Δμ(Se) | Δμ(S) | Δμ(N) | Δμ(F) | Phases that it touches |
|---|---|---|---|---|---|---|---|
| −5.81 | −1.50 | 0.18 | 0.18 | 0.18 | 0.18 | −2.46 | Ge₃F₈, GeF₄, SiF₄, Se, S, C, N |
| −5.00 | −0.97 | 0.18 | 0.18 | 0.18 | 0.18 | −2.66 | Ge₃F₈, SiF₄, GeS₂, Se, S, C, N |

Two conditions are followed in full, each the mean of the corners at one extreme. F-rich, where the crystal touches Ge₃F₈, GeF₄, SiF₄, Se, S, C and N, has Δμ = −5.81 eV for Si, −1.50 eV for Ge, 0.18 eV for C, 0.18 eV for Se, 0.18 eV for S, 0.18 eV for N and −2.46 eV for F. F-poor, where the crystal touches Ge₃F₈, SiF₄, GeS₂, Se, S, C and N, has Δμ = −5.00 eV for Si, −0.97 eV for Ge, 0.18 eV for C, 0.18 eV for Se, 0.18 eV for S, 0.18 eV for N and −2.66 eV for F.

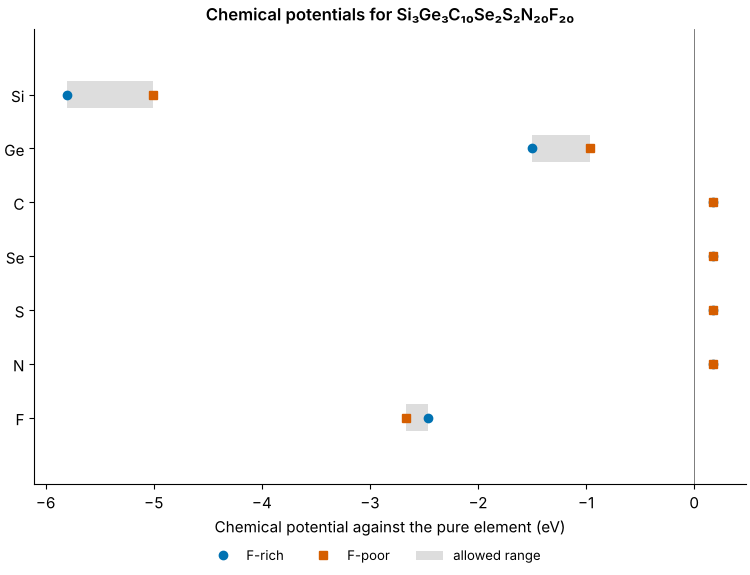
The range over which each element's chemical potential can vary, and its values under the two conditions that are used. The ranges aren't independent, since the potentials must add up to the crystal's own energy.

### Choosing each defect's site

The small cell has 60 distinct sites, and the widest corners of the atoms' Voronoi cells give 8 distinct voids. Its vectors are (6.453, −0.003, −0.001), (−1.782, 8.507, −0.005) and (−0.309, −0.131, 18.537) Å.

| Site | Fractional coordinates | In the small cell | Nearest atom (Å) |
|---|---|---|---|
| Si1 | 0.070 0.143 0.095 | 1 |  |
| Si2 | 0.551 0.358 0.581 | 1 |  |
| Si3 | 0.270 0.761 0.989 | 1 |  |
| Ge1 | 0.520 0.900 0.213 | 1 |  |
| Ge2 | 0.676 0.600 0.781 | 1 |  |
| Ge3 | 0.155 0.184 0.386 | 1 |  |
| C1 | 0.789 0.821 0.664 | 1 |  |
| C2 | 0.858 0.746 0.723 | 1 |  |
| C3 | 0.394 0.844 0.653 | 1 |  |
| C4 | 0.080 0.760 0.726 | 1 |  |
| C5 | 0.170 0.877 0.309 | 1 |  |
| C6 | 0.353 0.974 0.289 | 1 |  |
| C7 | 0.180 0.833 0.665 | 1 |  |
| C8 | 0.116 0.720 0.279 | 1 |  |
| C9 | 0.581 0.838 0.653 | 1 |  |
| C10 | 0.171 0.704 0.846 | 1 |  |
| Se1 | 0.458 0.180 0.318 | 1 |  |
| Se2 | 0.966 0.927 0.374 | 1 |  |
| S1 | 0.238 0.646 0.216 | 1 |  |
| S2 | 0.998 0.898 0.609 | 1 |  |
| N1 | 0.416 0.927 0.492 | 1 |  |
| N2 | 0.160 0.688 0.910 | 1 |  |
| N3 | 0.527 0.129 0.771 | 1 |  |
| N4 | 0.846 0.059 0.901 | 1 |  |
| N5 | 0.094 0.594 0.469 | 1 |  |
| N6 | 0.186 0.347 0.921 | 1 |  |
| N7 | 0.582 0.958 0.475 | 1 |  |
| N8 | 0.300 0.357 0.877 | 1 |  |
| N9 | 0.499 0.515 0.385 | 1 |  |
| N10 | 0.806 0.477 0.000 | 1 |  |
| N11 | 0.948 0.576 0.500 | 1 |  |
| N12 | 0.694 0.374 0.979 | 1 |  |
| N13 | 0.054 0.301 0.717 | 1 |  |
| N14 | 0.917 0.965 0.878 | 1 |  |
| N15 | 0.529 0.644 0.383 | 1 |  |
| N16 | 0.689 0.452 0.171 | 1 |  |
| N17 | 0.425 0.063 0.812 | 1 |  |
| N18 | 0.542 0.372 0.154 | 1 |  |
| N19 | 0.025 0.179 0.735 | 1 |  |
| N20 | 0.193 0.710 0.781 | 1 |  |
| F1 | 0.249 0.151 0.039 | 1 |  |
| F2 | 0.635 0.289 0.511 | 1 |  |
| F3 | 0.345 0.626 0.032 | 1 |  |
| F4 | 0.387 0.225 0.617 | 1 |  |
| F5 | 0.018 0.325 0.358 | 1 |  |
| F6 | 0.053 0.314 0.117 | 1 |  |
| F7 | 0.583 0.671 0.858 | 1 |  |
| F8 | 0.744 0.414 0.633 | 1 |  |
| F9 | 0.460 0.903 0.122 | 1 |  |
| F10 | 0.716 0.076 0.212 | 1 |  |
| F11 | 0.463 0.498 0.732 | 1 |  |
| F12 | 0.199 0.241 0.475 | 1 |  |
| F13 | 0.854 0.056 0.062 | 1 |  |
| F14 | 0.698 0.779 0.231 | 1 |  |
| F15 | 0.462 0.899 0.976 | 1 |  |
| F16 | 0.801 0.458 0.814 | 1 |  |
| F17 | 0.128 0.055 0.164 | 1 |  |
| F18 | 0.949 0.630 0.309 | 1 |  |
| F19 | 0.097 0.820 0.034 | 1 |  |
| F20 | 0.450 0.501 0.560 | 1 |  |
| void 1 | 0.937 0.188 0.586 | 1 | 2.66 |
| void 2 | 0.725 0.709 0.092 | 1 | 2.64 |
| void 3 | 0.774 0.120 0.612 | 1 | 2.63 |
| void 4 | 0.236 0.356 0.242 | 1 | 2.57 |
| void 5 | 0.138 0.541 0.635 | 1 | 2.55 |
| void 6 | 0.081 0.361 0.585 | 1 | 2.49 |
| void 7 | 0.708 0.129 0.654 | 1 | 2.48 |
| void 8 | 0.884 0.117 0.544 | 1 | 2.48 |

Every vacancy, interstitial and antisite was first relaxed, shaken and neutral, in the potential PET-MAD, with the far atoms held, and the lowest site of each kind went on to DFT. Cations and anions were put on one another's sites only where their electronegativities are close. Such a potential knows no charge states, so a charged defect may prefer another site. The table gives the energy that it returned for each, in eV, with a star where the relaxation hadn't ended. The perfect supercell's was −874.778.

| Defect | Sites | Chosen |
|---|---|---|
| Si vacancy | Si1 −855.061*; Si2 −855.488*; Si3 −854.856* | Si2 |
| Si interstitial | void 1 −877.594*; void 2 −879.294*; void 3 −877.604*; void 4 −878.211; void 5 −877.992*; void 6 −876.482; void 7 −877.582*; void 8 −878.049* | void 2 |
| Si-on-Ge antisite | Ge1 −878.712; Ge2 −878.899; Ge3 −877.840 | Ge2 |
| Si-on-C antisite | C1 −870.316*; C2 −869.375*; C3 −868.779*; C4 −870.480*; C5 −870.482*; C6 −870.811*; C7 −869.963; C8 −873.923*; C9 −868.618*; C10 −870.431* | C8 |
| Si-on-Se antisite | Se1 −874.833; Se2 −875.427* | Se2 |
| Si-on-S antisite | S1 −873.539*; S2 −873.958 | S2 |
| Ge vacancy | Ge1 −863.947*; Ge2 −866.020*; Ge3 −865.810* | Ge2 |
| Ge interstitial | void 1 −876.955; void 2 −877.896*; void 3 −877.362*; void 4 −878.033; void 5 −877.590*; void 6 −877.246*; void 7 −877.341*; void 8 −876.951* | void 4 |
| Ge-on-Si antisite | Si1 −869.753; Si2 −869.842; Si3 −870.069 | Si3 |
| Ge-on-C antisite | C1 −868.391*; C2 −867.866*; C3 −867.404*; C4 −868.246*; C5 −868.972*; C6 −869.635*; C7 −868.155; C8 −870.847*; C9 −867.337*; C10 −867.702* | C8 |
| Ge-on-Se antisite | Se1 −874.173*; Se2 −874.452* | Se2 |
| Ge-on-S antisite | S1 −872.940*; S2 −873.369* | S2 |
| C vacancy | C1 −862.956; C2 −863.063*; C3 −859.885; C4 −862.129*; C5 −863.533*; C6 −864.740*; C7 −863.016*; C8 −864.666*; C9 −860.276; C10 −863.598* | C6 |
| C interstitial | void 1 −878.392*; void 2 −879.213*; void 3 −878.971*; void 4 −878.655; void 5 −880.766*; void 6 −876.271*; void 7 −881.702*; void 8 −878.398* | void 7 |
| C-on-Si antisite | Si1 −871.875; Si2 −871.884; Si3 −872.139* | Si3 |
| C-on-Ge antisite | Ge1 −876.667; Ge2 −877.229; Ge3 −876.562 | Ge2 |
| C-on-Se antisite | Se1 −877.366; Se2 −876.975 | Se1 |
| C-on-S antisite | S1 −875.619; S2 −876.070 | S2 |
| C-on-N antisite | N1 −872.496*; N2 −872.428*; N3 −871.341; N4 −872.059*; N5 −872.189*; N6 −872.219*; N7 −872.197*; N8 −871.195*; N9 −873.035*; N10 −871.607*; N11 −871.701; N12 −871.782*; N13 −871.394; N14 −873.201*; N15 −872.692*; N16 −871.305; N17 −871.331; N18 −871.288; N19 −872.130*; N20 −873.163 | N14 |
| Se vacancy | Se1 −869.881*; Se2 −870.082 | Se2 |
| Se interstitial | void 1 −876.638*; void 2 −876.396*; void 3 −877.101*; void 4 −876.929*; void 5 −876.194*; void 6 −876.247*; void 7 −877.046*; void 8 −876.625* | void 3 |
| Se-on-Si antisite | Si1 −864.701; Si2 −864.617*; Si3 −864.705* | Si3 |
| Se-on-Ge antisite | Ge1 −869.899*; Ge2 −869.965*; Ge3 −870.663* | Ge3 |
| Se-on-C antisite | C1 −866.497*; C2 −866.380; C3 −866.834*; C4 −866.362*; C5 −866.878*; C6 −868.652*; C7 −866.408*; C8 −867.893*; C9 −866.736*; C10 −866.164* | C6 |
| Se-on-S antisite | S1 −873.606; S2 −873.690 | S2 |
| Se-on-N antisite | N1 −866.167; N2 −867.446*; N3 −866.096; N4 −866.240; N5 −866.012; N6 −866.158*; N7 −866.161; N8 −866.034; N9 −866.217*; N10 −866.222*; N11 −866.011; N12 −866.288*; N13 −866.174; N14 −865.980*; N15 −866.226*; N16 −866.377*; N17 −866.123; N18 −866.269; N19 −866.025; N20 −867.699* | N20 |
| S vacancy | S1 −868.598; S2 −866.785* | S1 |
| S interstitial | void 1 −877.409*; void 2 −877.126*; void 3 −878.098*; void 4 −877.739*; void 5 −877.176; void 6 −877.259*; void 7 −878.065*; void 8 −877.403* | void 3 |
| S-on-Si antisite | Si1 −865.155; Si2 −865.135*; Si3 −865.153* | Si1 |
| S-on-Ge antisite | Ge1 −870.214*; Ge2 −870.502*; Ge3 −870.815* | Ge3 |
| S-on-C antisite | C1 −867.532*; C2 −867.583; C3 −868.181*; C4 −867.611*; C5 −868.050*; C6 −869.602*; C7 −867.441*; C8 −868.807*; C9 −868.261*; C10 −868.043* | C6 |
| S-on-Se antisite | Se1 −875.674; Se2 −875.677 | Se2 |
| S-on-N antisite | N1 −867.516; N2 −868.750*; N3 −867.428; N4 −867.518; N5 −867.350*; N6 −867.507; N7 −867.581; N8 −867.389; N9 −867.655*; N10 −867.436; N11 −867.476; N12 −867.550; N13 −867.460; N14 −867.304; N15 −867.623; N16 −867.712*; N17 −867.416*; N18 −867.592; N19 −867.462; N20 −868.960* | N20 |
| N vacancy | N1 −857.626*; N2 −864.257*; N3 −857.382*; N4 −858.500*; N5 −857.548*; N6 −857.159*; N7 −861.180*; N8 −857.417*; N9 −857.492*; N10 −861.726*; N11 −857.352*; N12 −857.090*; N13 −857.503*; N14 −857.419*; N15 −857.526*; N16 −857.067*; N17 −857.262*; N18 −857.102*; N19 −857.148*; N20 −865.146* | N20 |
| N interstitial | void 1 −880.236*; void 2 −878.378*; void 3 −882.769*; void 4 −880.023*; void 5 −882.038*; void 6 −879.841*; void 7 −882.758*; void 8 −880.296* | void 3 |
| N-on-C antisite | C1 −872.973; C2 −874.147; C3 −874.234; C4 −872.695; C5 −873.391; C6 −874.139; C7 −873.362; C8 −871.587; C9 −874.339; C10 −871.705 | C9 |
| N-on-Se antisite | Se1 −879.311; Se2 −878.923 | Se1 |
| N-on-S antisite | S1 −878.280; S2 −878.101 | S1 |
| N-on-F antisite | F1 −876.054*; F2 −872.960*; F3 −872.551; F4 −872.782; F5 −873.744*; F6 −872.354; F7 −873.320; F8 −876.910*; F9 −876.955*; F10 −874.490*; F11 −873.359*; F12 −873.708; F13 −872.322; F14 −876.856*; F15 −874.506*; F16 −873.165; F17 −872.595*; F18 −876.240*; F19 −872.557; F20 −872.720* | F9 |
| F vacancy | F1 −869.196*; F2 −865.832; F3 −866.524*; F4 −865.819; F5 −868.442; F6 −867.066*; F7 −867.986; F8 −865.850; F9 −869.261*; F10 −869.269; F11 −867.973; F12 −868.275; F13 −866.116*; F14 −869.256*; F15 −869.084*; F16 −867.920; F17 −865.976*; F18 −869.244; F19 −867.336*; F20 −865.775 | F10 |
| F interstitial | void 1 −877.978*; void 2 −876.486*; void 3 −878.895; void 4 −878.056; void 5 −878.255; void 6 −876.625*; void 7 −878.880; void 8 −877.971* | void 3 |
| F-on-N antisite | N1 −864.360*; N2 −869.666*; N3 −865.969*; N4 −865.727*; N5 −865.928*; N6 −864.066; N7 −866.621*; N8 −865.126*; N9 −864.109*; N10 −864.031; N11 −865.488*; N12 −864.032*; N13 −865.582*; N14 −863.963; N15 −864.860*; N16 −865.338*; N17 −864.201*; N18 −865.317*; N19 −865.800*; N20 −869.180 | N2 |

Together these 310 relaxations took 24 min of wall time on 60 CPU cores.

### How a charged supercell is read

A charged supercell has a neutralising background, and its charge meets its own images. The correction is that of Kumagai and Oba: the energy of a point charge's lattice in the permittivity above is taken away, and so is q times the constant by which the potential at the far atoms differs from that point charge's. The scatter about that constant, to which strain, shifted layers and any carrier held far from the defect also add, goes into the error bar. One thing is added to their method. A host atom whose potential misses the far atoms' median by over 1.5 V, and five times their median miss, has usually changed its charge or its bonds. So it and its nearest neighbours aren't counted among the far atoms.

Each defect's orbitals are measured from the perfect supercell's highest filled level, 0.060 eV, after aligning the two cells' mean potentials. Those well inside its gap, which ends at 0.68 eV on this scale, are listed, with the last filled and first empty ones. That highest level isn't E_v, since the supercell's one k-point misses the true band edges. In the same functional those lie at 0.20 and 0.65 eV on this scale. Atoms are numbered as in each supercell.

An orbital spans 1/Σw² atoms, where w are its shares in the atoms' spheres. The perfect supercell's highest filled and lowest empty orbitals span 14.6 and 5.5. A carrier counts as gone to a band if its orbital spans over 40% as many atoms as that band's, and lies no more than 0.35 eV into the gap from it. If the orbital closely resembles the band's own, twice that depth is allowed. An orbital that spans at most 12 atoms, and is centred within 3.2 Å of the defect, always counts as the defect's own. So does one that is mostly on a single ion, or whose band's edge is itself a level of single ions.

### The defects, one by one

Each energy's error bar adds these in quadrature, in this order: its change with the second sampling of k, the charge times the scatter of the far atoms' potentials, and the energy that the optimiser still expected to gain, or that of the last three steps where a large force was left. The sum goes up to the next 0.01 eV, unless it's within 0.003 eV of the one below, and is never under 0.01 eV. In VASP's lines F is the free energy and E0 the energy without smearing, which is the one used, and the count of steps starts again whenever the program did. Each defect's first charges were guessed from its ions' nominal charges or valence electrons, and go up to three steps towards neutral or just past it. The cheaper defects at least got a further charge where the last had a half-filled level or lost a carrier to a band, and some a second start where two charges had relaxed to different structures. Where a cation can lose or gain a lone pair, a charge two away from the nominal one was also started that way, though its carriers may have ended elsewhere, as its orbitals show. A transition level's error bar is found in the same way, from the difference of its two states' changes with k and from their other parts, over the change of charge.

The nominal charges, +4 for Si, +4 for Ge, +4 for C, +4 for Se, +4 for S, −3 for N and −1 for F, balance the formula and choose the charges and dopants that are tried. They needn't be the ions' real ones.

#### The Si vacancy, on site Si2

##### Charge −3

VASP printed this energy after each step of the relaxation, in eV, and then these last iterations.

```
   1 F= -.99312245E+03 E0= -.99311791E+03  d E =-.906895E-02  mag=     2.3043
   1 F= -.99305830E+03 E0= -.99305353E+03  d E =-.993058E+03  mag=     2.4395
   2 F= -.99408215E+03 E0= -.99407707E+03  d E =-.994082E+03  mag=     2.3508
   3 F= -.99511861E+03 E0= -.99511337E+03  d E =-.995119E+03  mag=     2.2972
   4 F= -.99568115E+03 E0= -.99567506E+03  d E =-.995681E+03  mag=     1.9756
   5 F= -.99630401E+03 E0= -.99629797E+03  d E =-.996304E+03  mag=     2.2545
   6 F= -.99697157E+03 E0= -.99696517E+03  d E =-.996972E+03  mag=     2.0603
   7 F= -.99697960E+03 E0= -.99697355E+03  d E =-.996980E+03  mag=     2.0734
   8 F= -.99682422E+03 E0= -.99681927E+03  d E =-.996824E+03  mag=     2.3958
   9 F= -.99752804E+03 E0= -.99752253E+03  d E =-.997528E+03  mag=     2.2495
  10 F= -.99758768E+03 E0= -.99758190E+03  d E =-.997588E+03  mag=     2.1408
  11 F= -.99760625E+03 E0= -.99760069E+03  d E =-.997606E+03  mag=     2.2034
  12 F= -.99709724E+03 E0= -.99709261E+03  d E =-.997097E+03  mag=     2.4714
  13 F= -.99806585E+03 E0= -.99806049E+03  d E =-.998066E+03  mag=     2.2687
  14 F= -.99850264E+03 E0= -.99849729E+03  d E =-.998503E+03  mag=     2.2790
  15 F= -.99685042E+03 E0= -.99684472E+03  d E =-.996850E+03  mag=     2.0780
  16 F= -.99831017E+03 E0= -.99830458E+03  d E =-.998310E+03  mag=     2.1873
  17 F= -.99851241E+03 E0= -.99850749E+03  d E =-.998512E+03  mag=     2.3989
  18 F= -.99880271E+03 E0= -.99879708E+03  d E =-.998803E+03  mag=     2.2392
  19 F= -.99909990E+03 E0= -.99909435E+03  d E =-.999100E+03  mag=     2.1756
  20 F= -.99859282E+03 E0= -.99858687E+03  d E =-.998593E+03  mag=     1.6943
  21 F= -.99368454E+03 E0= -.99367991E+03  d E =-.993685E+03  mag=     1.5296
  22 F= -.99919253E+03 E0= -.99918701E+03  d E =-.999193E+03  mag=     1.8358
  23 F= -.99938479E+03 E0= -.99937977E+03  d E =-.999385E+03  mag=     1.6301
   1 F= -.99940644E+03 E0= -.99940138E+03  d E =-.101185E-01  mag=     1.6418
   1 F= -.99940868E+03 E0= -.99940373E+03  d E =-.989799E-02  mag=     1.0000
   1 F= -.10005619E+04 E0= -.10005572E+04  d E =-.100056E+04  mag=     1.0000
   2 F= -.10008502E+04 E0= -.10008464E+04  d E =-.100085E+04  mag=     1.0000
   3 F= -.10017925E+04 E0= -.10017882E+04  d E =-.100179E+04  mag=     1.0000
   4 F= -.10023721E+04 E0= -.10023670E+04  d E =-.100237E+04  mag=     1.0000
   5 F= -.10015341E+04 E0= -.10015289E+04  d E =-.100153E+04  mag=     1.0000
   6 F= -.10026715E+04 E0= -.10026661E+04  d E =-.100267E+04  mag=     1.0000
   7 F= -.10029823E+04 E0= -.10029772E+04  d E =-.100298E+04  mag=     1.0000
   8 F= -.10018090E+04 E0= -.10018053E+04  d E =-.100181E+04  mag=     1.0000
   9 F= -.10031432E+04 E0= -.10031384E+04  d E =-.100314E+04  mag=     1.0000
  10 F= -.10031646E+04 E0= -.10031603E+04  d E =-.100316E+04  mag=     1.0000
  11 F= -.10019792E+04 E0= -.10019761E+04  d E =-.100198E+04  mag=     1.0000
  12 F= -.10034495E+04 E0= -.10034453E+04  d E =-.100345E+04  mag=     1.0000
  13 F= -.10033772E+04 E0= -.10033732E+04  d E =-.100338E+04  mag=     1.0000
  14 F= -.10036791E+04 E0= -.10036749E+04  d E =-.100368E+04  mag=     1.0000
  15 F= -.10038077E+04 E0= -.10038036E+04  d E =-.100381E+04  mag=     1.0000
  16 F= -.10026867E+04 E0= -.10026825E+04  d E =-.100269E+04  mag=     1.0000
  17 F= -.10037800E+04 E0= -.10037758E+04  d E =-.100378E+04  mag=     1.0000
  18 F= -.10038108E+04 E0= -.10038067E+04  d E =-.100381E+04  mag=     1.0000
  19 F= -.10038112E+04 E0= -.10038073E+04  d E =-.100381E+04  mag=     1.0000
  20 F= -.10029838E+04 E0= -.10029798E+04  d E =-.100298E+04  mag=     1.0000
  21 F= -.10039645E+04 E0= -.10039605E+04  d E =-.100396E+04  mag=     1.0000
  22 F= -.10036042E+04 E0= -.10036000E+04  d E =-.100360E+04  mag=     1.0000
  23 F= -.10040093E+04 E0= -.10040053E+04  d E =-.100401E+04  mag=     1.0000
  24 F= -.10040081E+04 E0= -.10040042E+04  d E =-.100401E+04  mag=     1.0000
  25 F= -.10038572E+04 E0= -.10038534E+04  d E =-.100386E+04  mag=     1.0000
  26 F= -.10039956E+04 E0= -.10039914E+04  d E =-.100400E+04  mag=     1.0000
  27 F= -.10037963E+04 E0= -.10037924E+04  d E =-.100380E+04  mag=     1.0000
  28 F= -.10040392E+04 E0= -.10040352E+04  d E =-.100404E+04  mag=     1.0000
  29 F= -.10040457E+04 E0= -.10040420E+04  d E =-.100405E+04  mag=     1.0000
  30 F= -.10037715E+04 E0= -.10037677E+04  d E =-.100377E+04  mag=     1.0000
  31 F= -.10040755E+04 E0= -.10040717E+04  d E =-.100408E+04  mag=     1.0000
  32 F= -.10037406E+04 E0= -.10037370E+04  d E =-.100374E+04  mag=     1.0000
  33 F= -.10040952E+04 E0= -.10040916E+04  d E =-.100410E+04  mag=     1.0000
  34 F= -.10039485E+04 E0= -.10039447E+04  d E =-.100395E+04  mag=     1.0000
  35 F= -.10041265E+04 E0= -.10041229E+04  d E =-.100413E+04  mag=     1.0000
  36 F= -.10040394E+04 E0= -.10040360E+04  d E =-.100404E+04  mag=     1.0000
  37 F= -.10041374E+04 E0= -.10041339E+04  d E =-.100414E+04  mag=     1.0000
  38 F= -.10040156E+04 E0= -.10040123E+04  d E =-.100402E+04  mag=     1.0000
  39 F= -.10031720E+04 E0= -.10031692E+04  d E =-.100317E+04  mag=     1.0000
  40 F= -.10039931E+04 E0= -.10039898E+04  d E =-.100399E+04  mag=     1.0000
  41 F= -.10040347E+04 E0= -.10040315E+04  d E =-.100403E+04  mag=     1.0000
  42 F= -.10040209E+04 E0= -.10040178E+04  d E =-.100402E+04  mag=     1.0000
  43 F= -.10040045E+04 E0= -.10040013E+04  d E =-.100400E+04  mag=     1.0000
  44 F= -.10040734E+04 E0= -.10040701E+04  d E =-.100407E+04  mag=     1.0000
   1 F= -.10040743E+04 E0= -.10040717E+04  d E =-.538069E-02  mag=     1.0000
   1 F= -.10041482E+04 E0= -.10041465E+04  d E =-.323813E-02  mag=     1.0000

       N       E                     dE             d eps       ncg     rms          rms(c)
DAV:   1    -0.100415060075E+04   -0.10042E+04   -0.87281E-03   870   0.665E-02    0.659E-01
DAV:   2    -0.100414905181E+04    0.15489E-02   -0.14330E-03   885   0.679E-02    0.710E-01
DAV:   3    -0.100414815232E+04    0.89949E-03   -0.23886E-04   780   0.240E-02
   1 F= -.10041482E+04 E0= -.10041465E+04  d E =-.323813E-02  mag=     1.0000

  free  energy   TOTEN  =     -1004.14815232 eV
  energy  without entropy=    -1004.14491419  energy(sigma->0) =    -1004.14653326
```

It started from the perfect crystal's positions, with the bonds round one or two ions bent to hold the extra charge, slightly shaken. In 72 steps F fell by 11.03 eV, E0 ended at −1004.1465 eV, and the largest force ended at 0.338 eV/Å. The relaxation hadn't ended, with about 0.07 eV still to gain, so the energy is an upper bound. The cell's moment is 1.00 μB.

Its atoms are C 1 to 20, N 21 to 60, F 61 to 100, Si 101 to 105, S 106 to 109, Ge 110 to 115 and Se 116 to 119. These are the relaxed atoms nearest to the defect, and any others that moved far or hold much spin, with the moments that VASP found in their spheres.

| Atom | From the defect (Å) | Offset x, y, z (Å) | Moved (Å) | Moment (μB) |
|---|---|---|---|---|
| F82 | 2.25 | −0.65 −0.82 −1.99 | 1.52 | 0.00 |
| F88 | 2.40 | 1.02 0.60 2.09 | 1.15 | 0.00 |
| F100 | 2.58 | −0.70 2.48 −0.10 | 1.29 | 0.01 |
| F84 | 2.64 | −0.18 −2.49 0.86 | 1.49 | 0.00 |
| N51 | 2.94 | 2.09 1.57 −1.35 | 0.39 | 0.00 |
| F91 | 3.54 | −1.16 1.05 3.18 | 0.53 | 0.00 |
| C19 | 3.68 | −0.73 3.51 0.84 | 0.73 | −0.01 |
| Ge114 | 3.84 | 0.46 1.68 3.42 | 0.48 | 0.00 |
| F92 | 3.85 | −3.11 −1.38 −1.80 | 1.18 | 0.00 |
| Ge115 | 3.91 | −1.89 −1.40 −3.12 | 0.58 | 0.00 |
| N53 | 3.97 | −3.17 −0.56 2.32 | 0.19 | 0.00 |
| N25 | 4.00 | 2.93 1.81 −2.03 | 0.33 | 0.00 |
| C3 | 4.04 | −0.16 −3.84 1.24 | 0.54 | 0.01 |
| C11 | 4.07 | 0.65 3.80 1.31 | 0.26 | 0.01 |
| N49 | 4.13 | −0.21 1.54 −3.82 | 0.39 | 0.00 |
| N21 | 4.30 | 0.23 −3.96 −1.66 | 0.41 | 0.00 |
| F85 | 4.78 | −2.66 −0.04 −3.97 | 0.68 | 0.00 |
| F87 | 5.52 | −0.15 2.69 4.82 | 0.40 | 0.00 |
| Se119 | 5.79 | −2.65 −3.58 −3.70 | 0.30 | 0.00 |
| N48 | 5.97 | −1.57 −0.19 5.76 | 0.32 | 0.00 |
| C18 | 7.19 | −3.24 3.16 −5.59 | 0.10 | 0.21 |
| C16 | 7.86 | −2.14 5.28 −5.41 | 0.11 | 0.20 |

VASP's levels round the last filled one were these, in eV.

```
 spin component 1
 k-point     1 :       0.2300   -0.2720    0.5000
  band No.  band energies     occupation
    323      -1.5912      1.00000
    324      -1.1800      1.00000
    325      -1.1583      1.00000
    326      -0.7437      1.00000
    327      -0.7199      1.00000
    328       0.6986      0.94296
    329       0.7433      0.05704
    330       1.0746      0.00000
    331       1.8662      0.00000
    332       2.2102      0.00000
    333       2.5393      0.00000
    334       2.5773      0.00000
 spin component 2
 k-point     1 :       0.2300   -0.2720    0.5000
  band No.  band energies     occupation
    322      -1.6052      1.00000
    323      -1.5872      1.00000
    324      -1.1393      1.00000
    325      -0.9600      1.00000
    326      -0.7250      1.00000
    327      -0.6614      1.00000
    328       0.9556      0.00000
    329       1.0749      0.00000
    330       1.6632      0.00000
    331       1.8933      0.00000
    332       2.2239      0.00000
    333       2.5528      0.00000
```

The mean potential at the atoms differs from the perfect cell's so that +0.068 eV is added to each, and the perfect cell's highest filled level, 0.060 eV, is taken away. The shares are from VASP's projections on the atoms.

| Spin | Band | Level (eV) | Filling | Atoms spanned | Largest shares |
|---|---|---|---|---|---|
| up | 328 | 0.71 | 0.94 | 6.2 | C18 26%, C16 21%, S108 18% |
| up | 329 | 0.75 | 0.06 | 12.6 | C13 16%, C14 13%, C9 13% |
| down | 327 | −0.65 | 1.00 | 5.9 | C9 35%, S107 15%, C13 10% |
| down | 328 | 0.96 | 0.00 | 11 | C13 19%, C14 15%, C9 11% |

The defect, or an ion beside it, has given up one or more of the electrons that its nominal charge would keep. The orbital that holds the electron, or part of it, spans 6.2 atoms and lies near the conduction band's edge, so the electron has gone to the band. From this start the defect doesn't localise that carrier, so this isn't counted as a charge state of its own. The carrier is taken as free, which leaves out any weaker binding.

#### The Si interstitial, from void 2

##### Charge +4

VASP printed this energy after each step of the relaxation, in eV, and then these last iterations.

```
   1 F= -.10250472E+04 E0= -.10250399E+04  d E =-.145668E-01
   1 F= -.10258351E+04 E0= -.10258351E+04  d E =-.102584E+04
   2 F= -.10260400E+04 E0= -.10260400E+04  d E =-.102604E+04
   3 F= -.10258087E+04 E0= -.10258087E+04  d E =-.102581E+04
   4 F= -.10266950E+04 E0= -.10266950E+04  d E =-.102670E+04
   5 F= -.10272175E+04 E0= -.10272175E+04  d E =-.102722E+04
   6 F= -.10265948E+04 E0= -.10265948E+04  d E =-.102659E+04
   7 F= -.10274755E+04 E0= -.10274755E+04  d E =-.102748E+04
   8 F= -.10272654E+04 E0= -.10272654E+04  d E =-.102727E+04
   9 F= -.10276241E+04 E0= -.10276241E+04  d E =-.102762E+04
  10 F= -.10277314E+04 E0= -.10277314E+04  d E =-.102773E+04
  11 F= -.10265828E+04 E0= -.10265828E+04  d E =-.102658E+04
  12 F= -.10278000E+04 E0= -.10278000E+04  d E =-.102780E+04
  13 F= -.10275004E+04 E0= -.10275004E+04  d E =-.102750E+04
  14 F= -.10279193E+04 E0= -.10279193E+04  d E =-.102792E+04
  15 F= -.10278289E+04 E0= -.10278289E+04  d E =-.102783E+04
  16 F= -.10279949E+04 E0= -.10279949E+04  d E =-.102799E+04
  17 F= -.10280814E+04 E0= -.10280814E+04  d E =-.102808E+04
  18 F= -.10278873E+04 E0= -.10278873E+04  d E =-.102789E+04
  19 F= -.10281388E+04 E0= -.10281388E+04  d E =-.102814E+04
  20 F= -.10279919E+04 E0= -.10279919E+04  d E =-.102799E+04
  21 F= -.10281841E+04 E0= -.10281841E+04  d E =-.102818E+04
  22 F= -.10281707E+04 E0= -.10281707E+04  d E =-.102817E+04
  23 F= -.10280574E+04 E0= -.10280574E+04  d E =-.102806E+04
  24 F= -.10282454E+04 E0= -.10282454E+04  d E =-.102825E+04
  25 F= -.10280885E+04 E0= -.10280885E+04  d E =-.102809E+04
  26 F= -.10282857E+04 E0= -.10282857E+04  d E =-.102829E+04
  27 F= -.10283189E+04 E0= -.10283189E+04  d E =-.102832E+04
  28 F= -.10282606E+04 E0= -.10282606E+04  d E =-.102826E+04
  29 F= -.10283384E+04 E0= -.10283384E+04  d E =-.102834E+04
  30 F= -.10283257E+04 E0= -.10283257E+04  d E =-.102833E+04
  31 F= -.10283134E+04 E0= -.10283134E+04  d E =-.102831E+04
  32 F= -.10282776E+04 E0= -.10282776E+04  d E =-.102828E+04
  33 F= -.10283730E+04 E0= -.10283730E+04  d E =-.102837E+04
  34 F= -.10282603E+04 E0= -.10282603E+04  d E =-.102826E+04
  35 F= -.10284067E+04 E0= -.10284067E+04  d E =-.102841E+04
  36 F= -.10284272E+04 E0= -.10284272E+04  d E =-.102843E+04
  37 F= -.10283676E+04 E0= -.10283676E+04  d E =-.102837E+04
  38 F= -.10284496E+04 E0= -.10284496E+04  d E =-.102845E+04
  39 F= -.10284596E+04 E0= -.10284596E+04  d E =-.102846E+04
  40 F= -.10284119E+04 E0= -.10284119E+04  d E =-.102841E+04
  41 F= -.10284810E+04 E0= -.10284810E+04  d E =-.102848E+04
  42 F= -.10284844E+04 E0= -.10284844E+04  d E =-.102848E+04
  43 F= -.10284815E+04 E0= -.10284815E+04  d E =-.102848E+04
  44 F= -.10284366E+04 E0= -.10284366E+04  d E =-.102844E+04
  45 F= -.10284334E+04 E0= -.10284334E+04  d E =-.102843E+04
  46 F= -.10285046E+04 E0= -.10285046E+04  d E =-.102850E+04
  47 F= -.10285195E+04 E0= -.10285195E+04  d E =-.102852E+04
  48 F= -.10285061E+04 E0= -.10285061E+04  d E =-.102851E+04
  49 F= -.10285041E+04 E0= -.10285041E+04  d E =-.102850E+04
  50 F= -.10284608E+04 E0= -.10284608E+04  d E =-.102846E+04
  51 F= -.10285312E+04 E0= -.10285312E+04  d E =-.102853E+04
  52 F= -.10284867E+04 E0= -.10284867E+04  d E =-.102849E+04
  53 F= -.10285442E+04 E0= -.10285442E+04  d E =-.102854E+04
  54 F= -.10285326E+04 E0= -.10285326E+04  d E =-.102853E+04
  55 F= -.10285463E+04 E0= -.10285463E+04  d E =-.102855E+04
  56 F= -.10285302E+04 E0= -.10285302E+04  d E =-.102853E+04
  57 F= -.10285466E+04 E0= -.10285466E+04  d E =-.102855E+04
  58 F= -.10285104E+04 E0= -.10285104E+04  d E =-.102851E+04
  59 F= -.10285741E+04 E0= -.10285741E+04  d E =-.102857E+04
   1 F= -.10285742E+04 E0= -.10285742E+04  d E =-.473418E-19

       N       E                     dE             d eps       ncg     rms          rms(c)
DAV:   1    -0.102857421673E+04   -0.10286E+04   -0.89319E-05   360   0.405E-02    0.109E-02
DAV:   2    -0.102857422119E+04   -0.44575E-05   -0.43534E-05   352   0.158E-02    0.101E-02
DAV:   3    -0.102857421522E+04    0.59686E-05   -0.74689E-06   352   0.818E-03    0.632E-03
DAV:   4    -0.102857421087E+04    0.43581E-05   -0.37286E-06   352   0.667E-03
   1 F= -.10285742E+04 E0= -.10285742E+04  d E =-.473418E-19

  free  energy   TOTEN  =     -1028.57421087 eV
  energy  without entropy=    -1028.57421087  energy(sigma->0) =    -1028.57421087
```

It started from PET-MAD's structure, slightly shaken. In 61 steps F fell by 3.53 eV, E0 ended at −1028.5742 eV, and the largest force ended at 0.575 eV/Å. The relaxation hadn't ended, with about 0.16 eV still to gain, so the energy is an upper bound. Its electrons are even in number, and this run had no unpaired spins.

Its atoms are C 1 to 20, N 21 to 60, F 61 to 100, Si 101 to 107, S 108 to 111, Ge 112 to 117 and Se 118 to 121. These are the relaxed atoms nearest to the defect, and any others that moved far.

| Atom | From the defect (Å) | Offset x, y, z (Å) | Moved (Å) |
|---|---|---|---|
| Si107 (the defect's) | 0.00 | 0.00 0.00 0.00 |  |
| F94 | 1.61 | 0.56 −0.62 1.38 | 2.03 |
| F89 | 2.05 | −1.34 0.99 1.20 | 0.80 |
| F73 | 2.11 | 1.11 1.77 0.27 | 0.58 |
| F79 | 2.78 | 2.74 −0.34 −0.32 | 0.16 |
| F95 | 3.03 | −2.70 0.48 −1.27 | 1.10 |
| N24 | 3.23 | 0.75 1.52 −2.75 | 0.21 |
| F83 | 3.25 | −2.69 −1.81 −0.20 | 0.82 |
| Ge115 | 3.35 | −1.25 0.78 3.00 | 0.57 |
| N50 | 3.46 | 1.36 −3.06 −0.88 | 0.21 |
| F70 | 3.56 | 0.31 1.47 3.23 | 0.78 |
| Si104 | 3.60 | 2.50 2.47 0.75 | 0.72 |
| Si106 | 3.78 | −3.47 −0.89 −1.21 | 0.85 |
| F87 | 3.87 | −0.50 −1.40 −3.57 | 0.31 |
| N54 | 3.92 | 1.27 0.99 −3.58 | 0.43 |
| F97 | 3.93 | 2.86 1.72 2.07 | 0.55 |
| S110 | 3.95 | −1.70 −1.40 3.28 | 1.18 |
| N32 | 4.04 | −0.96 3.78 −1.07 | 0.59 |
| F81 | 4.24 | 3.55 2.27 −0.36 | 0.63 |
| F86 | 4.61 | 2.12 3.97 0.98 | 0.84 |
| F77 | 4.65 | −4.29 0.81 1.61 | 0.98 |
| N42 | 4.68 | −3.44 −1.59 −2.75 | 0.30 |
| F61 | 4.78 | −3.98 2.65 −0.10 | 0.55 |
| N38 | 4.87 | −0.76 4.23 2.29 | 1.38 |

VASP's levels round the last filled one were these, in eV.

```
 k-point     1 :       0.2300   -0.2720    0.5000
  band No.  band energies     occupation
    323      -2.2029      2.00000
    324      -1.9497      2.00000
    325      -1.8604      2.00000
    326      -1.7978      2.00000
    327      -1.4005      2.00000
    328      -0.7782      2.00000
    329      -0.5167      0.00000
    330       0.0720      0.00000
    331       0.2641      0.00000
    332       1.3512      0.00000
    333       1.7395      0.00000
    334       2.1232      0.00000
```

The mean potential at the atoms differs from the perfect cell's so that +0.046 eV is added to each, and the perfect cell's highest filled level, 0.060 eV, is taken away. The shares are from VASP's projections on the atoms.

| Band | Level (eV) | Filling | Atoms spanned | Largest shares |
|---|---|---|---|---|
| 328 | −0.79 | 1.00 | 5.4 | Se121 29%, Se120 24%, S108 15% |
| 329 | −0.53 | 0.00 | 13.1 | C7 14%, C17 13%, C9 10% |
| 331 | 0.25 | 0.00 | 13.7 | C1 11%, C11 11%, S109 10% |

The defect, or an ion beside it, has taken one or more electrons from the host, each of which leaves a hole. The orbital that holds the hole, or part of it, spans 13.1 atoms and lies near the valence band's edge, so the hole has gone to the band. From this start the defect doesn't localise that carrier, so this isn't counted as a charge state of its own. The carrier is taken as free, which leaves out any weaker binding.

##### Charge +3

VASP printed this energy after each step of the relaxation, in eV, and then these last iterations.

```
   1 F= -.10260297E+04 E0= -.10260262E+04  d E =-.698229E-02  mag=     1.0000
   1 F= -.10271605E+04 E0= -.10271564E+04  d E =-.102716E+04  mag=     0.7025
   2 F= -.10263673E+04 E0= -.10263637E+04  d E =-.102637E+04  mag=     0.6663
   3 F= -.10275114E+04 E0= -.10275072E+04  d E =-.102751E+04  mag=     0.5510
   4 F= -.10273384E+04 E0= -.10273335E+04  d E =-.102734E+04  mag=     0.4144
   5 F= -.10278318E+04 E0= -.10278274E+04  d E =-.102783E+04  mag=     0.5070
   6 F= -.10274393E+04 E0= -.10274353E+04  d E =-.102744E+04  mag=     0.5997
   7 F= -.10279728E+04 E0= -.10279684E+04  d E =-.102797E+04  mag=     0.5246
   8 F= -.10276590E+04 E0= -.10276544E+04  d E =-.102766E+04  mag=     0.4649
   9 F= -.10281058E+04 E0= -.10281014E+04  d E =-.102811E+04  mag=     0.5301
  10 F= -.10277688E+04 E0= -.10277637E+04  d E =-.102777E+04  mag=     0.3494
  11 F= -.10280987E+04 E0= -.10280942E+04  d E =-.102810E+04  mag=     0.4809
  12 F= -.10278643E+04 E0= -.10278593E+04  d E =-.102786E+04  mag=     0.3832
  13 F= -.10281269E+04 E0= -.10281220E+04  d E =-.102813E+04  mag=     0.4152
  14 F= -.10280556E+04 E0= -.10280504E+04  d E =-.102806E+04  mag=     0.3150
  15 F= -.10282116E+04 E0= -.10282068E+04  d E =-.102821E+04  mag=     0.4272
  16 F= -.10281703E+04 E0= -.10281653E+04  d E =-.102817E+04  mag=     0.3639
  17 F= -.10282459E+04 E0= -.10282409E+04  d E =-.102825E+04  mag=     0.3864
  18 F= -.10282274E+04 E0= -.10282225E+04  d E =-.102823E+04  mag=     0.3921
  19 F= -.10282055E+04 E0= -.10282004E+04  d E =-.102821E+04  mag=     0.3471
  20 F= -.10282627E+04 E0= -.10282575E+04  d E =-.102826E+04  mag=     0.3349
  21 F= -.10282681E+04 E0= -.10282629E+04  d E =-.102827E+04  mag=     0.3023
  22 F= -.10281234E+04 E0= -.10281181E+04  d E =-.102812E+04  mag=     0.2784
  23 F= -.10282825E+04 E0= -.10282773E+04  d E =-.102828E+04  mag=     0.3053
  24 F= -.10280543E+04 E0= -.10280491E+04  d E =-.102805E+04  mag=     0.2967
  25 F= -.10282942E+04 E0= -.10282890E+04  d E =-.102829E+04  mag=     0.2995
  26 F= -.10281113E+04 E0= -.10281059E+04  d E =-.102811E+04  mag=     0.2412
  27 F= -.10283343E+04 E0= -.10283289E+04  d E =-.102833E+04  mag=     0.2290
  28 F= -.10282741E+04 E0= -.10282685E+04  d E =-.102827E+04  mag=     0.1735
  29 F= -.10283507E+04 E0= -.10283452E+04  d E =-.102835E+04  mag=     0.1933
  30 F= -.10283354E+04 E0= -.10283298E+04  d E =-.102834E+04  mag=     0.1012
  31 F= -.10282132E+04 E0= -.10282076E+04  d E =-.102821E+04  mag=     0.0285
  32 F= -.10283711E+04 E0= -.10283655E+04  d E =-.102837E+04  mag=     0.0870
  33 F= -.10283657E+04 E0= -.10283601E+04  d E =-.102837E+04  mag=     0.0841
   1 F= -.10283687E+04 E0= -.10283630E+04  d E =-.112684E-01  mag=     0.0620
   1 F= -.10283663E+04 E0= -.10283610E+04  d E =-.106582E-01  mag=     0.0577
   1 F= -.10262768E+04 E0= -.10262712E+04  d E =-.102628E+04  mag=    -0.0050
   2 F= -.10279304E+04 E0= -.10279249E+04  d E =-.102793E+04  mag=    -0.1780
   3 F= -.10284214E+04 E0= -.10284157E+04  d E =-.102842E+04  mag=    -0.0139
   4 F= -.10284139E+04 E0= -.10284084E+04  d E =-.102841E+04  mag=    -0.1542
   5 F= -.10283172E+04 E0= -.10283117E+04  d E =-.102832E+04  mag=    -0.1904
   6 F= -.10284316E+04 E0= -.10284261E+04  d E =-.102843E+04  mag=    -0.2053
   7 F= -.10283541E+04 E0= -.10283488E+04  d E =-.102835E+04  mag=    -0.2652
   8 F= -.10269869E+04 E0= -.10269821E+04  d E =-.102699E+04  mag=    -0.4369
   9 F= -.10283946E+04 E0= -.10283896E+04  d E =-.102839E+04  mag=    -0.3695
  10 F= -.10283647E+04 E0= -.10283599E+04  d E =-.102836E+04  mag=    -0.4249
  11 F= -.10284415E+04 E0= -.10284367E+04  d E =-.102844E+04  mag=    -0.4421
  12 F= -.10283727E+04 E0= -.10283683E+04  d E =-.102837E+04  mag=    -0.5180
  13 F= -.10277205E+04 E0= -.10277170E+04  d E =-.102772E+04  mag=    -0.6719
  14 F= -.10284861E+04 E0= -.10284819E+04  d E =-.102849E+04  mag=    -0.5575
  15 F= -.10277453E+04 E0= -.10277415E+04  d E =-.102775E+04  mag=    -0.6250
  16 F= -.10284710E+04 E0= -.10284672E+04  d E =-.102847E+04  mag=    -0.6368
  17 F= -.10282842E+04 E0= -.10282818E+04  d E =-.102828E+04  mag=    -0.8058
  18 F= -.10285490E+04 E0= -.10285460E+04  d E =-.102855E+04  mag=    -0.7452
  19 F= -.10281888E+04 E0= -.10281861E+04  d E =-.102819E+04  mag=    -0.7698
  20 F= -.10286248E+04 E0= -.10286222E+04  d E =-.102862E+04  mag=    -0.7829
  21 F= -.10286552E+04 E0= -.10286529E+04  d E =-.102866E+04  mag=    -0.8204
  22 F= -.10283659E+04 E0= -.10283638E+04  d E =-.102837E+04  mag=    -0.8389
  23 F= -.10287198E+04 E0= -.10287173E+04  d E =-.102872E+04  mag=    -0.7975
  24 F= -.10285443E+04 E0= -.10285417E+04  d E =-.102854E+04  mag=    -0.7863
  25 F= -.10287567E+04 E0= -.10287547E+04  d E =-.102876E+04  mag=    -0.8552
  26 F= -.10286703E+04 E0= -.10286680E+04  d E =-.102867E+04  mag=    -0.8238
  27 F= -.10287743E+04 E0= -.10287720E+04  d E =-.102877E+04  mag=    -0.8182
  28 F= -.10287028E+04 E0= -.10287003E+04  d E =-.102870E+04  mag=    -0.7995
  29 F= -.10287730E+04 E0= -.10287709E+04  d E =-.102877E+04  mag=    -0.8398
  30 F= -.10287056E+04 E0= -.10287033E+04  d E =-.102871E+04  mag=    -0.8195
  31 F= -.10287967E+04 E0= -.10287945E+04  d E =-.102880E+04  mag=    -0.8343
  32 F= -.10287211E+04 E0= -.10287189E+04  d E =-.102872E+04  mag=    -0.8363
  33 F= -.10287940E+04 E0= -.10287924E+04  d E =-.102879E+04  mag=    -0.8851
  34 F= -.10287157E+04 E0= -.10287143E+04  d E =-.102872E+04  mag=    -0.9094
  35 F= -.10288068E+04 E0= -.10288050E+04  d E =-.102881E+04  mag=    -0.8634
  36 F= -.10287755E+04 E0= -.10287739E+04  d E =-.102878E+04  mag=    -0.8935
  37 F= -.10288137E+04 E0= -.10288123E+04  d E =-.102881E+04  mag=    -0.9013
  38 F= -.10288025E+04 E0= -.10288009E+04  d E =-.102880E+04  mag=    -0.8908
  39 F= -.10286193E+04 E0= -.10286177E+04  d E =-.102862E+04  mag=    -0.8848
  40 F= -.10288024E+04 E0= -.10288007E+04  d E =-.102880E+04  mag=    -0.8821
  41 F= -.10287810E+04 E0= -.10287796E+04  d E =-.102878E+04  mag=    -0.9078
  42 F= -.10288249E+04 E0= -.10288236E+04  d E =-.102882E+04  mag=    -0.9124
  43 F= -.10288383E+04 E0= -.10288369E+04  d E =-.102884E+04  mag=    -0.9116
  44 F= -.10287655E+04 E0= -.10287641E+04  d E =-.102877E+04  mag=    -0.8987
  45 F= -.10288311E+04 E0= -.10288296E+04  d E =-.102883E+04  mag=    -0.8987
  46 F= -.10288107E+04 E0= -.10288093E+04  d E =-.102881E+04  mag=    -0.9064
  47 F= -.10288485E+04 E0= -.10288470E+04  d E =-.102885E+04  mag=    -0.8997
  48 F= -.10288232E+04 E0= -.10288216E+04  d E =-.102882E+04  mag=    -0.8924
  49 F= -.10288513E+04 E0= -.10288499E+04  d E =-.102885E+04  mag=    -0.9042
  50 F= -.10287730E+04 E0= -.10287709E+04  d E =-.102877E+04  mag=    -0.8383
  51 F= -.10282998E+04 E0= -.10282977E+04  d E =-.102830E+04  mag=    -0.8443
  52 F= -.10287899E+04 E0= -.10287881E+04  d E =-.102879E+04  mag=    -0.8741
  53 F= -.10287846E+04 E0= -.10287832E+04  d E =-.102878E+04  mag=    -0.9065
  54 F= -.10287960E+04 E0= -.10287945E+04  d E =-.102880E+04  mag=    -0.8913
   1 F= -.10287991E+04 E0= -.10287970E+04  d E =-.414809E-02  mag=    -0.8968
   1 F= -.10288545E+04 E0= -.10288508E+04  d E =-.743837E-02  mag=    -0.8773

       N       E                     dE             d eps       ncg     rms          rms(c)
DAV:   1    -0.102885704267E+04   -0.10289E+04   -0.27690E-03   915   0.807E-02    0.618E-01
DAV:   2    -0.102885459877E+04    0.24439E-02   -0.12527E-03   870   0.682E-02    0.571E-01
DAV:   3    -0.102885448159E+04    0.11718E-03   -0.13433E-04   780   0.217E-02
   1 F= -.10288545E+04 E0= -.10288508E+04  d E =-.743837E-02  mag=    -0.8773

  free  energy   TOTEN  =     -1028.85448159 eV
  energy  without entropy=    -1028.84704322  energy(sigma->0) =    -1028.85076241
```

It started from PET-MAD's structure, with the bonds round one or two ions bent to hold the extra charge, slightly shaken. In 92 steps F fell by 2.82 eV, E0 ended at −1028.8508 eV, and the largest force ended at 0.302 eV/Å. The cell's moment is −0.64 μB.

Its atoms are C 1 to 20, N 21 to 60, F 61 to 100, Si 101 to 107, S 108 to 111, Ge 112 to 117 and Se 118 to 121. These are the relaxed atoms nearest to the defect, and any others that moved far or hold much spin, with the moments that VASP found in their spheres.

| Atom | From the defect (Å) | Offset x, y, z (Å) | Moved (Å) | Moment (μB) |
|---|---|---|---|---|
| Si107 (the defect's) | 0.00 | 0.00 0.00 0.00 |  | 0.00 |
| F94 | 1.68 | 0.82 −0.08 1.46 | 1.53 | 0.00 |
| F89 | 1.75 | −1.26 0.81 0.91 | 0.63 | 0.00 |
| F73 | 2.18 | 0.76 2.01 −0.33 | 0.29 | 0.00 |
| F79 | 2.85 | 2.70 0.09 −0.90 | 0.20 | 0.00 |
| F95 | 2.87 | −2.04 0.61 −1.92 | 0.38 | 0.00 |
| F83 | 3.16 | −2.47 −1.70 −0.98 | 0.48 | 0.00 |
| Ge115 | 3.21 | −0.81 1.01 2.94 | 0.93 | 0.01 |
| F70 | 3.38 | 0.11 2.39 2.39 | 0.64 | 0.00 |
| Si104 | 3.56 | 2.05 2.91 0.05 | 0.38 | 0.00 |
| N56 | 3.61 | 0.53 −3.28 1.42 | 0.26 | 0.00 |
| S110 | 3.63 | −1.68 −1.17 2.99 | 1.34 | 0.01 |
| N50 | 3.66 | 1.43 −2.96 −1.61 | 0.32 | 0.00 |
| Si106 | 3.66 | −3.11 −0.56 −1.85 | 0.41 | 0.00 |
| F97 | 3.71 | 2.65 2.23 1.32 | 0.47 | 0.00 |
| N24 | 3.81 | 0.55 1.81 −3.30 | 0.33 | 0.00 |
| N58 | 4.15 | −0.22 −4.01 1.06 | 0.36 | 0.00 |
| F81 | 4.35 | 3.04 2.89 −1.15 | 0.33 | 0.00 |
| C8 | 4.40 | 2.63 −1.12 3.34 | 0.34 | 0.00 |
| F98 | 4.41 | 1.56 −1.86 3.68 | 0.51 | 0.00 |
| F99 | 4.53 | −4.39 −0.03 −1.12 | 0.49 | 0.00 |
| F86 | 4.62 | 1.52 4.34 0.36 | 0.36 | 0.00 |
| C5 | 4.65 | 2.58 0.22 3.86 | 0.39 | 0.00 |
| F77 | 4.71 | −4.19 1.71 1.32 | 0.41 | 0.00 |

VASP's levels round the last filled one were these, in eV.

```
 spin component 1
 k-point     1 :       0.2300   -0.2720    0.5000
  band No.  band energies     occupation
    323      -2.2990      1.00000
    324      -2.2221      1.00000
    325      -1.9882      1.00000
    326      -1.6508      1.00000
    327      -1.5137      1.00000
    328      -1.1481      1.00000
    329      -0.0860      0.18064
    330       0.3866      0.00000
    331       0.4652      0.00000
    332       0.6838      0.00000
    333       1.2096      0.00000
    334       1.3914      0.00000
 spin component 2
 k-point     1 :       0.2300   -0.2720    0.5000
  band No.  band energies     occupation
    324      -2.2443      1.00000
    325      -1.9879      1.00000
    326      -1.6451      1.00000
    327      -1.6168      1.00000
    328      -1.3226      1.00000
    329      -0.1118      0.81936
    330      -0.0041      0.00000
    331       0.4785      0.00000
    332       0.6890      0.00000
    333       1.0472      0.00000
    334       1.3924      0.00000
    335       2.0004      0.00000
```

The mean potential at the atoms differs from the perfect cell's so that −0.021 eV is added to each, and the perfect cell's highest filled level, 0.060 eV, is taken away. The shares are from VASP's projections on the atoms.

| Spin | Band | Level (eV) | Filling | Atoms spanned | Largest shares |
|---|---|---|---|---|---|
| up | 328 | −1.23 | 1.00 | 12.4 | N40 15%, N60 12%, N22 11% |
| up | 329 | −0.17 | 0.18 | 6.7 | C18 26%, C16 19%, Se118 14% |
| up | 330 | 0.31 | 0.00 | 15 | C7 11%, C17 11%, C9 8% |
| up | 331 | 0.38 | 0.00 | 8.2 | Ge115 28%, S110 13%, C6 10% |
| down | 329 | −0.19 | 0.82 | 13.2 | C7 14%, C17 13%, C9 10% |
| down | 330 | −0.08 | 0.00 | 7.1 | C18 25%, C16 19%, Se118 13% |
| down | 331 | 0.40 | 0.00 | 8.3 | Ge115 28%, S110 13%, C6 9% |

The defect, or an ion beside it, has taken one or more electrons from the host, each of which leaves a hole. The orbital that holds the hole, or part of it, spans 13.2 atoms and lies near the valence band's edge, so the hole has gone to the band. From this start the defect doesn't localise that carrier, so this isn't counted as a charge state of its own. The carrier is taken as free, which leaves out any weaker binding.

##### Charge +2

VASP printed this energy after each step of the relaxation, in eV, and then these last iterations.

```
   1 F= -.10272491E+04 E0= -.10272378E+04  d E =-.226123E-01
   1 F= -.10272182E+04 E0= -.10272073E+04  d E =-.102722E+04
   1 F= -.10277187E+04 E0= -.10277081E+04  d E =-.211841E-01
   1 F= -.10270416E+04 E0= -.10270315E+04  d E =-.201324E-01
   1 F= -.10282140E+04 E0= -.10282030E+04  d E =-.221167E-01
   1 F= -.10278476E+04 E0= -.10278373E+04  d E =-.204799E-01
   1 F= -.10283687E+04 E0= -.10283576E+04  d E =-.222310E-01
   1 F= -.10279066E+04 E0= -.10278957E+04  d E =-.217973E-01
   1 F= -.10284490E+04 E0= -.10284381E+04  d E =-.217698E-01
   1 F= -.10281696E+04 E0= -.10281586E+04  d E =-.220868E-01
   1 F= -.10285414E+04 E0= -.10285306E+04  d E =-.215057E-01
   1 F= -.10282734E+04 E0= -.10282627E+04  d E =-.214471E-01
   1 F= -.10285738E+04 E0= -.10285633E+04  d E =-.210632E-01
   1 F= -.10284750E+04 E0= -.10284641E+04  d E =-.217680E-01
   1 F= -.10285983E+04 E0= -.10285875E+04  d E =-.216837E-01
   1 F= -.10285650E+04 E0= -.10285539E+04  d E =-.222468E-01
   1 F= -.10286229E+04 E0= -.10286120E+04  d E =-.217046E-01
   1 F= -.10285802E+04 E0= -.10285690E+04  d E =-.222741E-01
   1 F= -.10286398E+04 E0= -.10286287E+04  d E =-.221195E-01
   1 F= -.10286428E+04 E0= -.10286319E+04  d E =-.217849E-01
   1 F= -.10286109E+04 E0= -.10286001E+04  d E =-.216733E-01
   1 F= -.10286574E+04 E0= -.10286467E+04  d E =-.214100E-01
   1 F= -.10286130E+04 E0= -.10286022E+04  d E =-.215039E-01
   1 F= -.10286777E+04 E0= -.10286671E+04  d E =-.211924E-01
   1 F= -.10286608E+04 E0= -.10286503E+04  d E =-.210620E-01
   1 F= -.10286823E+04 E0= -.10286722E+04  d E =-.202656E-01
   1 F= -.10286298E+04 E0= -.10286191E+04  d E =-.213374E-01
   1 F= -.10286978E+04 E0= -.10286874E+04  d E =-.208936E-01
   1 F= -.10287012E+04 E0= -.10286907E+04  d E =-.209924E-01
   1 F= -.10286950E+04 E0= -.10286846E+04  d E =-.208753E-01
   1 F= -.10287059E+04 E0= -.10286952E+04  d E =-.213862E-01
   1 F= -.10286945E+04 E0= -.10286840E+04  d E =-.210756E-01
   1 F= -.10287105E+04 E0= -.10286999E+04  d E =-.211877E-01
   1 F= -.10286891E+04 E0= -.10286787E+04  d E =-.206622E-01
   1 F= -.10287238E+04 E0= -.10287133E+04  d E =-.210715E-01
   1 F= -.10287306E+04 E0= -.10287201E+04  d E =-.209748E-01
   1 F= -.10287275E+04 E0= -.10287172E+04  d E =-.205762E-01
   1 F= -.10287344E+04 E0= -.10287240E+04  d E =-.208213E-01
   1 F= -.10287114E+04 E0= -.10287008E+04  d E =-.211577E-01
   1 F= -.10287450E+04 E0= -.10287346E+04  d E =-.208315E-01
   1 F= -.10287475E+04 E0= -.10287372E+04  d E =-.206175E-01
   1 F= -.10287407E+04 E0= -.10287305E+04  d E =-.203995E-01
   1 F= -.10287517E+04 E0= -.10287413E+04  d E =-.207219E-01
   1 F= -.10287301E+04 E0= -.10287195E+04  d E =-.210462E-01
   1 F= -.10287547E+04 E0= -.10287443E+04  d E =-.207217E-01
   1 F= -.10287456E+04 E0= -.10287353E+04  d E =-.207777E-01
   1 F= -.10287573E+04 E0= -.10287470E+04  d E =-.205468E-01
   1 F= -.10287292E+04 E0= -.10287188E+04  d E =-.207762E-01
   1 F= -.10287603E+04 E0= -.10287499E+04  d E =-.207833E-01
   1 F= -.10287509E+04 E0= -.10287404E+04  d E =-.210323E-01
   1 F= -.10287618E+04 E0= -.10287525E+04  d E =-.184696E-01
   1 F= -.10287020E+04 E0= -.10286918E+04  d E =-.202797E-01
   1 F= -.10287698E+04 E0= -.10287594E+04  d E =-.207089E-01
   1 F= -.10287465E+04 E0= -.10287363E+04  d E =-.204721E-01
   1 F= -.10287721E+04 E0= -.10287617E+04  d E =-.207536E-01
   1 F= -.10287690E+04 E0= -.10287590E+04  d E =-.199196E-01
   1 F= -.10287723E+04 E0= -.10287620E+04  d E =-.206344E-01
   1 F= -.10287657E+04 E0= -.10287556E+04  d E =-.202387E-01
   1 F= -.10287727E+04 E0= -.10287624E+04  d E =-.205725E-01
   1 F= -.10287624E+04 E0= -.10287520E+04  d E =-.207869E-01

       N       E                     dE             d eps       ncg     rms          rms(c)
...
DAV:  12    -0.102875322398E+04   -0.31919E-02   -0.81372E-02   688   0.346E-01    0.442E-01
DAV:  13    -0.102876256475E+04   -0.93408E-02   -0.27702E-02   672   0.166E-01    0.464E-01
DAV:  14    -0.102876111184E+04    0.14529E-02   -0.23473E-03   632   0.865E-02    0.251E-01
DAV:  15    -0.102876176284E+04   -0.65100E-03   -0.15367E-03   392   0.294E-02    0.193E-02
DAV:  16    -0.102876237241E+04   -0.60957E-03   -0.22459E-04   400   0.359E-02    0.128E-02
DAV:  17    -0.102876238975E+04   -0.17343E-04   -0.10074E-04   368   0.126E-02
   1 F= -.10287624E+04 E0= -.10287520E+04  d E =-.207869E-01

  free  energy   TOTEN  =     -1028.76238975 eV
  energy  without entropy=    -1028.74160281  energy(sigma->0) =    -1028.75199628
```

It started from PET-MAD's structure, slightly shaken. In 60 steps F fell by 1.51 eV, E0 ended at −1028.7520 eV, and the largest force ended at 0.391 eV/Å. Its electrons are even in number, and this run had no unpaired spins.

Its atoms are C 1 to 20, N 21 to 60, F 61 to 100, Si 101 to 107, S 108 to 111, Ge 112 to 117 and Se 118 to 121. These are the relaxed atoms nearest to the defect, and any others that moved far.

| Atom | From the defect (Å) | Offset x, y, z (Å) | Moved (Å) |
|---|---|---|---|
| Si107 (the defect's) | 0.00 | 0.00 0.00 0.00 |  |
| F94 | 1.63 | 0.66 0.28 1.47 | 1.62 |
| F89 | 1.64 | −1.52 0.40 0.46 | 1.08 |
| F73 | 2.60 | 0.51 2.53 −0.36 | 0.23 |
| F79 | 2.87 | 2.65 0.70 −0.84 | 0.37 |
| F95 | 3.12 | −2.14 0.93 −2.08 | 0.41 |
| F83 | 3.13 | −2.51 −1.47 −1.16 | 0.60 |
| N56 | 3.24 | 0.41 −2.83 1.53 | 0.33 |
| F70 | 3.43 | −1.06 2.54 2.05 | 0.59 |
| N50 | 3.56 | 1.39 −2.92 −1.48 | 0.78 |
| Si106 | 3.67 | −3.18 −0.22 −1.82 | 0.43 |
| N58 | 3.79 | −0.44 −3.51 1.36 | 0.29 |
| Si104 | 3.80 | 1.69 3.40 0.22 | 0.22 |
| Ge115 | 3.81 | −1.43 1.32 3.27 | 0.85 |
| S110 | 4.00 | −2.81 −0.56 2.79 | 0.53 |
| N24 | 4.01 | 0.25 2.32 −3.27 | 0.31 |
| N52 | 4.12 | 0.63 −3.55 −2.00 | 0.44 |
| F98 | 4.28 | 1.47 −1.10 3.86 | 0.38 |
| F99 | 4.46 | −4.35 0.32 −0.94 | 0.36 |
| F69 | 4.92 | 4.73 1.14 0.77 | 0.34 |
| F77 | 4.95 | −4.27 2.02 1.48 | 0.62 |
| N42 | 5.08 | −3.76 −0.72 −3.35 | 0.39 |
| F66 | 5.35 | 3.31 −4.02 1.22 | 0.79 |
| N32 | 5.38 | −1.21 4.93 −1.79 | 0.40 |

VASP's levels round the last filled one were these, in eV.

```
 k-point     1 :       0.2300   -0.2720    0.5000
  band No.  band energies     occupation
    324      -2.0288      2.00000
    325      -1.6683      2.00000
    326      -1.4745      2.00000
    327      -1.2533      2.00000
    328      -1.0390      2.00000
    329      -0.3779      1.31484
    330      -0.3664      0.68516
    331       0.5839      0.00000
    332       1.0309      0.00000
    333       1.3130      0.00000
    334       2.1566      0.00000
    335       2.2608      0.00000
```

The mean potential at the atoms differs from the perfect cell's so that −0.030 eV is added to each, and the perfect cell's highest filled level, 0.060 eV, is taken away. The shares are from VASP's projections on the atoms.

| Band | Level (eV) | Filling | Atoms spanned | Largest shares |
|---|---|---|---|---|
| 329 | −0.47 | 0.66 | 10.2 | Ge115 25%, Se121 12%, S110 6% |
| 330 | −0.46 | 0.34 | 20.1 | Ge115 10%, C7 9%, C17 9% |
| 331 | 0.49 | 0.00 | 13.6 | C1 11%, C11 11%, S111 11% |

The defect, or an ion beside it, has taken one or more electrons from the host, each of which leaves a hole. The orbital that holds the hole, or part of it, spans 10.2 atoms and lies near the valence band's edge, so the hole has gone to the band. From this start the defect doesn't localise that carrier, so this isn't counted as a charge state of its own. The carrier is taken as free, which leaves out any weaker binding.

#### The Si-on-Ge antisite, on site Ge2

##### Charge 0

VASP printed this energy after each step of the relaxation, in eV, and then these last iterations.

```
   1 F= -.10189664E+04 E0= -.10189664E+04  d E =-.148409E-11
   1 F= -.10178430E+04 E0= -.10178430E+04  d E =-.101784E+04
   2 F= -.10190498E+04 E0= -.10190498E+04  d E =-.101905E+04
   3 F= -.10180034E+04 E0= -.10180034E+04  d E =-.101800E+04
   4 F= -.10193007E+04 E0= -.10193007E+04  d E =-.101930E+04
   5 F= -.10179023E+04 E0= -.10179023E+04  d E =-.101790E+04
   6 F= -.10193001E+04 E0= -.10193001E+04  d E =-.101930E+04
   7 F= -.10192238E+04 E0= -.10192238E+04  d E =-.101922E+04
   8 F= -.10194104E+04 E0= -.10194104E+04  d E =-.101941E+04
   9 F= -.10193684E+04 E0= -.10193684E+04  d E =-.101937E+04
  10 F= -.10194791E+04 E0= -.10194791E+04  d E =-.101948E+04
  11 F= -.10194333E+04 E0= -.10194333E+04  d E =-.101943E+04
  12 F= -.10195113E+04 E0= -.10195113E+04  d E =-.101951E+04
  13 F= -.10194569E+04 E0= -.10194569E+04  d E =-.101946E+04
  14 F= -.10195271E+04 E0= -.10195271E+04  d E =-.101953E+04
  15 F= -.10195160E+04 E0= -.10195160E+04  d E =-.101952E+04
  16 F= -.10194223E+04 E0= -.10194223E+04  d E =-.101942E+04
  17 F= -.10195187E+04 E0= -.10195187E+04  d E =-.101952E+04
  18 F= -.10195023E+04 E0= -.10195023E+04  d E =-.101950E+04
  19 F= -.10195050E+04 E0= -.10195050E+04  d E =-.101951E+04
  20 F= -.10194774E+04 E0= -.10194774E+04  d E =-.101948E+04
  21 F= -.10195263E+04 E0= -.10195263E+04  d E =-.101953E+04
   1 F= -.10195263E+04 E0= -.10195263E+04  d E =-.279830E-11

       N       E                     dE             d eps       ncg     rms          rms(c)
DAV:   1    -0.101952634306E+04   -0.10195E+04   -0.18021E-04   376   0.633E-02    0.163E-02
DAV:   2    -0.101952635256E+04   -0.94976E-05   -0.10046E-04   376   0.233E-02    0.142E-02
DAV:   3    -0.101952634472E+04    0.78464E-05   -0.17485E-05   376   0.124E-02    0.913E-03
DAV:   4    -0.101952634107E+04    0.36444E-05   -0.64943E-06   376   0.970E-03
   1 F= -.10195263E+04 E0= -.10195263E+04  d E =-.279830E-11

  free  energy   TOTEN  =     -1019.52634107 eV
  energy  without entropy=    -1019.52634107  energy(sigma->0) =    -1019.52634107
```

At this charge every ion could keep its nominal one. It started from PET-MAD's structure, slightly shaken. In 23 steps F fell by 0.56 eV, E0 ended at −1019.5263 eV, and the largest force ended at 0.337 eV/Å. Its electrons are even in number, and this run had no unpaired spins.

Its atoms are C 1 to 20, N 21 to 60, F 61 to 100, Si 101 to 107, S 108 to 111, Ge 112 to 116 and Se 117 to 120. These are the relaxed atoms nearest to the defect, and any others that moved far.

| Atom | From the defect (Å) | Offset x, y, z (Å) | Moved (Å) |
|---|---|---|---|
| Si107 (the defect's) | 0.00 | 0.00 0.00 0.00 | 0.02 |
| F96 | 1.57 | 1.00 −1.09 0.54 | 0.17 |
| F87 | 1.58 | −0.68 0.64 1.28 | 0.20 |
| F91 | 1.58 | −1.10 −0.74 −0.86 | 0.17 |
| C12 | 1.83 | 0.90 1.19 −1.06 | 0.06 |
| C11 | 2.86 | 0.35 1.84 −2.17 | 0.04 |
| C4 | 2.87 | 2.31 1.35 −1.02 | 0.03 |
| N40 | 3.26 | 3.12 0.94 0.01 | 0.02 |
| C19 | 3.28 | −1.02 1.99 −2.39 | 0.03 |
| F88 | 3.29 | 0.77 −1.61 −2.77 | 0.06 |
| C10 | 3.33 | 2.97 0.89 1.22 | 0.02 |
| N48 | 3.38 | −2.02 −2.05 1.77 | 0.04 |
| N60 | 3.46 | −3.33 0.94 0.00 | 0.02 |
| N54 | 3.74 | 0.87 3.15 1.81 | 0.06 |

These pairs are much closer than any of their kind in the perfect crystal: C–Si at 1.83 Å.

VASP's levels round the last filled one were these, in eV.

```
 k-point     1 :       0.2300   -0.2720    0.5000
  band No.  band energies     occupation
    323      -2.1479      2.00000
    324      -1.5527      2.00000
    325      -1.4367      2.00000
    326      -1.3797      2.00000
    327      -1.2371      2.00000
    328       0.1713      2.00000
    329       0.7653      0.00000
    330       0.8062      0.00000
    331       1.4116      0.00000
    332       2.0588      0.00000
    333       2.1452      0.00000
    334       2.5895      0.00000
```

The mean potential at the atoms differs from the perfect cell's so that −0.009 eV is added to each, and the perfect cell's highest filled level, 0.060 eV, is taken away. The shares are from VASP's projections on the atoms.

| Band | Level (eV) | Filling | Atoms spanned | Largest shares |
|---|---|---|---|---|
| 328 | 0.10 | 1.00 | 14.5 | C7 12%, C17 11%, C9 9% |
| 329 | 0.70 | 0.00 | 5.4 | C18 29%, C16 22%, S110 18% |

E_defect − E_perfect = −1019.5263 − (−1021.2124) = 1.686 eV.

With the second sampling of k the same atoms gave this.

```
   1 F= -.10201290E+04 E0= -.10201290E+04  d E =-.291203E-17
```

There the difference is −1020.1290 − (−1021.8253) = 1.696 eV. The error bar is √(0.010² + 0.007²), which is rounded to 0.01 eV.

Against the pure elements, with E_F = 0, E_f = 1.686 − (−8.703) + (−13.785) = −3.40 ± 0.01 eV. It becomes −3.40 − (−5.81) + (−1.50) = 0.91 eV when F-rich and −3.40 − (−5.00) + (−0.97) = 0.64 eV when F-poor.

#### The Si-on-C antisite, on site C8

##### Charge 0

VASP printed this energy after each step of the relaxation, in eV, and then these last iterations.

```
   1 F= -.10223083E+04 E0= -.10223045E+04  d E =-.758066E-02
   1 F= -.10193494E+04 E0= -.10193477E+04  d E =-.101935E+04
   2 F= -.10223015E+04 E0= -.10222986E+04  d E =-.102230E+04
   3 F= -.10219611E+04 E0= -.10219611E+04  d E =-.102196E+04
   4 F= -.10227535E+04 E0= -.10227535E+04  d E =-.102275E+04
   1 F= -.10222453E+04 E0= -.10222414E+04  d E =-.772279E-02
   1 F= -.10228413E+04 E0= -.10228410E+04  d E =-.512848E-03
   1 F= -.10224082E+04 E0= -.10224082E+04  d E =-.568790E-08
   1 F= -.10228679E+04 E0= -.10228656E+04  d E =-.463527E-02
   1 F= -.10224861E+04 E0= -.10224829E+04  d E =-.633883E-02
   1 F= -.10229818E+04 E0= -.10229815E+04  d E =-.494179E-03
   1 F= -.10225534E+04 E0= -.10225504E+04  d E =-.600463E-02
   1 F= -.10230010E+04 E0= -.10229981E+04  d E =-.568494E-02
   1 F= -.10227931E+04 E0= -.10227928E+04  d E =-.568292E-03
   1 F= -.10230370E+04 E0= -.10230339E+04  d E =-.626988E-02
   1 F= -.10230270E+04 E0= -.10230249E+04  d E =-.422131E-02
   1 F= -.10229745E+04 E0= -.10229716E+04  d E =-.586880E-02
   1 F= -.10230615E+04 E0= -.10230611E+04  d E =-.798530E-03
   1 F= -.10230546E+04 E0= -.10230528E+04  d E =-.365624E-02
   1 F= -.10230656E+04 E0= -.10230633E+04  d E =-.457032E-02
   1 F= -.10230539E+04 E0= -.10230519E+04  d E =-.396734E-02
   1 F= -.10230424E+04 E0= -.10230369E+04  d E =-.109837E-01
   1 F= -.10229426E+04 E0= -.10229424E+04  d E =-.257400E-03
   1 F= -.10230807E+04 E0= -.10230775E+04  d E =-.626343E-02
   1 F= -.10230446E+04 E0= -.10230429E+04  d E =-.354499E-02
   1 F= -.10230929E+04 E0= -.10230929E+04  d E =-.697991E-04
   1 F= -.10230820E+04 E0= -.10230811E+04  d E =-.195469E-02
   1 F= -.10230948E+04 E0= -.10230939E+04  d E =-.175501E-02
   1 F= -.10230877E+04 E0= -.10230855E+04  d E =-.423423E-02
   1 F= -.10230992E+04 E0= -.10230981E+04  d E =-.218731E-02
   1 F= -.10230926E+04 E0= -.10230883E+04  d E =-.862262E-02
   1 F= -.10231056E+04 E0= -.10231052E+04  d E =-.672902E-03
   1 F= -.10230887E+04 E0= -.10230876E+04  d E =-.227525E-02
   1 F= -.10231089E+04 E0= -.10231060E+04  d E =-.577594E-02
   1 F= -.10230939E+04 E0= -.10230914E+04  d E =-.499743E-02
   1 F= -.10231132E+04 E0= -.10231116E+04  d E =-.330270E-02
   1 F= -.10231030E+04 E0= -.10231030E+04  d E =-.544082E-04
   1 F= -.10231163E+04 E0= -.10231161E+04  d E =-.533366E-03
   1 F= -.10231135E+04 E0= -.10231135E+04  d E =-.894151E-10
   1 F= -.10231243E+04 E0= -.10231243E+04  d E =-.239307E-07
   1 F= -.10231108E+04 E0= -.10231099E+04  d E =-.178129E-02
   1 F= -.10231287E+04 E0= -.10231287E+04  d E =-.704233E-10

       N       E                     dE             d eps       ncg     rms          rms(c)
...
DAV:  16    -0.102313312469E+04    0.90088E-03   -0.13602E-04   384   0.414E-02    0.278E-01
DAV:  17    -0.102313224885E+04    0.87583E-03   -0.60123E-05   376   0.379E-02    0.273E-01
DAV:  18    -0.102313129923E+04    0.94962E-03   -0.95063E-05   376   0.411E-02    0.265E-01
DAV:  19    -0.102313010089E+04    0.11983E-02   -0.94618E-05   376   0.530E-02    0.257E-01
DAV:  20    -0.102312884988E+04    0.12510E-02   -0.26697E-04   416   0.584E-02    0.246E-01
DAV:  21    -0.102312867333E+04    0.17655E-03   -0.13536E-04   376   0.249E-02
   1 F= -.10231287E+04 E0= -.10231287E+04  d E =-.704233E-10

  free  energy   TOTEN  =     -1023.12867333 eV
  energy  without entropy=    -1023.12867333  energy(sigma->0) =    -1023.12867333
```

At this charge every ion could keep its nominal one. It started from PET-MAD's structure, slightly shaken. In 42 steps F fell by 0.82 eV, E0 ended at −1023.1287 eV, and the largest force ended at 0.115 eV/Å. Its electrons are even in number, and this run had no unpaired spins.

Its atoms are C 1 to 19, N 20 to 59, F 60 to 99, Si 100 to 106, S 107 to 110, Ge 111 to 116 and Se 117 to 120. These are the relaxed atoms nearest to the defect, and any others that moved far.

| Atom | From the defect (Å) | Offset x, y, z (Å) | Moved (Å) |
|---|---|---|---|
| Si103 (the defect's) | 0.00 | 0.00 0.00 0.00 | 0.88 |
| F77 | 1.59 | −0.70 −1.05 0.97 | 0.68 |
| F73 | 1.70 | −1.42 0.47 −0.82 | 0.65 |
| C15 | 1.83 | 0.47 1.48 0.97 | 0.38 |
| S109 | 2.01 | 1.49 −0.60 −1.21 | 0.46 |
| C16 | 2.74 | 1.57 2.18 0.59 | 0.31 |
| Se118 | 3.14 | −0.79 1.97 2.32 | 0.32 |
| Ge114 | 3.23 | 2.77 1.44 −0.83 | 0.39 |
| N35 | 3.31 | −1.51 −2.48 −1.60 | 0.31 |
| F89 | 3.58 | −2.00 2.90 −0.60 | 0.52 |
| F76 | 3.63 | 0.43 3.07 −1.89 | 0.19 |
| Ge111 | 3.64 | −3.18 1.62 −0.71 | 0.22 |
| F84 | 3.87 | 0.77 −3.33 1.81 | 0.08 |
| N34 | 4.06 | −3.01 −0.61 2.65 | 0.38 |
| F93 | 4.16 | 4.12 0.41 −0.34 | 0.44 |
| S107 | 4.22 | −4.15 −0.54 −0.56 | 0.64 |
| N28 | 4.37 | −2.97 −1.72 2.69 | 0.36 |
| N37 | 4.40 | −2.23 −3.17 −2.09 | 0.39 |
| F69 | 4.86 | 3.83 2.91 −0.68 | 0.37 |
| N26 | 5.84 | −3.23 2.15 4.36 | 0.37 |
| F97 | 6.45 | −6.37 −0.72 0.66 | 0.33 |

These pairs are much closer than any of their kind in the perfect crystal: C–Si at 1.83 Å and Si–S at 2.01 Å.

VASP's levels round the last filled one were these, in eV.

```
 k-point     1 :       0.2300   -0.2720    0.5000
  band No.  band energies     occupation
    323      -1.6530      2.00000
    324      -1.5319      2.00000
    325      -1.4471      2.00000
    326      -1.3303      2.00000
    327      -0.8836      2.00000
    328       0.0429      2.00000
    329       0.2199      0.00000
    330       1.2797      0.00000
    331       1.5481      0.00000
    332       2.0559      0.00000
    333       2.4376      0.00000
    334       2.5409      0.00000
```

The mean potential at the atoms differs from the perfect cell's so that −0.058 eV is added to each, and the perfect cell's highest filled level, 0.060 eV, is taken away. The shares are from VASP's projections on the atoms.

| Band | Level (eV) | Filling | Atoms spanned | Largest shares |
|---|---|---|---|---|
| 328 | −0.07 | 1.00 | 14.7 | C17 12%, C7 11%, C18 9% |
| 329 | 0.10 | 0.00 | 5.7 | C8 30%, C6 21%, Se119 13% |

E_defect − E_perfect = −1023.1287 − (−1021.2124) = −1.916 eV.

With the second sampling of k the same atoms gave this.

```
   1 F= -.10237114E+04 E0= -.10237114E+04  d E =-.233098E-15
```

There the difference is −1023.7114 − (−1021.8253) = −1.886 eV. The error bar is √(0.030² + 0.012²), which is rounded to 0.03 eV.

Against the pure elements, with E_F = 0, E_f = −1.916 − (−8.703) + (−9.865) = −3.08 ± 0.03 eV. It becomes −3.08 − (−5.81) + (0.18) = 2.91 eV when F-rich and −3.08 − (−5.00) + (0.18) = 2.10 eV when F-poor.

##### Its transition levels

Only charge 0 counts as a state of its own, so no level is found.

#### The Si-on-Se antisite, on site Se2

##### Charge 0

VASP printed this energy after each step of the relaxation, in eV, and then these last iterations.

```
   1 F= -.10114566E+04 E0= -.10114566E+04  d E =-.467085E-04
   1 F= -.10111965E+04 E0= -.10111965E+04  d E =-.101120E+04
   2 F= -.10128316E+04 E0= -.10128298E+04  d E =-.101283E+04
   3 F= -.10132215E+04 E0= -.10132215E+04  d E =-.101322E+04
   4 F= -.10122292E+04 E0= -.10122292E+04  d E =-.101223E+04
   5 F= -.10137235E+04 E0= -.10137234E+04  d E =-.101372E+04
   6 F= -.10130158E+04 E0= -.10130158E+04  d E =-.101302E+04
   7 F= -.10139714E+04 E0= -.10139714E+04  d E =-.101397E+04
   1 F= -.10131805E+04 E0= -.10131805E+04  d E =-.538878E-15
   1 F= -.10140941E+04 E0= -.10140941E+04  d E =-.160220E-11
   1 F= -.10135781E+04 E0= -.10135779E+04  d E =-.336911E-03
   1 F= -.10141676E+04 E0= -.10141676E+04  d E =-.706548E-09
   1 F= -.10136866E+04 E0= -.10136866E+04  d E =-.140288E-08
   1 F= -.10142397E+04 E0= -.10142397E+04  d E =-.928708E-05
   1 F= -.10139421E+04 E0= -.10139421E+04  d E =-.122746E-13
   1 F= -.10142532E+04 E0= -.10142532E+04  d E =-.596437E-07
   1 F= -.10139958E+04 E0= -.10139958E+04  d E =-.626669E-14
   1 F= -.10142976E+04 E0= -.10142976E+04  d E =-.824537E-09
   1 F= -.10141737E+04 E0= -.10141737E+04  d E =-.262001E-08
   1 F= -.10143125E+04 E0= -.10143125E+04  d E =-.345331E-13
   1 F= -.10142715E+04 E0= -.10142715E+04  d E =-.244103E-07
   1 F= -.10143364E+04 E0= -.10143364E+04  d E =-.996016E-12
   1 F= -.10142798E+04 E0= -.10142798E+04  d E =-.208229E-06
   1 F= -.10143477E+04 E0= -.10143477E+04  d E =-.403567E-11
   1 F= -.10143350E+04 E0= -.10143350E+04  d E =-.235478E-11
   1 F= -.10143510E+04 E0= -.10143510E+04  d E =-.271855E-10
   1 F= -.10143129E+04 E0= -.10143129E+04  d E =-.279481E-11
   1 F= -.10143578E+04 E0= -.10143578E+04  d E =-.413330E-09
   1 F= -.10143633E+04 E0= -.10143633E+04  d E =-.693895E-12
   1 F= -.10143602E+04 E0= -.10143602E+04  d E =-.110644E-10
   1 F= -.10143731E+04 E0= -.10143731E+04  d E =-.794924E-11
   1 F= -.10143392E+04 E0= -.10143392E+04  d E =-.157780E-09
   1 F= -.10143832E+04 E0= -.10143832E+04  d E =-.494317E-11
   1 F= -.10143808E+04 E0= -.10143808E+04  d E =-.203106E-12
   1 F= -.10143849E+04 E0= -.10143849E+04  d E =-.106548E-09
   1 F= -.10143758E+04 E0= -.10143758E+04  d E =-.561651E-11
   1 F= -.10143861E+04 E0= -.10143861E+04  d E =-.889187E-12
   1 F= -.10143684E+04 E0= -.10143684E+04  d E =-.241644E-08
   1 F= -.10143846E+04 E0= -.10143846E+04  d E =-.560338E-11
   1 F= -.10143353E+04 E0= -.10143353E+04  d E =-.130607E-08
   1 F= -.10143863E+04 E0= -.10143863E+04  d E =-.313047E-13

       N       E                     dE             d eps       ncg     rms          rms(c)
...
DAV:   4    -0.101439999134E+04    0.37078E-01   -0.15717E+00   720   0.248E+00    0.144E+00
DAV:   5    -0.101438925565E+04    0.10736E-01   -0.14717E-01   792   0.884E-01    0.722E-01
DAV:   6    -0.101438821970E+04    0.10360E-02   -0.26229E-02   704   0.380E-01    0.440E-01
DAV:   7    -0.101438646285E+04    0.17568E-02   -0.67236E-03   872   0.253E-01    0.148E-01
DAV:   8    -0.101438637439E+04    0.88451E-04   -0.45142E-03   824   0.190E-01    0.880E-02
DAV:   9    -0.101438626922E+04    0.10517E-03   -0.95930E-04   584   0.872E-02
   1 F= -.10143863E+04 E0= -.10143863E+04  d E =-.313047E-13

  free  energy   TOTEN  =     -1014.38626922 eV
  energy  without entropy=    -1014.38626922  energy(sigma->0) =    -1014.38626922
```

At this charge every ion could keep its nominal one. It started from PET-MAD's structure, slightly shaken. In 41 steps F fell by 2.93 eV, E0 ended at −1014.3863 eV, and the largest force ended at 0.399 eV/Å. Its electrons are even in number, and this run had no unpaired spins.

Its atoms are C 1 to 20, N 21 to 60, F 61 to 100, Si 101 to 107, S 108 to 111, Ge 112 to 117 and Se 118 to 120. These are the relaxed atoms nearest to the defect, and any others that moved far.

| Atom | From the defect (Å) | Offset x, y, z (Å) | Moved (Å) |
|---|---|---|---|
| Si107 (the defect's) | 0.00 | 0.00 0.00 0.00 | 0.48 |
| F70 | 1.84 | −0.98 0.67 −1.41 | 1.48 |
| C5 | 1.95 | 1.63 −0.32 −1.03 | 0.22 |
| Ge117 | 2.46 | 0.88 2.26 0.43 | 0.25 |
| C8 | 2.85 | 1.73 −1.65 −1.56 | 0.17 |
| F98 | 2.86 | 0.87 −2.53 −1.01 | 0.22 |
| C6 | 3.03 | 2.67 0.52 −1.33 | 0.15 |
| F94 | 3.04 | −1.23 −1.65 −2.24 | 0.48 |
| Ge115 | 3.38 | −2.49 −0.45 −2.25 | 0.49 |
| N55 | 3.40 | −2.24 −2.55 0.29 | 0.38 |
| N21 | 3.42 | 2.72 0.09 2.08 | 0.68 |
| N47 | 3.48 | −2.22 −0.13 2.67 | 0.61 |
| F92 | 3.69 | 1.19 2.81 2.09 | 0.23 |
| F85 | 3.71 | 0.03 3.71 −0.15 | 0.38 |
| Se118 | 3.93 | −3.33 2.07 −0.33 | 0.34 |
| F89 | 4.42 | −2.35 0.42 −3.73 | 0.90 |
| N27 | 4.47 | 3.79 0.04 2.38 | 0.51 |
| F86 | 5.92 | 0.40 3.66 −4.64 | 0.38 |
| F73 | 5.95 | −0.47 1.53 −5.73 | 0.49 |
| N38 | 5.96 | −3.11 3.66 −3.52 | 0.30 |
| F77 | 6.25 | −5.16 0.97 −3.39 | 0.32 |
| F83 | 6.97 | −2.71 −2.37 −5.96 | 0.33 |
| F66 | 7.06 | 2.07 −5.31 −4.16 | 0.34 |
| F99 | 7.35 | −4.67 −0.82 −5.62 | 0.42 |

These pairs are much closer than any of their kind in the perfect crystal: C–Si at 1.95 Å and Ge–Si at 2.46 Å.

VASP's levels round the last filled one were these, in eV.

```
 k-point     1 :       0.2300   -0.2720    0.5000
  band No.  band energies     occupation
    322      -1.7429      2.00000
    323      -1.6672      2.00000
    324      -1.3576      2.00000
    325      -1.2815      2.00000
    326      -0.5597      2.00000
    327       0.0493      2.00000
    328       0.2584      0.00000
    329       1.1267      0.00000
    330       1.2906      0.00000
    331       1.7460      0.00000
    332       2.1556      0.00000
    333       2.5319      0.00000
```

The mean potential at the atoms differs from the perfect cell's so that −0.003 eV is added to each, and the perfect cell's highest filled level, 0.060 eV, is taken away. The shares are from VASP's projections on the atoms.

| Band | Level (eV) | Filling | Atoms spanned | Largest shares |
|---|---|---|---|---|
| 327 | −0.01 | 1.00 | 14.8 | C7 12%, C17 11%, C9 9% |
| 328 | 0.19 | 0.00 | 5.5 | C18 31%, C16 21%, S110 15% |

E_defect − E_perfect = −1014.3863 − (−1021.2124) = 6.826 eV.

With the second sampling of k the same atoms gave this.

```
   1 F= -.10149810E+04 E0= -.10149810E+04  d E =-.734637E-12
```

There the difference is −1014.9810 − (−1021.8253) = 6.844 eV. The error bar is √(0.018² + 0.006²), which is rounded to 0.02 eV.

Against the pure elements, with E_F = 0, E_f = 6.826 − (−8.703) + (−14.159) = 1.37 ± 0.02 eV. It becomes 1.37 − (−5.81) + (0.18) = 7.35 eV when F-rich and 1.37 − (−5.00) + (0.18) = 6.55 eV when F-poor.

##### Its transition levels

Only charge 0 counts as a state of its own, so no level is found.

#### The Si-on-S antisite, on site S2

##### Charge 0

VASP printed this energy after each step of the relaxation, in eV, and then these last iterations.

```
   1 F= -.10196097E+04 E0= -.10196097E+04  d E =-.382179E-25
   1 F= -.10182437E+04 E0= -.10182437E+04  d E =-.101824E+04
   2 F= -.10197933E+04 E0= -.10197933E+04  d E =-.101979E+04
   3 F= -.10188576E+04 E0= -.10188576E+04  d E =-.101886E+04
   4 F= -.10199068E+04 E0= -.10199068E+04  d E =-.101991E+04
   5 F= -.10194281E+04 E0= -.10194281E+04  d E =-.101943E+04
   6 F= -.10199667E+04 E0= -.10199667E+04  d E =-.101997E+04
   7 F= -.10197003E+04 E0= -.10197003E+04  d E =-.101970E+04
   8 F= -.10200209E+04 E0= -.10200209E+04  d E =-.102002E+04
   9 F= -.10198085E+04 E0= -.10198085E+04  d E =-.101981E+04
  10 F= -.10200534E+04 E0= -.10200534E+04  d E =-.102005E+04
  11 F= -.10199800E+04 E0= -.10199800E+04  d E =-.101998E+04
  12 F= -.10200607E+04 E0= -.10200607E+04  d E =-.102006E+04
  13 F= -.10200115E+04 E0= -.10200115E+04  d E =-.102001E+04
  14 F= -.10200723E+04 E0= -.10200723E+04  d E =-.102007E+04
  15 F= -.10200154E+04 E0= -.10200154E+04  d E =-.102002E+04
  16 F= -.10200727E+04 E0= -.10200727E+04  d E =-.102007E+04
  17 F= -.10200408E+04 E0= -.10200408E+04  d E =-.102004E+04
  18 F= -.10200822E+04 E0= -.10200822E+04  d E =-.102008E+04
  19 F= -.10200519E+04 E0= -.10200519E+04  d E =-.102005E+04
  20 F= -.10200822E+04 E0= -.10200822E+04  d E =-.102008E+04
  21 F= -.10200801E+04 E0= -.10200801E+04  d E =-.102008E+04
  22 F= -.10200666E+04 E0= -.10200666E+04  d E =-.102007E+04
  23 F= -.10200441E+04 E0= -.10200441E+04  d E =-.102004E+04
  24 F= -.10200820E+04 E0= -.10200820E+04  d E =-.102008E+04
  25 F= -.10200522E+04 E0= -.10200522E+04  d E =-.102005E+04
   1 F= -.10200817E+04 E0= -.10200817E+04  d E =-.416880E-33

       N       E                     dE             d eps       ncg     rms          rms(c)
...
DAV:   3    -0.102010693241E+04    0.49596E+00   -0.16089E+00   704   0.315E+00    0.204E+00
DAV:   4    -0.102009133409E+04    0.15598E-01   -0.50179E-01   728   0.154E+00    0.102E+00
DAV:   5    -0.102008412616E+04    0.72079E-02   -0.63901E-02   720   0.620E-01    0.421E-01
DAV:   6    -0.102008273281E+04    0.13934E-02   -0.74501E-03   728   0.207E-01    0.258E-01
DAV:   7    -0.102008176244E+04    0.97036E-03   -0.29270E-03   720   0.193E-01    0.101E-01
DAV:   8    -0.102008174548E+04    0.16966E-04   -0.20427E-03   672   0.145E-01
   1 F= -.10200817E+04 E0= -.10200817E+04  d E =-.416880E-33

  free  energy   TOTEN  =     -1020.08174548 eV
  energy  without entropy=    -1020.08174548  energy(sigma->0) =    -1020.08174548
```

At this charge every ion could keep its nominal one. It started from PET-MAD's structure, slightly shaken. In 27 steps F fell by 0.47 eV, E0 ended at −1020.0818 eV, and the largest force ended at 0.285 eV/Å. Its electrons are even in number, and this run had no unpaired spins.

Its atoms are C 1 to 20, N 21 to 60, F 61 to 100, Si 101 to 107, S 108 to 110, Ge 111 to 116 and Se 117 to 120. These are the relaxed atoms nearest to the defect, and any others that moved far.

| Atom | From the defect (Å) | Offset x, y, z (Å) | Moved (Å) |
|---|---|---|---|
| Si107 (the defect's) | 0.00 | 0.00 0.00 0.00 | 0.25 |
| C7 | 1.87 | 1.31 −0.66 1.16 | 0.11 |
| C11 | 1.94 | −1.26 −0.82 1.22 | 0.09 |
| C4 | 2.80 | 0.73 −1.31 2.37 | 0.07 |
| C12 | 2.84 | −0.64 −1.46 2.35 | 0.02 |
| C19 | 2.91 | −2.59 −0.72 1.11 | 0.10 |
| C3 | 2.93 | 2.65 −0.65 1.06 | 0.07 |
| N51 | 3.28 | 0.34 −2.76 −1.73 | 0.14 |
| F84 | 3.35 | 1.99 2.67 0.40 | 0.07 |
| N59 | 3.41 | −0.33 2.30 2.50 | 0.06 |
| N21 | 3.54 | 2.89 −0.05 −2.05 | 0.27 |
| N47 | 3.70 | −2.83 0.39 −2.36 | 0.15 |
| F92 | 3.74 | 0.79 2.89 −2.24 | 0.12 |
| N25 | 3.87 | 1.21 −2.76 −2.42 | 0.06 |

These pairs are much closer than any of their kind in the perfect crystal: C–Si at 1.87 Å and C–Si at 1.94 Å.

VASP's levels round the last filled one were these, in eV.

```
 k-point     1 :       0.2300   -0.2720    0.5000
  band No.  band energies     occupation
    322      -1.6267      2.00000
    323      -1.5458      2.00000
    324      -1.3910      2.00000
    325      -1.3351      2.00000
    326      -0.5560      2.00000
    327      -0.0415      2.00000
    328       0.7124      0.00000
    329       0.7907      0.00000
    330       0.8019      0.00000
    331       1.8895      0.00000
    332       2.1578      0.00000
    333       2.2303      0.00000
```

The mean potential at the atoms differs from the perfect cell's so that +0.008 eV is added to each, and the perfect cell's highest filled level, 0.060 eV, is taken away. The shares are from VASP's projections on the atoms.

| Band | Level (eV) | Filling | Atoms spanned | Largest shares |
|---|---|---|---|---|
| 327 | −0.09 | 1.00 | 9.7 | C12 21%, C7 13%, C9 11% |
| 328 | 0.66 | 0.00 | 12.7 | C11 14%, C4 13%, C13 12% |

E_defect − E_perfect = −1020.0818 − (−1021.2124) = 1.131 eV.

With the second sampling of k the same atoms gave this.

```
   1 F= -.10202897E+04 E0= -.10202897E+04  d E =-.412949E-24
```

There the difference is −1020.2897 − (−1021.8253) = 1.536 eV. The error bar is √(0.405² + 0.006²), which is rounded to 0.41 eV.

Against the pure elements, with E_F = 0, E_f = 1.131 − (−8.703) + (−7.878) = 1.96 ± 0.41 eV. It becomes 1.96 − (−5.81) + (0.18) = 7.94 eV when F-rich and 1.96 − (−5.00) + (0.18) = 7.14 eV when F-poor.

##### Its transition levels

Only charge 0 counts as a state of its own, so no level is found.

#### The Ge vacancy, on site Ge2

##### Charge −4

VASP printed this energy after each step of the relaxation, in eV, and then these last iterations.

```
   1 F= -.99240296E+03 E0= -.99238661E+03  d E =-.327000E-01
   1 F= -.99280248E+03 E0= -.99278803E+03  d E =-.992802E+03
   2 F= -.99033436E+03 E0= -.99031805E+03  d E =-.990334E+03
   3 F= -.98606751E+03 E0= -.98605234E+03  d E =-.986068E+03
   4 F= -.99194784E+03 E0= -.99193144E+03  d E =-.991948E+03
   5 F= -.99384650E+03 E0= -.99383094E+03  d E =-.993847E+03
   6 F= -.99533900E+03 E0= -.99532459E+03  d E =-.995339E+03
   7 F= -.99727679E+03 E0= -.99726503E+03  d E =-.997277E+03
   8 F= -.99806782E+03 E0= -.99805598E+03  d E =-.998068E+03
   9 F= -.99829637E+03 E0= -.99828510E+03  d E =-.998296E+03
  10 F= -.99937497E+03 E0= -.99936309E+03  d E =-.999375E+03
  11 F= -.99794170E+03 E0= -.99793090E+03  d E =-.997942E+03
  12 F= -.99976504E+03 E0= -.99975353E+03  d E =-.999765E+03
  13 F= -.10000633E+04 E0= -.10000518E+04  d E =-.100006E+04
  14 F= -.99906846E+03 E0= -.99905692E+03  d E =-.999068E+03
  15 F= -.10001895E+04 E0= -.10001780E+04  d E =-.100019E+04
  16 F= -.99871391E+03 E0= -.99870200E+03  d E =-.998714E+03
  17 F= -.10004590E+04 E0= -.10004480E+04  d E =-.100046E+04
  18 F= -.99921958E+03 E0= -.99920951E+03  d E =-.999220E+03
   1 F= -.10005210E+04 E0= -.10005099E+04  d E =-.222815E-01
   1 F= -.10005206E+04 E0= -.10005097E+04  d E =-.217501E-01
   1 F= -.99952679E+03 E0= -.99951638E+03  d E =-.999527E+03
   2 F= -.10003585E+04 E0= -.10003503E+04  d E =-.100036E+04
   3 F= -.10006641E+04 E0= -.10006530E+04  d E =-.100066E+04
   4 F= -.10008047E+04 E0= -.10007939E+04  d E =-.100080E+04
   1 F= -.10000999E+04 E0= -.10000905E+04  d E =-.187958E-01
   1 F= -.10008513E+04 E0= -.10008410E+04  d E =-.206324E-01
   1 F= -.10004661E+04 E0= -.10004572E+04  d E =-.177288E-01
   1 F= -.10009010E+04 E0= -.10008911E+04  d E =-.196414E-01
   1 F= -.10004568E+04 E0= -.10004484E+04  d E =-.168143E-01
   1 F= -.10009596E+04 E0= -.10009501E+04  d E =-.189247E-01
   1 F= -.10005651E+04 E0= -.10005559E+04  d E =-.183494E-01
   1 F= -.10010316E+04 E0= -.10010222E+04  d E =-.187799E-01
   1 F= -.10007713E+04 E0= -.10007627E+04  d E =-.171673E-01
   1 F= -.10010590E+04 E0= -.10010499E+04  d E =-.182110E-01
   1 F= -.10009612E+04 E0= -.10009518E+04  d E =-.187661E-01
   1 F= -.10010946E+04 E0= -.10010856E+04  d E =-.180717E-01
   1 F= -.10010879E+04 E0= -.10010786E+04  d E =-.186561E-01
   1 F= -.10010861E+04 E0= -.10010764E+04  d E =-.195237E-01
   1 F= -.10010655E+04 E0= -.10010558E+04  d E =-.193557E-01
   1 F= -.10011245E+04 E0= -.10011150E+04  d E =-.191282E-01
   1 F= -.10011050E+04 E0= -.10010955E+04  d E =-.191609E-01
   1 F= -.10010716E+04 E0= -.10010620E+04  d E =-.190306E-01
   1 F= -.10011397E+04 E0= -.10011297E+04  d E =-.200083E-01
   1 F= -.10010867E+04 E0= -.10010770E+04  d E =-.193518E-01
   1 F= -.10011600E+04 E0= -.10011503E+04  d E =-.193045E-01
   1 F= -.10011276E+04 E0= -.10011181E+04  d E =-.189154E-01
   1 F= -.10011717E+04 E0= -.10011619E+04  d E =-.196593E-01
   1 F= -.10011719E+04 E0= -.10011620E+04  d E =-.198380E-01
   1 F= -.10011603E+04 E0= -.10011505E+04  d E =-.196706E-01
   1 F= -.10011727E+04 E0= -.10011629E+04  d E =-.197407E-01
   1 F= -.10011243E+04 E0= -.10011145E+04  d E =-.196906E-01
   1 F= -.10011934E+04 E0= -.10011832E+04  d E =-.204280E-01
   1 F= -.10011889E+04 E0= -.10011787E+04  d E =-.205278E-01
   1 F= -.10011898E+04 E0= -.10011795E+04  d E =-.205483E-01
   1 F= -.10011667E+04 E0= -.10011565E+04  d E =-.204972E-01
   1 F= -.10012040E+04 E0= -.10011938E+04  d E =-.202724E-01
   1 F= -.10012020E+04 E0= -.10011916E+04  d E =-.207285E-01
   1 F= -.10011896E+04 E0= -.10011791E+04  d E =-.210723E-01
   1 F= -.10011855E+04 E0= -.10011750E+04  d E =-.209612E-01
   1 F= -.10011545E+04 E0= -.10011441E+04  d E =-.208895E-01
   1 F= -.10012105E+04 E0= -.10012001E+04  d E =-.207132E-01
   1 F= -.10012093E+04 E0= -.10011986E+04  d E =-.212805E-01
   1 F= -.10012013E+04 E0= -.10011905E+04  d E =-.215277E-01
   1 F= -.10011955E+04 E0= -.10011849E+04  d E =-.212374E-01
   1 F= -.10011812E+04 E0= -.10011705E+04  d E =-.213255E-01
   1 F= -.10011882E+04 E0= -.10011773E+04  d E =-.218197E-01
   1 F= -.10011187E+04 E0= -.10011081E+04  d E =-.212180E-01
   1 F= -.10012269E+04 E0= -.10012161E+04  d E =-.214345E-01
   1 F= -.10012246E+04 E0= -.10012139E+04  d E =-.212889E-01
   1 F= -.10012155E+04 E0= -.10012047E+04  d E =-.215438E-01
   1 F= -.10012089E+04 E0= -.10011979E+04  d E =-.220436E-01
   1 F= -.10011638E+04 E0= -.10011529E+04  d E =-.218044E-01
   1 F= -.10012282E+04 E0= -.10012173E+04  d E =-.217289E-01
   1 F= -.10012457E+04 E0= -.10012347E+04  d E =-.220987E-01
   1 F= -.10012121E+04 E0= -.10012010E+04  d E =-.223569E-01
   1 F= -.10012547E+04 E0= -.10012436E+04  d E =-.221818E-01
   1 F= -.10012567E+04 E0= -.10012457E+04  d E =-.221125E-01
   1 F= -.10012508E+04 E0= -.10012396E+04  d E =-.223427E-01
   1 F= -.10012615E+04 E0= -.10012502E+04  d E =-.227300E-01

       N       E                     dE             d eps       ncg     rms          rms(c)
...
DAV:  14    -0.100125851094E+04   -0.93742E-02   -0.65328E-02   750   0.198E-01    0.624E-01
DAV:  15    -0.100126065792E+04   -0.21470E-02   -0.68555E-03   690   0.147E-01    0.327E-01
DAV:  16    -0.100126130578E+04   -0.64787E-03   -0.54677E-04   495   0.410E-02    0.362E-01
DAV:  17    -0.100126085596E+04    0.44982E-03   -0.45341E-03   420   0.424E-02    0.103E-01
DAV:  18    -0.100126147842E+04   -0.62246E-03   -0.82437E-04   525   0.514E-02    0.907E-02
DAV:  19    -0.100126152607E+04   -0.47652E-04   -0.37244E-04   390   0.229E-02
   1 F= -.10012615E+04 E0= -.10012502E+04  d E =-.227300E-01

  free  energy   TOTEN  =     -1001.26152607 eV
  energy  without entropy=    -1001.23879603  energy(sigma->0) =    -1001.25016105
```

It started from the perfect crystal's positions, slightly shaken. In 80 steps F fell by 8.86 eV, E0 ended at −1001.2502 eV, and the largest force ended at 0.264 eV/Å. Its electrons are even in number, and this run had no unpaired spins.

Its atoms are C 1 to 20, N 21 to 60, F 61 to 100, Si 101 to 106, S 107 to 110, Ge 111 to 115 and Se 116 to 119. These are the relaxed atoms nearest to the defect, and any others that moved far.

| Atom | From the defect (Å) | Offset x, y, z (Å) | Moved (Å) |
|---|---|---|---|
| C12 | 1.86 | 0.64 1.53 −0.84 | 0.48 |
| F96 | 1.97 | 1.66 −0.70 0.80 | 0.81 |
| C4 | 2.68 | 2.07 1.45 −0.89 | 0.32 |
| C10 | 2.70 | 2.41 0.40 1.15 | 0.76 |
| C11 | 2.83 | 0.16 1.99 −2.00 | 0.31 |
| F91 | 2.95 | −0.41 −1.68 −2.39 | 1.86 |
| N48 | 2.95 | −1.77 −1.80 1.53 | 0.47 |
| N40 | 3.07 | 2.88 1.07 0.09 | 0.31 |
| C19 | 3.34 | −1.20 2.09 −2.31 | 0.23 |
| N60 | 3.51 | −3.40 0.89 −0.11 | 0.15 |
| F87 | 3.54 | −1.20 0.93 3.20 | 1.82 |
| N22 | 3.59 | 2.64 0.51 2.38 | 0.37 |
| C20 | 3.77 | −3.48 0.91 1.13 | 0.08 |
| N33 | 3.86 | 2.75 −2.37 −1.31 | 0.29 |
| N46 | 3.95 | −2.43 −1.97 2.41 | 0.43 |
| N54 | 4.07 | 1.08 3.31 2.11 | 0.45 |
| N53 | 4.10 | −3.19 −2.16 −1.41 | 0.51 |
| Si105 | 4.50 | −0.18 −2.11 −3.97 | 0.34 |
| F88 | 4.54 | 1.43 −1.99 −3.81 | 1.32 |
| N50 | 4.61 | 0.94 −1.25 4.34 | 0.39 |
| N59 | 4.65 | −3.11 −3.24 −1.18 | 0.57 |
| F100 | 4.67 | −1.07 −0.84 −4.47 | 0.48 |
| Si106 | 4.84 | −2.65 1.53 3.75 | 0.36 |
| Si103 | 5.10 | 3.40 1.40 3.54 | 0.34 |

VASP's levels round the last filled one were these, in eV.

```
 k-point     1 :       0.2300   -0.2720    0.5000
  band No.  band energies     occupation
    323      -1.5856      2.00000
    324      -1.4551      2.00000
    325      -1.4139      2.00000
    326      -0.2640      2.00000
    327       0.3074      2.00000
    328       0.6299      1.26611
    329       0.6405      0.68204
    330       0.6622      0.05186
    331       1.4777      0.00000
    332       1.7623      0.00000
    333       1.9272      0.00000
    334       2.0954      0.00000
```

The mean potential at the atoms differs from the perfect cell's so that −0.024 eV is added to each, and the perfect cell's highest filled level, 0.060 eV, is taken away. The shares are from VASP's projections on the atoms.

| Band | Level (eV) | Filling | Atoms spanned | Largest shares |
|---|---|---|---|---|
| 327 | 0.22 | 1.00 | 2.4 | C12 62%, S110 16%, C11 5% |
| 328 | 0.55 | 0.63 | 21.5 | C7 9%, C18 8%, C16 7% |
| 329 | 0.56 | 0.34 | 20.9 | C7 10%, C8 8%, C6 7% |

The defect, or an ion beside it, has given up one or more of the electrons that its nominal charge would keep. The orbital that holds the electron, or part of it, spans 20.9 atoms and lies near the conduction band's edge, so the electron has gone to the band. From this start the defect doesn't localise that carrier, so this isn't counted as a charge state of its own. The carrier is taken as free, which leaves out any weaker binding.

#### The Ge interstitial, from void 4

##### Charge +4

VASP printed this energy after each step of the relaxation, in eV, and then these last iterations.

```
   1 F= -.10314876E+04 E0= -.10314876E+04  d E =-.309928E-13
   1 F= -.10315795E+04 E0= -.10315795E+04  d E =-.103158E+04
   2 F= -.10306268E+04 E0= -.10306268E+04  d E =-.103063E+04
   3 F= -.10322149E+04 E0= -.10322149E+04  d E =-.103221E+04
   4 F= -.10300950E+04 E0= -.10300950E+04  d E =-.103009E+04
   5 F= -.10325414E+04 E0= -.10325414E+04  d E =-.103254E+04
   6 F= -.10315728E+04 E0= -.10315728E+04  d E =-.103157E+04
   7 F= -.10327207E+04 E0= -.10327207E+04  d E =-.103272E+04
   8 F= -.10324947E+04 E0= -.10324947E+04  d E =-.103249E+04
   9 F= -.10328825E+04 E0= -.10328825E+04  d E =-.103288E+04
  10 F= -.10324948E+04 E0= -.10324948E+04  d E =-.103249E+04
  11 F= -.10329178E+04 E0= -.10329178E+04  d E =-.103292E+04
  12 F= -.10328877E+04 E0= -.10328877E+04  d E =-.103289E+04
  13 F= -.10329891E+04 E0= -.10329891E+04  d E =-.103299E+04
  14 F= -.10329111E+04 E0= -.10329111E+04  d E =-.103291E+04
  15 F= -.10330184E+04 E0= -.10330184E+04  d E =-.103302E+04
  16 F= -.10329583E+04 E0= -.10329583E+04  d E =-.103296E+04
  17 F= -.10330382E+04 E0= -.10330382E+04  d E =-.103304E+04
  18 F= -.10329695E+04 E0= -.10329695E+04  d E =-.103297E+04
  19 F= -.10330584E+04 E0= -.10330584E+04  d E =-.103306E+04
  20 F= -.10330506E+04 E0= -.10330506E+04  d E =-.103305E+04
  21 F= -.10330512E+04 E0= -.10330512E+04  d E =-.103305E+04
  22 F= -.10330327E+04 E0= -.10330327E+04  d E =-.103303E+04
  23 F= -.10330251E+04 E0= -.10330251E+04  d E =-.103303E+04
  24 F= -.10330114E+04 E0= -.10330114E+04  d E =-.103301E+04
  25 F= -.10330309E+04 E0= -.10330309E+04  d E =-.103303E+04
  26 F= -.10329373E+04 E0= -.10329373E+04  d E =-.103294E+04
   1 F= -.10330308E+04 E0= -.10330308E+04  d E =-.622558E-16
   1 F= -.10330584E+04 E0= -.10330584E+04  d E =-.774669E-20

       N       E                     dE             d eps       ncg     rms          rms(c)
...
DAV:   7    -0.103305605587E+04    0.50740E-02   -0.12421E-01   768   0.798E-01    0.445E-01
DAV:   8    -0.103305641662E+04   -0.36075E-03   -0.35802E-02   712   0.494E-01    0.255E-01
DAV:   9    -0.103305738670E+04   -0.97008E-03   -0.42262E-03   712   0.153E-01    0.143E-01
DAV:  10    -0.103305785663E+04   -0.46993E-03   -0.19890E-03   712   0.126E-01    0.806E-02
DAV:  11    -0.103305827405E+04   -0.41742E-03   -0.17260E-03   664   0.151E-01    0.508E-02
DAV:  12    -0.103305836000E+04   -0.85955E-04   -0.11235E-03   592   0.780E-02
   1 F= -.10330584E+04 E0= -.10330584E+04  d E =-.774669E-20

  free  energy   TOTEN  =     -1033.05836000 eV
  energy  without entropy=    -1033.05836000  energy(sigma->0) =    -1033.05836000
```

It started from PET-MAD's structure, slightly shaken. In 29 steps F fell by 1.57 eV, E0 ended at −1033.0584 eV, and the largest force ended at 0.401 eV/Å. Its electrons are even in number, and this run had no unpaired spins.

Its atoms are C 1 to 20, N 21 to 60, F 61 to 100, Si 101 to 106, S 107 to 110, Ge 111 to 117 and Se 118 to 121. These are the relaxed atoms nearest to the defect, and any others that moved far.

| Atom | From the defect (Å) | Offset x, y, z (Å) | Moved (Å) |
|---|---|---|---|
| Ge117 (the defect's) | 0.00 | 0.00 0.00 0.00 |  |
| F85 | 2.22 | −0.46 −0.17 2.17 | 0.26 |
| F86 | 2.40 | −0.09 −0.33 −2.38 | 0.36 |
| S109 | 2.51 | 0.33 2.47 −0.29 | 0.14 |
| F70 | 2.77 | −1.81 −2.08 −0.20 | 0.26 |
| N36 | 2.82 | −2.57 0.70 −0.93 | 0.35 |
| N58 | 2.93 | 2.60 0.50 −1.26 | 0.32 |
| F97 | 2.95 | 0.77 −2.45 −1.44 | 0.30 |
| F78 | 3.16 | −1.49 2.34 1.52 | 0.08 |
| Se120 | 3.26 | 2.53 −1.35 1.56 | 0.17 |
| C18 | 3.32 | −0.59 3.13 0.93 | 0.06 |
| Ge116 | 3.34 | 0.62 −1.44 2.95 | 0.05 |
| Si104 | 3.38 | 0.30 −1.83 −2.82 | 0.41 |
| N38 | 3.80 | −3.54 0.33 −1.34 | 0.16 |
| F81 | 4.46 | 1.46 −1.73 −3.85 | 0.39 |

VASP's levels round the last filled one were these, in eV.

```
 k-point     1 :       0.2300   -0.2720    0.5000
  band No.  band energies     occupation
    323      -2.5726      2.00000
    324      -2.2737      2.00000
    325      -2.0950      2.00000
    326      -1.6594      2.00000
    327      -1.6026      2.00000
    328      -1.5597      2.00000
    329      -0.4459      0.00000
    330       0.1080      0.00000
    331       0.3300      0.00000
    332       0.6500      0.00000
    333       1.1411      0.00000
    334       1.7098      0.00000
```

The mean potential at the atoms differs from the perfect cell's so that +0.038 eV is added to each, and the perfect cell's highest filled level, 0.060 eV, is taken away. The shares are from VASP's projections on the atoms.

| Band | Level (eV) | Filling | Atoms spanned | Largest shares |
|---|---|---|---|---|
| 328 | −1.58 | 1.00 | 4.2 | Se119 45%, Se118 14%, C16 7% |
| 329 | −0.47 | 0.00 | 12.5 | C17 15%, C7 14%, C19 10% |
| 331 | 0.31 | 0.00 | 13.7 | C1 11%, C11 11%, S108 9% |

The defect, or an ion beside it, has taken one or more electrons from the host, each of which leaves a hole. The orbital that holds the hole, or part of it, spans 12.5 atoms and lies near the valence band's edge, so the hole has gone to the band. From this start the defect doesn't localise that carrier, so this isn't counted as a charge state of its own. The carrier is taken as free, which leaves out any weaker binding.

##### Charge +3

VASP printed this energy after each step of the relaxation, in eV, and then these last iterations.

```
   1 F= -.10320340E+04 E0= -.10320316E+04  d E =-.485478E-02  mag=    -0.4360
   1 F= -.10309639E+04 E0= -.10309588E+04  d E =-.103096E+04  mag=    -0.3544
   2 F= -.10327052E+04 E0= -.10327006E+04  d E =-.103271E+04  mag=    -0.4691
   3 F= -.10317546E+04 E0= -.10317502E+04  d E =-.103175E+04  mag=    -0.5196
   4 F= -.10328332E+04 E0= -.10328287E+04  d E =-.103283E+04  mag=    -0.4887
   5 F= -.10323301E+04 E0= -.10323260E+04  d E =-.103233E+04  mag=    -0.5741
   6 F= -.10329888E+04 E0= -.10329842E+04  d E =-.103299E+04  mag=    -0.4797
   7 F= -.10321741E+04 E0= -.10321689E+04  d E =-.103217E+04  mag=    -0.3317
   8 F= -.10330339E+04 E0= -.10330292E+04  d E =-.103303E+04  mag=    -0.4696
   9 F= -.10322666E+04 E0= -.10322620E+04  d E =-.103227E+04  mag=    -0.4745
  10 F= -.10331668E+04 E0= -.10331621E+04  d E =-.103317E+04  mag=    -0.4373
  11 F= -.10326377E+04 E0= -.10326328E+04  d E =-.103264E+04  mag=    -0.4004
  12 F= -.10330884E+04 E0= -.10330838E+04  d E =-.103309E+04  mag=    -0.4889
  13 F= -.10332072E+04 E0= -.10332026E+04  d E =-.103321E+04  mag=    -0.4766
  14 F= -.10332151E+04 E0= -.10332106E+04  d E =-.103322E+04  mag=    -0.4944
  15 F= -.10331179E+04 E0= -.10331134E+04  d E =-.103312E+04  mag=    -0.5056
  16 F= -.10332366E+04 E0= -.10332319E+04  d E =-.103324E+04  mag=    -0.4693
  17 F= -.10330459E+04 E0= -.10330407E+04  d E =-.103305E+04  mag=    -0.3202
  18 F= -.10316630E+04 E0= -.10316578E+04  d E =-.103166E+04  mag=    -0.3184
  19 F= -.10330343E+04 E0= -.10330298E+04  d E =-.103303E+04  mag=    -0.4839
  20 F= -.10327413E+04 E0= -.10327366E+04  d E =-.103274E+04  mag=    -0.4569
  21 F= -.10331068E+04 E0= -.10331020E+04  d E =-.103311E+04  mag=    -0.4450
  22 F= -.10329988E+04 E0= -.10329942E+04  d E =-.103300E+04  mag=    -0.4903
  23 F= -.10331853E+04 E0= -.10331808E+04  d E =-.103319E+04  mag=    -0.5045
   1 F= -.10331826E+04 E0= -.10331770E+04  d E =-.112144E-01  mag=    -0.4768
   1 F= -.10332409E+04 E0= -.10332355E+04  d E =-.106962E-01  mag=    -0.4009

       N       E                     dE             d eps       ncg     rms          rms(c)
...
DAV:   3    -0.103322492022E+04    0.33910E-02   -0.75958E-04   792   0.548E-02    0.178E+00
DAV:   4    -0.103322950621E+04   -0.45860E-02   -0.68240E-04   792   0.517E-02    0.136E+00
DAV:   5    -0.103323433622E+04   -0.48300E-02   -0.78735E-04   760   0.509E-02    0.100E+00
DAV:   6    -0.103323777842E+04   -0.34422E-02   -0.56915E-04   752   0.415E-02    0.709E-01
DAV:   7    -0.103323985078E+04   -0.20724E-02   -0.40734E-04   744   0.337E-02    0.500E-01
DAV:   8    -0.103324088331E+04   -0.10325E-02   -0.24813E-04   736   0.260E-02
   1 F= -.10332409E+04 E0= -.10332355E+04  d E =-.106962E-01  mag=    -0.4009

  free  energy   TOTEN  =     -1033.24088331 eV
  energy  without entropy=    -1033.23018708  energy(sigma->0) =    -1033.23553520
```

It started from PET-MAD's structure, with the bonds round one or two ions bent to hold the extra charge, slightly shaken. In 26 steps F fell by 1.21 eV, E0 ended at −1033.2355 eV, and the largest force ended at 0.621 eV/Å. The cell's moment is −0.26 μB.

Its atoms are C 1 to 20, N 21 to 60, F 61 to 100, Si 101 to 106, S 107 to 110, Ge 111 to 117 and Se 118 to 121. These are the relaxed atoms nearest to the defect, and any others that moved far or hold much spin, with the moments that VASP found in their spheres.

| Atom | From the defect (Å) | Offset x, y, z (Å) | Moved (Å) | Moment (μB) |
|---|---|---|---|---|
| Ge117 (the defect's) | 0.00 | 0.00 0.00 0.00 |  | 0.03 |
| F85 | 2.25 | −0.40 −0.24 2.20 | 0.19 | 0.00 |
| F86 | 2.37 | −0.03 −0.40 −2.34 | 0.29 | 0.00 |
| S109 | 2.41 | 0.34 2.36 −0.35 | 0.17 | −0.01 |
| F70 | 2.81 | −1.79 −2.15 −0.26 | 0.26 | 0.00 |
| N36 | 2.90 | −2.63 0.65 −1.03 | 0.24 | 0.00 |
| F78 | 3.04 | −1.45 2.22 1.49 | 0.11 | 0.01 |
| F97 | 3.04 | 0.86 −2.54 −1.43 | 0.23 | 0.00 |
| N58 | 3.04 | 2.71 0.37 −1.34 | 0.26 | 0.00 |
| C18 | 3.21 | −0.55 3.03 0.90 | 0.08 | 0.10 |
| Ge116 | 3.38 | 0.68 −1.53 2.93 | 0.09 | 0.00 |
| Se120 | 3.39 | 2.61 −1.47 1.57 | 0.09 | 0.00 |
| Si104 | 3.40 | 0.37 −1.91 −2.79 | 0.33 | 0.00 |
| N49 | 3.84 | 2.19 1.29 2.88 | 0.08 | 0.00 |

VASP's levels round the last filled one were these, in eV.

```
 spin component 1
 k-point     1 :       0.2300   -0.2720    0.5000
  band No.  band energies     occupation
    323      -2.4052      1.00000
    324      -2.3635      1.00000
    325      -1.7403      1.00000
    326      -1.6978      1.00000
    327      -1.6679      1.00000
    328      -1.2804      1.00000
    329      -0.2339      0.37182
    330       0.1486      0.00000
    331       0.4603      0.00000
    332       0.9023      0.00000
    333       0.9401      0.00000
    334       1.5348      0.00000
 spin component 2
 k-point     1 :       0.2300   -0.2720    0.5000
  band No.  band energies     occupation
    324      -2.3783      1.00000
    325      -1.7666      1.00000
    326      -1.6886      1.00000
    327      -1.6731      1.00000
    328      -1.4176      1.00000
    329      -0.2431      0.62818
    330       0.1469      0.00000
    331       0.5567      0.00000
    332       0.8278      0.00000
    333       0.9473      0.00000
    334       1.5529      0.00000
    335       1.8328      0.00000
```

The mean potential at the atoms differs from the perfect cell's so that −0.012 eV is added to each, and the perfect cell's highest filled level, 0.060 eV, is taken away. The shares are from VASP's projections on the atoms.

| Spin | Band | Level (eV) | Filling | Atoms spanned | Largest shares |
|---|---|---|---|---|---|
| up | 328 | −1.35 | 1.00 | 11.9 | N60 15%, N40 14%, N42 11% |
| up | 329 | −0.31 | 0.37 | 6.3 | C18 26%, C16 21%, Se118 15% |
| up | 331 | 0.39 | 0.00 | 7 | Ge117 32%, C8 11%, S107 10% |
| down | 329 | −0.31 | 0.63 | 12.9 | C17 14%, C7 14%, C19 11% |
| down | 330 | 0.08 | 0.00 | 6.8 | C18 22%, Ge117 21%, C16 19% |
| down | 331 | 0.49 | 0.00 | 11.1 | Ge117 17%, C8 14%, C6 11% |

The defect, or an ion beside it, has taken one or more electrons from the host, each of which leaves a hole. The orbital that holds the hole, or part of it, spans 12.9 atoms and lies near the valence band's edge, so the hole has gone to the band. From this start the defect doesn't localise that carrier, so this isn't counted as a charge state of its own. The carrier is taken as free, which leaves out any weaker binding.

##### Charge +2

VASP printed this energy after each step of the relaxation, in eV, and then these last iterations.

```
   1 F= -.10322410E+04 E0= -.10322307E+04  d E =-.206496E-01
   1 F= -.10300202E+04 E0= -.10300095E+04  d E =-.103002E+04
   2 F= -.10329841E+04 E0= -.10329841E+04  d E =-.103298E+04
   1 F= -.10313970E+04 E0= -.10313867E+04  d E =-.206586E-01
   1 F= -.10328314E+04 E0= -.10328209E+04  d E =-.210125E-01
   1 F= -.10320297E+04 E0= -.10320190E+04  d E =-.213709E-01
   1 F= -.10329585E+04 E0= -.10329477E+04  d E =-.215980E-01
   1 F= -.10321225E+04 E0= -.10321120E+04  d E =-.209915E-01
   1 F= -.10330447E+04 E0= -.10330343E+04  d E =-.208519E-01
   1 F= -.10329742E+04 E0= -.10329637E+04  d E =-.210273E-01
   1 F= -.10330782E+04 E0= -.10330677E+04  d E =-.209550E-01
   1 F= -.10329975E+04 E0= -.10329868E+04  d E =-.213612E-01
   1 F= -.10331159E+04 E0= -.10331052E+04  d E =-.213017E-01
   1 F= -.10329731E+04 E0= -.10329623E+04  d E =-.215513E-01
   1 F= -.10331441E+04 E0= -.10331335E+04  d E =-.211551E-01
   1 F= -.10330905E+04 E0= -.10330798E+04  d E =-.213083E-01
   1 F= -.10331476E+04 E0= -.10331372E+04  d E =-.208442E-01
   1 F= -.10331014E+04 E0= -.10330909E+04  d E =-.210717E-01
   1 F= -.10331631E+04 E0= -.10331527E+04  d E =-.209011E-01
   1 F= -.10331313E+04 E0= -.10331211E+04  d E =-.204233E-01
   1 F= -.10331709E+04 E0= -.10331604E+04  d E =-.211572E-01
   1 F= -.10331554E+04 E0= -.10331449E+04  d E =-.209653E-01
   1 F= -.10331683E+04 E0= -.10331577E+04  d E =-.211549E-01
   1 F= -.10331271E+04 E0= -.10331164E+04  d E =-.212519E-01
   1 F= -.10331747E+04 E0= -.10331646E+04  d E =-.203075E-01
   1 F= -.10331577E+04 E0= -.10331477E+04  d E =-.200821E-01
   1 F= -.10331752E+04 E0= -.10331646E+04  d E =-.210763E-01
   1 F= -.10331359E+04 E0= -.10331253E+04  d E =-.212207E-01
   1 F= -.10331753E+04 E0= -.10331648E+04  d E =-.208858E-01

       N       E                     dE             d eps       ncg     rms          rms(c)
...
DAV:   9    -0.103320947553E+04   -0.32927E-01   -0.40911E-01   744   0.306E-01    0.288E+00
DAV:  10    -0.103314629532E+04    0.63180E-01   -0.66556E-01   720   0.408E-01    0.141E+00
DAV:  11    -0.103316937916E+04   -0.23084E-01   -0.28247E-02   712   0.369E-01    0.529E-01
DAV:  12    -0.103317411866E+04   -0.47395E-02   -0.21882E-03   640   0.876E-02    0.234E-01
DAV:  13    -0.103317507286E+04   -0.95420E-03   -0.99506E-04   440   0.410E-02    0.764E-02
DAV:  14    -0.103317528899E+04   -0.21613E-03   -0.53952E-04   432   0.582E-02
   1 F= -.10331753E+04 E0= -.10331648E+04  d E =-.208858E-01

  free  energy   TOTEN  =     -1033.17528899 eV
  energy  without entropy=    -1033.15440319  energy(sigma->0) =    -1033.16484609
```

It started from PET-MAD's structure, slightly shaken. In 29 steps F fell by 0.93 eV, E0 ended at −1033.1648 eV, and the largest force ended at 0.355 eV/Å. Its electrons are even in number, and this run had no unpaired spins.

Its atoms are C 1 to 20, N 21 to 60, F 61 to 100, Si 101 to 106, S 107 to 110, Ge 111 to 117 and Se 118 to 121. These are the relaxed atoms nearest to the defect, and any others that moved far.

| Atom | From the defect (Å) | Offset x, y, z (Å) | Moved (Å) |
|---|---|---|---|
| Ge117 (the defect's) | 0.00 | 0.00 0.00 0.00 |  |
| F85 | 2.28 | −0.33 −0.21 2.25 | 0.23 |
| S109 | 2.38 | 0.32 2.33 −0.34 | 0.18 |
| F86 | 2.45 | 0.03 −0.41 −2.41 | 0.38 |
| F70 | 2.85 | −1.77 −2.21 −0.28 | 0.23 |
| N36 | 3.02 | −2.74 0.66 −1.07 | 0.14 |
| F78 | 3.06 | −1.46 2.21 1.53 | 0.12 |
| N58 | 3.08 | 2.75 0.33 −1.34 | 0.23 |
| F97 | 3.08 | 0.85 −2.57 −1.47 | 0.28 |
| C18 | 3.19 | −0.54 3.00 0.94 | 0.10 |
| Ge116 | 3.39 | 0.74 −1.53 2.94 | 0.11 |
| Si104 | 3.44 | 0.41 −1.91 −2.83 | 0.38 |
| Se120 | 3.45 | 2.66 −1.50 1.61 | 0.08 |
| N49 | 3.85 | 2.24 1.31 2.85 | 0.03 |
| F81 | 4.54 | 1.58 −1.83 −3.84 | 0.35 |

VASP's levels round the last filled one were these, in eV.

```
 k-point     1 :       0.2300   -0.2720    0.5000
  band No.  band energies     occupation
    324      -2.2039      2.00000
    325      -1.7043      2.00000
    326      -1.5756      2.00000
    327      -1.5472      2.00000
    328      -1.2172      2.00000
    329       0.1195      1.30609
    330       0.1307      0.69391
    331       0.5840      0.00000
    332       0.9738      0.00000
    333       1.1943      0.00000
    334       1.6122      0.00000
    335       1.9220      0.00000
```

The mean potential at the atoms differs from the perfect cell's so that −0.061 eV is added to each, and the perfect cell's highest filled level, 0.060 eV, is taken away. The shares are from VASP's projections on the atoms.

| Band | Level (eV) | Filling | Atoms spanned | Largest shares |
|---|---|---|---|---|
| 329 | 0.00 | 0.65 | 16.3 | C7 11%, C17 11%, C19 9% |
| 330 | 0.01 | 0.35 | 7.7 | C18 21%, Ge117 18%, C16 18% |
| 331 | 0.46 | 0.00 | 10 | C8 18%, C6 15%, S107 13% |

The defect, or an ion beside it, has taken one or more electrons from the host, each of which leaves a hole. The orbital that holds the hole, or part of it, spans 16.3 atoms and lies near the valence band's edge, so the hole has gone to the band. From this start the defect doesn't localise that carrier, so this isn't counted as a charge state of its own. The carrier is taken as free, which leaves out any weaker binding.

#### The Ge-on-Si antisite, on site Si3

##### Charge +2, started with one S oxidised by two

VASP printed this energy after each step of the relaxation, in eV, and then these last iterations.

```
   1 F= -.10020737E+04 E0= -.10020625E+04  d E =-.224552E-01
   1 F= -.10096284E+04 E0= -.10096193E+04  d E =-.100963E+04
   2 F= -.10152559E+04 E0= -.10152460E+04  d E =-.101526E+04
   3 F= -.10183463E+04 E0= -.10183364E+04  d E =-.101835E+04
   4 F= -.10188657E+04 E0= -.10188553E+04  d E =-.101887E+04
   5 F= -.10196048E+04 E0= -.10195951E+04  d E =-.101960E+04
   6 F= -.10197830E+04 E0= -.10197830E+04  d E =-.101978E+04
   7 F= -.10188194E+04 E0= -.10188149E+04  d E =-.101882E+04
   8 F= -.10203403E+04 E0= -.10203400E+04  d E =-.102034E+04
   9 F= -.10194405E+04 E0= -.10194399E+04  d E =-.101944E+04
   1 F= -.10207627E+04 E0= -.10207598E+04  d E =-.581471E-02
   1 F= -.10206379E+04 E0= -.10206324E+04  d E =-.108471E-01
   1 F= -.10209630E+04 E0= -.10209567E+04  d E =-.125661E-01
   1 F= -.10202137E+04 E0= -.10202076E+04  d E =-.122832E-01
   1 F= -.10210604E+04 E0= -.10210560E+04  d E =-.882069E-02
   1 F= -.10206889E+04 E0= -.10206856E+04  d E =-.656633E-02
   1 F= -.10210800E+04 E0= -.10210748E+04  d E =-.104065E-01
   1 F= -.10208505E+04 E0= -.10208464E+04  d E =-.819483E-02
   1 F= -.10211213E+04 E0= -.10211160E+04  d E =-.105386E-01
   1 F= -.10210293E+04 E0= -.10210248E+04  d E =-.888576E-02
   1 F= -.10211683E+04 E0= -.10211641E+04  d E =-.841170E-02
   1 F= -.10211738E+04 E0= -.10211708E+04  d E =-.588093E-02
   1 F= -.10211325E+04 E0= -.10211292E+04  d E =-.651457E-02
   1 F= -.10212074E+04 E0= -.10212028E+04  d E =-.924978E-02
   1 F= -.10212194E+04 E0= -.10212146E+04  d E =-.950137E-02
   1 F= -.10211710E+04 E0= -.10211682E+04  d E =-.567568E-02
   1 F= -.10212502E+04 E0= -.10212499E+04  d E =-.570365E-03
   1 F= -.10212489E+04 E0= -.10212462E+04  d E =-.540618E-02
   1 F= -.10212293E+04 E0= -.10212289E+04  d E =-.851541E-03
   1 F= -.10212570E+04 E0= -.10212541E+04  d E =-.584411E-02
   1 F= -.10212034E+04 E0= -.10212006E+04  d E =-.545009E-02
   1 F= -.10212916E+04 E0= -.10212916E+04  d E =-.127852E-07
   1 F= -.10212769E+04 E0= -.10212749E+04  d E =-.399108E-02
   1 F= -.10212753E+04 E0= -.10212733E+04  d E =-.409216E-02
   1 F= -.10212836E+04 E0= -.10212807E+04  d E =-.597010E-02
   1 F= -.10212774E+04 E0= -.10212752E+04  d E =-.450979E-02
   1 F= -.10212889E+04 E0= -.10212863E+04  d E =-.515212E-02
   1 F= -.10212570E+04 E0= -.10212535E+04  d E =-.701588E-02
   1 F= -.10213080E+04 E0= -.10213054E+04  d E =-.532904E-02
   1 F= -.10212846E+04 E0= -.10212826E+04  d E =-.384842E-02
   1 F= -.10213238E+04 E0= -.10213238E+04  d E =-.724498E-06
   1 F= -.10213137E+04 E0= -.10213137E+04  d E =-.153597E-05
   1 F= -.10213128E+04 E0= -.10213111E+04  d E =-.345367E-02
   1 F= -.10212993E+04 E0= -.10212976E+04  d E =-.349907E-02
   1 F= -.10213175E+04 E0= -.10213161E+04  d E =-.268370E-02
   1 F= -.10212895E+04 E0= -.10212895E+04  d E =-.518372E-05
   1 F= -.10213244E+04 E0= -.10213212E+04  d E =-.634928E-02
   1 F= -.10213206E+04 E0= -.10213183E+04  d E =-.458970E-02

       N       E                     dE             d eps       ncg     rms          rms(c)
...
DAV:  12    -0.102131903985E+04    0.48653E-02   -0.48683E-03   640   0.145E-01    0.141E-01
DAV:  13    -0.102132070266E+04   -0.16628E-02   -0.63783E-04   464   0.552E-02    0.114E-01
DAV:  14    -0.102132230643E+04   -0.16038E-02   -0.15858E-03   392   0.105E-01    0.479E-01
DAV:  15    -0.102131997579E+04    0.23306E-02   -0.14408E-03   448   0.634E-02    0.145E-01
DAV:  16    -0.102132053105E+04   -0.55526E-03   -0.35226E-04   392   0.382E-02    0.783E-02
DAV:  17    -0.102132058670E+04   -0.55650E-04   -0.23705E-04   376   0.315E-02
   1 F= -.10213206E+04 E0= -.10213183E+04  d E =-.458970E-02

  free  energy   TOTEN  =     -1021.32058670 eV
  energy  without entropy=    -1021.31599700  energy(sigma->0) =    -1021.31829185
```

It started from the atoms of charge 0, with that cation's neighbours drawn in. In 48 steps F fell by 19.25 eV, E0 ended at −1021.3183 eV, and the largest force ended at 0.492 eV/Å. Its electrons are even in number, and this run had no unpaired spins.

Its atoms are C 1 to 20, N 21 to 60, F 61 to 100, Si 101 to 105, S 106 to 109, Ge 110 to 116 and Se 117 to 120. These are the relaxed atoms nearest to the defect, and any others that moved far.

| Atom | From the defect (Å) | Offset x, y, z (Å) | Moved (Å) |
|---|---|---|---|
| Ge113 (the defect's) | 0.00 | 0.00 0.00 0.00 | 0.37 |
| F95 | 1.70 | 0.98 1.21 −0.70 | 0.20 |
| F99 | 1.72 | −1.56 0.35 0.62 | 0.32 |
| F83 | 1.72 | 0.76 −1.43 0.58 | 0.19 |
| N42 | 1.91 | −0.60 −0.71 −1.67 | 0.13 |
| F89 | 2.05 | 0.65 0.84 1.76 | 0.45 |
| C20 | 2.93 | −0.50 −0.56 −2.83 | 0.17 |
| F61 | 3.22 | −0.97 3.04 0.42 | 0.21 |
| F87 | 3.52 | 2.23 −0.85 −2.58 | 0.18 |
| N30 | 3.57 | −2.41 −2.64 −0.09 | 0.24 |
| Ge114 | 3.78 | 1.01 0.81 3.55 | 0.37 |
| S108 | 3.85 | −0.35 −1.22 3.63 | 0.29 |
| N34 | 3.94 | −2.63 1.69 −2.40 | 0.12 |
| F77 | 3.98 | −1.58 2.36 2.79 | 0.14 |
| F70 | 4.50 | 1.90 2.32 3.36 | 0.56 |
| F94 | 4.56 | 2.43 −0.16 3.86 | 0.31 |
| N58 | 4.93 | 2.14 −3.31 2.97 | 0.35 |
| F97 | 5.94 | 4.69 2.16 2.95 | 0.31 |

VASP's levels round the last filled one were these, in eV.

```
 k-point     1 :       0.2300   -0.2720    0.5000
  band No.  band energies     occupation
    322      -2.2660      2.00000
    323      -2.0829      2.00000
    324      -2.0564      2.00000
    325      -2.0422      2.00000
    326      -1.0717      2.00000
    327      -0.9803      1.92570
    328      -0.9299      0.07430
    329      -0.1440      0.00000
    330       1.0511      0.00000
    331       1.2150      0.00000
    332       1.6438      0.00000
    333       1.9729      0.00000
```

The mean potential at the atoms differs from the perfect cell's so that +0.121 eV is added to each, and the perfect cell's highest filled level, 0.060 eV, is taken away. The shares are from VASP's projections on the atoms.

| Band | Level (eV) | Filling | Atoms spanned | Largest shares |
|---|---|---|---|---|
| 327 | −0.92 | 0.96 | 9.2 | Se120 18%, Se119 18%, S106 11% |
| 328 | −0.87 | 0.04 | 12.4 | C17 15%, C7 14%, C19 11% |

The orbital that holds the hole, or part of it, spans 12.4 atoms and lies near the valence band's edge, so the hole has gone to the band. From this start the defect doesn't localise that carrier, so this isn't counted as a charge state of its own. The carrier is taken as free, which leaves out any weaker binding.

##### Charge 0

VASP printed this energy after each step of the relaxation, in eV, and then these last iterations.

```
   1 F= -.10208758E+04 E0= -.10208758E+04  d E =-.246552E-18
   1 F= -.10210614E+04 E0= -.10210614E+04  d E =-.102106E+04
   2 F= -.10202791E+04 E0= -.10202791E+04  d E =-.102028E+04
   3 F= -.10216518E+04 E0= -.10216518E+04  d E =-.102165E+04
   4 F= -.10220615E+04 E0= -.10220615E+04  d E =-.102206E+04
   5 F= -.10197066E+04 E0= -.10197066E+04  d E =-.101971E+04
   6 F= -.10223050E+04 E0= -.10223050E+04  d E =-.102231E+04
   7 F= -.10208975E+04 E0= -.10208975E+04  d E =-.102090E+04
   8 F= -.10222718E+04 E0= -.10222718E+04  d E =-.102227E+04
   9 F= -.10223292E+04 E0= -.10223292E+04  d E =-.102233E+04
  10 F= -.10223268E+04 E0= -.10223268E+04  d E =-.102233E+04
  11 F= -.10221795E+04 E0= -.10221795E+04  d E =-.102218E+04
  12 F= -.10223081E+04 E0= -.10223081E+04  d E =-.102231E+04
  13 F= -.10222463E+04 E0= -.10222463E+04  d E =-.102225E+04
  14 F= -.10223242E+04 E0= -.10223242E+04  d E =-.102232E+04
  15 F= -.10223129E+04 E0= -.10223129E+04  d E =-.102231E+04
  16 F= -.10222311E+04 E0= -.10222311E+04  d E =-.102223E+04
   1 F= -.10223132E+04 E0= -.10223132E+04  d E =-.605574E-26
   1 F= -.10223290E+04 E0= -.10223290E+04  d E =-.862001E-22

       N       E                     dE             d eps       ncg     rms          rms(c)
...
DAV:   6    -0.102233891832E+04    0.17183E-01   -0.81153E-02   736   0.718E-01    0.629E-01
DAV:   7    -0.102233084986E+04    0.80685E-02   -0.29560E-02   904   0.638E-01    0.230E-01
DAV:   8    -0.102233007738E+04    0.77248E-03   -0.15090E-02   744   0.359E-01    0.152E-01
DAV:   9    -0.102232927499E+04    0.80239E-03   -0.26324E-03   712   0.170E-01    0.109E-01
DAV:  10    -0.102232899316E+04    0.28183E-03   -0.17294E-03   672   0.189E-01    0.567E-02
DAV:  11    -0.102232900986E+04   -0.16701E-04   -0.22237E-03   720   0.182E-01
   1 F= -.10223290E+04 E0= -.10223290E+04  d E =-.862001E-22

  free  energy   TOTEN  =     -1022.32900986 eV
  energy  without entropy=    -1022.32900986  energy(sigma->0) =    -1022.32900986
```

At this charge every ion could keep its nominal one. It started from PET-MAD's structure, slightly shaken. In 19 steps F fell by 1.45 eV, E0 ended at −1022.3290 eV, and the largest force ended at 0.559 eV/Å. Its electrons are even in number, and this run had no unpaired spins.

Its atoms are C 1 to 20, N 21 to 60, F 61 to 100, Si 101 to 105, S 106 to 109, Ge 110 to 116 and Se 117 to 120. These are the relaxed atoms nearest to the defect, and any others that moved far.

| Atom | From the defect (Å) | Offset x, y, z (Å) | Moved (Å) |
|---|---|---|---|
| Ge113 (the defect's) | 0.00 | 0.00 0.00 0.00 | 0.06 |
| F83 | 1.72 | 0.80 −1.21 0.92 | 0.14 |
| F95 | 1.72 | 1.08 1.29 −0.37 | 0.15 |
| F99 | 1.73 | −1.34 0.57 0.94 | 0.22 |
| N42 | 1.81 | −0.61 −0.79 −1.51 | 0.17 |
| C20 | 2.78 | −0.48 −0.55 −2.69 | 0.05 |
| F89 | 2.81 | 0.94 1.20 2.36 | 0.05 |
| F87 | 3.38 | 2.22 −0.79 −2.42 | 0.03 |
| F61 | 3.49 | −0.83 3.28 0.86 | 0.03 |
| N30 | 3.50 | −2.50 −2.43 0.26 | 0.09 |
| N34 | 3.57 | −2.47 1.76 −1.89 | 0.25 |
| N46 | 3.79 | 0.27 −3.58 −1.23 | 0.08 |
| N60 | 3.93 | −0.29 −0.46 −3.89 | 0.01 |
| N48 | 4.19 | 0.97 −3.50 −2.08 | 0.02 |

VASP's levels round the last filled one were these, in eV.

```
 k-point     1 :       0.2300   -0.2720    0.5000
  band No.  band energies     occupation
    323      -2.2818      2.00000
    324      -1.6996      2.00000
    325      -1.4305      2.00000
    326      -1.3980      2.00000
    327      -1.3546      2.00000
    328       0.0245      2.00000
    329       0.7784      0.00000
    330       0.7887      0.00000
    331       1.2468      0.00000
    332       2.0493      0.00000
    333       2.0886      0.00000
    334       2.5350      0.00000
```

The mean potential at the atoms differs from the perfect cell's so that +0.002 eV is added to each, and the perfect cell's highest filled level, 0.060 eV, is taken away. The shares are from VASP's projections on the atoms.

| Band | Level (eV) | Filling | Atoms spanned | Largest shares |
|---|---|---|---|---|
| 328 | −0.03 | 1.00 | 14.9 | C7 12%, C17 11%, C9 9% |
| 329 | 0.72 | 0.00 | 10.6 | C18 15%, C8 14%, C16 11% |

E_defect − E_perfect = −1022.3290 − (−1021.2124) = −1.117 eV.

With the second sampling of k the same atoms gave this.

```
   1 F= -.10229390E+04 E0= -.10229390E+04  d E =-.159381E-26
```

There the difference is −1022.9390 − (−1021.8253) = −1.114 eV. The error bar is √(0.003² + 0.006²), which is rounded to 0.01 eV.

Against the pure elements, with E_F = 0, E_f = −1.117 + (−8.703) − (−13.785) = 3.97 ± 0.01 eV. It becomes 3.97 + (−5.81) − (−1.50) = −0.34 eV when F-rich and 3.97 + (−5.00) − (−0.97) = −0.07 eV when F-poor.

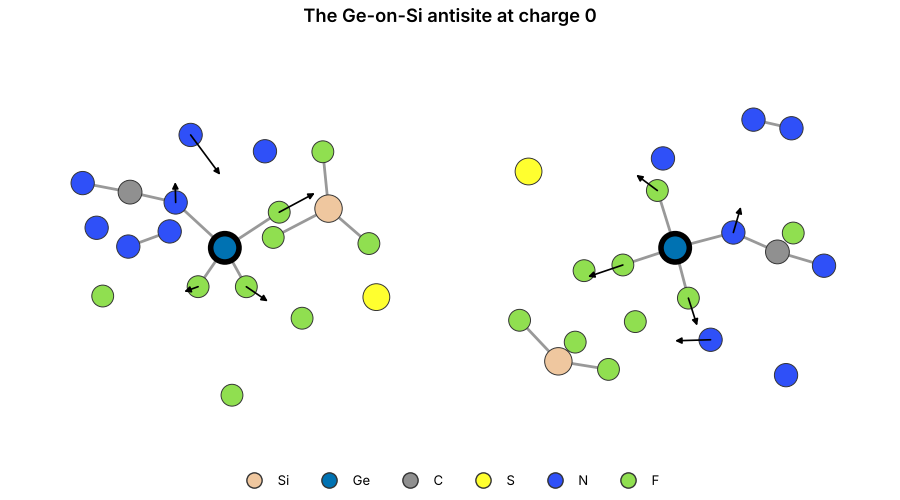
The relaxed atoms within 4.4 Å of the Ge-on-Si antisite at charge 0, in two views. The defect's own atom has a thick black ring. An arrow starts at an atom's new place and shows the move that brought it there, 5 times enlarged, where that is over 0.1 Å.

##### Charge −1

VASP printed this energy after each step of the relaxation, in eV, and then these last iterations.

```
   1 F= -.10200942E+04 E0= -.10200882E+04  d E =-.118485E-01  mag=     1.0000
   1 F= -.10199746E+04 E0= -.10199687E+04  d E =-.101997E+04  mag=     1.0000
   2 F= -.10207866E+04 E0= -.10207803E+04  d E =-.102079E+04  mag=     1.0000
   3 F= -.10204852E+04 E0= -.10204794E+04  d E =-.102049E+04  mag=     1.0000
   4 F= -.10210008E+04 E0= -.10209945E+04  d E =-.102100E+04  mag=     1.0000
   5 F= -.10201293E+04 E0= -.10201232E+04  d E =-.102013E+04  mag=     1.0000
   6 F= -.10213053E+04 E0= -.10212992E+04  d E =-.102131E+04  mag=     1.0000
   7 F= -.10207795E+04 E0= -.10207735E+04  d E =-.102078E+04  mag=     1.0000
   8 F= -.10213630E+04 E0= -.10213570E+04  d E =-.102136E+04  mag=     1.0000
   9 F= -.10208997E+04 E0= -.10208938E+04  d E =-.102090E+04  mag=     1.0000
  10 F= -.10213845E+04 E0= -.10213784E+04  d E =-.102138E+04  mag=     1.0000
  11 F= -.10210224E+04 E0= -.10210164E+04  d E =-.102102E+04  mag=     1.0000
  12 F= -.10167898E+04 E0= -.10167842E+04  d E =-.101679E+04  mag=     1.0000
  13 F= -.10206993E+04 E0= -.10206931E+04  d E =-.102070E+04  mag=     1.0000
  14 F= -.10211228E+04 E0= -.10211167E+04  d E =-.102112E+04  mag=     1.0000
  15 F= -.10211049E+04 E0= -.10210991E+04  d E =-.102110E+04  mag=     1.0000
  16 F= -.10202832E+04 E0= -.10202776E+04  d E =-.102028E+04  mag=     1.0000
  17 F= -.10212895E+04 E0= -.10212835E+04  d E =-.102129E+04  mag=     1.0000
   1 F= -.10212949E+04 E0= -.10212892E+04  d E =-.113564E-01  mag=     1.0000
   1 F= -.10213893E+04 E0= -.10213836E+04  d E =-.115784E-01  mag=     1.0000

       N       E                     dE             d eps       ncg     rms          rms(c)
DAV:   1    -0.102140144317E+04   -0.10214E+04   -0.63440E-02   824   0.132E-01    0.147E+00
DAV:   2    -0.102139314237E+04    0.83008E-02   -0.74674E-03  1024   0.159E-01    0.157E+00
DAV:   3    -0.102138897106E+04    0.41713E-02   -0.16553E-03   784   0.436E-02    0.135E+00
DAV:   4    -0.102138934755E+04   -0.37649E-03   -0.25627E-03   760   0.397E-02
   1 F= -.10213893E+04 E0= -.10213836E+04  d E =-.115784E-01  mag=     1.0000

  free  energy   TOTEN  =     -1021.38934755 eV
  energy  without entropy=    -1021.37776916  energy(sigma->0) =    -1021.38355835
```

It started from the perfect crystal's positions, with the bonds round one or two ions bent to hold the extra charge, slightly shaken. In 20 steps F fell by 1.30 eV, E0 ended at −1021.3836 eV, and the largest force ended at 0.651 eV/Å. The cell's moment is 1.00 μB.

Its atoms are C 1 to 20, N 21 to 60, F 61 to 100, Si 101 to 105, S 106 to 109, Ge 110 to 116 and Se 117 to 120. These are the relaxed atoms nearest to the defect, and any others that moved far or hold much spin, with the moments that VASP found in their spheres.

| Atom | From the defect (Å) | Offset x, y, z (Å) | Moved (Å) | Moment (μB) |
|---|---|---|---|---|
| Ge113 (the defect's) | 0.00 | 0.00 0.00 0.00 | 0.08 | 0.00 |
| F95 | 1.71 | 1.02 1.31 −0.41 | 0.23 | 0.00 |
| F83 | 1.71 | 0.84 −1.27 0.79 | 0.17 | 0.00 |
| F99 | 1.72 | −1.38 0.47 0.90 | 0.14 | 0.00 |
| N42 | 1.81 | −0.67 −0.73 −1.52 | 0.08 | 0.00 |
| F89 | 2.66 | 0.81 1.07 2.30 | 0.14 | 0.00 |
| C20 | 2.81 | −0.54 −0.56 −2.70 | 0.04 | 0.00 |
| F87 | 3.35 | 2.12 −0.84 −2.45 | 0.05 | 0.00 |
| F61 | 3.44 | −0.92 3.20 0.85 | 0.07 | 0.00 |
| N30 | 3.55 | −2.58 −2.43 0.15 | 0.06 | 0.00 |
| N34 | 3.77 | −2.66 1.66 −2.10 | 0.03 | 0.00 |
| N46 | 3.79 | 0.13 −3.55 −1.31 | 0.04 | 0.00 |
| N60 | 3.97 | −0.37 −0.53 −3.91 | 0.05 | 0.00 |
| N37 | 4.16 | 0.45 2.45 −3.33 | 0.03 | 0.00 |
| C8 | 7.56 | 5.34 −0.47 5.33 | 0.04 | 0.11 |
| C6 | 8.64 | 6.44 1.67 5.51 | 0.01 | 0.10 |

VASP's levels round the last filled one were these, in eV.

```
 spin component 1
 k-point     1 :       0.2300   -0.2720    0.5000
  band No.  band energies     occupation
    324      -1.8742      1.00000
    325      -1.5720      1.00000
    326      -1.0074      1.00000
    327      -0.9469      1.00000
    328      -0.1338      1.00000
    329       1.0028      0.67197
    330       1.0183      0.25794
    331       1.0300      0.07009
    332       2.3529      0.00000
    333       2.4579      0.00000
    334       2.5437      0.00000
    335       2.6243      0.00000
 spin component 2
 k-point     1 :       0.2300   -0.2720    0.5000
  band No.  band energies     occupation
    323      -1.9094      1.00000
    324      -1.8591      1.00000
    325      -1.5576      1.00000
    326      -0.8940      1.00000
    327      -0.8448      1.00000
    328      -0.1100      1.00000
    329       1.1041      0.00000
    330       1.5865      0.00000
    331       1.6107      0.00000
    332       2.3599      0.00000
    333       2.4659      0.00000
    334       2.5496      0.00000
```

The mean potential at the atoms differs from the perfect cell's so that −0.019 eV is added to each, and the perfect cell's highest filled level, 0.060 eV, is taken away. The shares are from VASP's projections on the atoms.

| Spin | Band | Level (eV) | Filling | Atoms spanned | Largest shares |
|---|---|---|---|---|---|
| up | 329 | 0.92 | 0.67 | 20.3 | C8 10%, C6 8%, S106 7% |
| up | 330 | 0.94 | 0.26 | 13.4 | C8 16%, C6 12%, S106 11% |
| down | 328 | −0.19 | 1.00 | 14.5 | C7 12%, C17 12%, C19 10% |
| down | 329 | 1.02 | 0.00 | 13 | C1 12%, C11 12%, S107 11% |

The orbital that holds the electron, or part of it, spans 13.4 atoms and lies near the conduction band's edge, so the electron has gone to the band. From this start the defect doesn't localise that carrier, so this isn't counted as a charge state of its own. The carrier is taken as free, which leaves out any weaker binding.

##### Charge −2, started with one Ge reduced by two

VASP printed this energy after each step of the relaxation, in eV, and then these last iterations.

```
   1 F= -.10141362E+04 E0= -.10141285E+04  d E =-.153565E-01
   1 F= -.10173122E+04 E0= -.10173028E+04  d E =-.101731E+04
   2 F= -.10171273E+04 E0= -.10171153E+04  d E =-.101713E+04
   1 F= -.10185597E+04 E0= -.10185498E+04  d E =-.199428E-01
   1 F= -.10191800E+04 E0= -.10191672E+04  d E =-.256063E-01
   1 F= -.10172712E+04 E0= -.10172621E+04  d E =-.182219E-01
   1 F= -.10195781E+04 E0= -.10195660E+04  d E =-.243566E-01
   1 F= -.10192460E+04 E0= -.10192362E+04  d E =-.194507E-01
   1 F= -.10197527E+04 E0= -.10197419E+04  d E =-.216117E-01
   1 F= -.10192798E+04 E0= -.10192688E+04  d E =-.220289E-01
   1 F= -.10199363E+04 E0= -.10199271E+04  d E =-.184350E-01
   1 F= -.10193527E+04 E0= -.10193447E+04  d E =-.159509E-01
   1 F= -.10199969E+04 E0= -.10199874E+04  d E =-.190201E-01
   1 F= -.10197024E+04 E0= -.10196932E+04  d E =-.184206E-01
   1 F= -.10200703E+04 E0= -.10200616E+04  d E =-.174642E-01
   1 F= -.10199693E+04 E0= -.10199606E+04  d E =-.173088E-01
   1 F= -.10201332E+04 E0= -.10201246E+04  d E =-.171793E-01
   1 F= -.10200740E+04 E0= -.10200653E+04  d E =-.172769E-01
   1 F= -.10201464E+04 E0= -.10201380E+04  d E =-.167962E-01
   1 F= -.10201131E+04 E0= -.10201042E+04  d E =-.176970E-01
   1 F= -.10201682E+04 E0= -.10201597E+04  d E =-.171071E-01
   1 F= -.10201777E+04 E0= -.10201696E+04  d E =-.161387E-01
   1 F= -.10201420E+04 E0= -.10201338E+04  d E =-.165353E-01
   1 F= -.10201886E+04 E0= -.10201802E+04  d E =-.167662E-01
   1 F= -.10201668E+04 E0= -.10201587E+04  d E =-.162409E-01
   1 F= -.10201932E+04 E0= -.10201851E+04  d E =-.162491E-01
   1 F= -.10201710E+04 E0= -.10201629E+04  d E =-.163350E-01
   1 F= -.10201950E+04 E0= -.10201865E+04  d E =-.169495E-01
   1 F= -.10201778E+04 E0= -.10201698E+04  d E =-.161710E-01
   1 F= -.10201812E+04 E0= -.10201731E+04  d E =-.162989E-01
   1 F= -.10201657E+04 E0= -.10201578E+04  d E =-.157846E-01
   1 F= -.10201718E+04 E0= -.10201637E+04  d E =-.161726E-01
   1 F= -.10201246E+04 E0= -.10201158E+04  d E =-.176831E-01
   1 F= -.10201950E+04 E0= -.10201867E+04  d E =-.166831E-01

       N       E                     dE             d eps       ncg     rms          rms(c)
...
DAV:  20    -0.102019576788E+04   -0.21326E-02   -0.50103E-03   608   0.970E-02    0.483E-01
DAV:  21    -0.102019443339E+04    0.13345E-02   -0.32287E-03   440   0.527E-02    0.326E-01
DAV:  22    -0.102019512088E+04   -0.68750E-03   -0.24336E-04   424   0.312E-02    0.373E-01
DAV:  23    -0.102019461275E+04    0.50813E-03   -0.59694E-04   392   0.170E-02    0.234E-01
DAV:  24    -0.102019488083E+04   -0.26807E-03   -0.49143E-03   392   0.359E-02    0.176E-01
DAV:  25    -0.102019501518E+04   -0.13435E-03   -0.50266E-04   424   0.431E-02
   1 F= -.10201950E+04 E0= -.10201867E+04  d E =-.166831E-01

  free  energy   TOTEN  =     -1020.19501518 eV
  energy  without entropy=    -1020.17833206  energy(sigma->0) =    -1020.18667362
```

It started from the atoms of charge 0, with that cation's neighbours pushed out. In 34 steps F fell by 6.06 eV, E0 ended at −1020.1867 eV, and the largest force ended at 0.197 eV/Å. Its electrons are even in number, and this run had no unpaired spins.

Its atoms are C 1 to 20, N 21 to 60, F 61 to 100, Si 101 to 105, S 106 to 109, Ge 110 to 116 and Se 117 to 120. These are the relaxed atoms nearest to the defect, and any others that moved far.

| Atom | From the defect (Å) | Offset x, y, z (Å) | Moved (Å) |
|---|---|---|---|
| Ge113 (the defect's) | 0.00 | 0.00 0.00 0.00 | 0.11 |
| F95 | 1.72 | 1.00 1.32 −0.44 | 0.18 |
| F83 | 1.72 | 0.86 −1.23 0.84 | 0.18 |
| F99 | 1.72 | −1.40 0.49 0.87 | 0.25 |
| N42 | 1.81 | −0.60 −0.81 −1.50 | 0.19 |
| F89 | 2.63 | 0.83 1.13 2.23 | 0.16 |
| C20 | 2.78 | −0.49 −0.54 −2.68 | 0.07 |
| F87 | 3.43 | 2.24 −0.84 −2.46 | 0.05 |
| F61 | 3.49 | −0.89 3.27 0.84 | 0.07 |
| N30 | 3.52 | −2.50 −2.47 0.18 | 0.12 |
| N34 | 3.64 | −2.52 1.76 −1.94 | 0.24 |
| N46 | 3.84 | 0.26 −3.61 −1.28 | 0.11 |
| N60 | 3.92 | −0.32 −0.42 −3.89 | 0.08 |
| F73 | 4.20 | 3.27 2.37 1.16 | 0.12 |
| F94 | 4.91 | 2.76 0.15 4.05 | 0.32 |

VASP's levels round the last filled one were these, in eV.

```
 k-point     1 :       0.2300   -0.2720    0.5000
  band No.  band energies     occupation
    324      -1.6614      2.00000
    325      -1.4094      2.00000
    326      -0.9158      2.00000
    327      -0.8743      2.00000
    328       0.2156      2.00000
    329       1.2603      1.56723
    330       1.2826      0.43016
    331       1.3140      0.00261
    332       2.4114      0.00000
    333       2.4789      0.00000
    334       2.6580      0.00000
    335       2.7066      0.00000
```

The mean potential at the atoms differs from the perfect cell's so that −0.060 eV is added to each, and the perfect cell's highest filled level, 0.060 eV, is taken away. The shares are from VASP's projections on the atoms.

| Band | Level (eV) | Filling | Atoms spanned | Largest shares |
|---|---|---|---|---|
| 329 | 1.14 | 0.78 | 19.7 | C18 10%, C16 9%, C8 9% |
| 330 | 1.16 | 0.22 | 21.1 | C1 8%, C11 8%, S107 8% |

The orbital that holds the electron, or part of it, spans 21.1 atoms and lies near the conduction band's edge, so the electron has gone to the band. From this start the defect doesn't localise that carrier, so this isn't counted as a charge state of its own. The carrier is taken as free, which leaves out any weaker binding.

##### Its transition levels

Only charge 0 counts as a state of its own, so no level is found.

#### The Ge-on-C antisite, on site C8

##### Charge +2, started with one S oxidised by two

VASP printed this energy after each step of the relaxation, in eV, and then these last iterations.

```
   1 F= -.99330359E+03 E0= -.99329782E+03  d E =-.115300E-01
   1 F= -.10100334E+04 E0= -.10100251E+04  d E =-.101003E+04
   2 F= -.10149354E+04 E0= -.10149354E+04  d E =-.101494E+04
   3 F= -.10178775E+04 E0= -.10178694E+04  d E =-.101788E+04
   4 F= -.10201759E+04 E0= -.10201679E+04  d E =-.102018E+04
   5 F= -.10225724E+04 E0= -.10225647E+04  d E =-.102257E+04
   6 F= -.10235468E+04 E0= -.10235408E+04  d E =-.102355E+04
   1 F= -.10238113E+04 E0= -.10238054E+04  d E =-.118468E-01
   1 F= -.10234407E+04 E0= -.10234351E+04  d E =-.112029E-01
   1 F= -.10243764E+04 E0= -.10243717E+04  d E =-.953979E-02
   1 F= -.10246522E+04 E0= -.10246471E+04  d E =-.101713E-01
   1 F= -.10224424E+04 E0= -.10224352E+04  d E =-.143767E-01
   1 F= -.10246765E+04 E0= -.10246723E+04  d E =-.845304E-02
   1 F= -.10239208E+04 E0= -.10239164E+04  d E =-.876538E-02
   1 F= -.10247030E+04 E0= -.10246975E+04  d E =-.109349E-01
   1 F= -.10241674E+04 E0= -.10241632E+04  d E =-.843438E-02
   1 F= -.10248722E+04 E0= -.10248661E+04  d E =-.123381E-01
   1 F= -.10245463E+04 E0= -.10245427E+04  d E =-.708315E-02
   1 F= -.10248745E+04 E0= -.10248692E+04  d E =-.105464E-01
   1 F= -.10247242E+04 E0= -.10247202E+04  d E =-.816150E-02
   1 F= -.10249811E+04 E0= -.10249795E+04  d E =-.322673E-02
   1 F= -.10248934E+04 E0= -.10248894E+04  d E =-.789060E-02
   1 F= -.10250247E+04 E0= -.10250223E+04  d E =-.479663E-02
   1 F= -.10250136E+04 E0= -.10250091E+04  d E =-.902516E-02
   1 F= -.10249562E+04 E0= -.10249532E+04  d E =-.615221E-02
   1 F= -.10250718E+04 E0= -.10250685E+04  d E =-.648490E-02
   1 F= -.10249876E+04 E0= -.10249836E+04  d E =-.808152E-02
   1 F= -.10250762E+04 E0= -.10250719E+04  d E =-.865470E-02
   1 F= -.10250660E+04 E0= -.10250610E+04  d E =-.988901E-02
   1 F= -.10250597E+04 E0= -.10250554E+04  d E =-.846674E-02
   1 F= -.10250278E+04 E0= -.10250240E+04  d E =-.757123E-02
   1 F= -.10251036E+04 E0= -.10250984E+04  d E =-.103822E-01
   1 F= -.10250741E+04 E0= -.10250694E+04  d E =-.952347E-02
   1 F= -.10251184E+04 E0= -.10251150E+04  d E =-.682119E-02
   1 F= -.10250858E+04 E0= -.10250815E+04  d E =-.843854E-02
   1 F= -.10251229E+04 E0= -.10251187E+04  d E =-.839199E-02
   1 F= -.10251189E+04 E0= -.10251141E+04  d E =-.961786E-02
   1 F= -.10251225E+04 E0= -.10251186E+04  d E =-.788448E-02
   1 F= -.10251151E+04 E0= -.10251114E+04  d E =-.748346E-02
   1 F= -.10251219E+04 E0= -.10251171E+04  d E =-.962739E-02
   1 F= -.10251071E+04 E0= -.10251026E+04  d E =-.907186E-02
   1 F= -.10251232E+04 E0= -.10251209E+04  d E =-.473173E-02

       N       E                     dE             d eps       ncg     rms          rms(c)
...
DAV:  12    -0.102514995231E+04   -0.10562E-01   -0.15530E-02   712   0.260E-01    0.871E-01
DAV:  13    -0.102514307581E+04    0.68765E-02   -0.23125E-03   672   0.133E-01    0.840E-01
DAV:  14    -0.102513284450E+04    0.10231E-01   -0.28285E-03   456   0.114E-01    0.774E-01
DAV:  15    -0.102511953577E+04    0.13309E-01   -0.29356E-02   784   0.207E-01    0.166E-01
DAV:  16    -0.102512319704E+04   -0.36613E-02   -0.28231E-03   648   0.983E-02    0.298E-01
DAV:  17    -0.102512324948E+04   -0.52440E-04   -0.29599E-04   376   0.305E-02
   1 F= -.10251232E+04 E0= -.10251209E+04  d E =-.473173E-02

  free  energy   TOTEN  =     -1025.12324948 eV
  energy  without entropy=    -1025.11851776  energy(sigma->0) =    -1025.12088362
```

It started from the atoms of charge 0, with that cation's neighbours drawn in. In 42 steps F fell by 31.82 eV, E0 ended at −1025.1209 eV, and the largest force ended at 0.381 eV/Å. Its electrons are even in number, and this run had no unpaired spins.

Its atoms are C 1 to 19, N 20 to 59, F 60 to 99, Si 100 to 105, S 106 to 109, Ge 110 to 116 and Se 117 to 120. These are the relaxed atoms nearest to the defect, and any others that moved far.

| Atom | From the defect (Å) | Offset x, y, z (Å) | Moved (Å) |
|---|---|---|---|
| Ge113 (the defect's) | 0.00 | 0.00 0.00 0.00 | 0.90 |
| F77 | 1.73 | −0.99 −1.04 0.96 | 1.00 |
| C15 | 1.93 | 0.42 1.62 0.96 | 0.48 |
| F73 | 1.95 | −1.60 0.59 −0.95 | 0.52 |
| S108 | 2.08 | 1.54 −0.62 −1.25 | 0.49 |
| C16 | 2.79 | 1.52 2.28 0.53 | 0.38 |
| Se118 | 3.20 | −0.85 2.11 2.25 | 0.40 |
| Ge114 | 3.27 | 2.77 1.51 −0.88 | 0.44 |
| N35 | 3.28 | −1.56 −2.28 −1.77 | 0.27 |
| F76 | 3.60 | 0.54 2.94 −1.99 | 0.34 |
| Ge110 | 3.69 | −3.17 1.67 −0.90 | 0.18 |
| F84 | 3.69 | 0.96 −3.12 1.73 | 0.14 |
| F89 | 3.76 | −2.06 3.04 −0.82 | 0.37 |
| N44 | 3.85 | 0.71 −0.88 3.68 | 0.20 |
| N34 | 4.12 | −3.10 −0.50 2.67 | 0.48 |
| F93 | 4.13 | 4.09 0.57 −0.19 | 0.59 |
| F88 | 4.19 | 2.93 1.43 −2.63 | 0.44 |
| N37 | 4.37 | −2.22 −3.09 −2.14 | 0.40 |
| S106 | 4.39 | −4.31 −0.48 −0.71 | 0.44 |
| N28 | 4.40 | −3.12 −1.61 2.66 | 0.45 |
| F69 | 4.87 | 3.69 3.05 −0.87 | 0.45 |
| N26 | 5.84 | −3.24 2.27 4.29 | 0.37 |
| N24 | 7.11 | −5.91 −0.77 3.88 | 0.33 |
| N50 | 7.61 | 6.08 −0.92 4.48 | 0.32 |

These pairs are much closer than any of their kind in the perfect crystal: Ge–S at 2.08 Å.

VASP's levels round the last filled one were these, in eV.

```
 k-point     1 :       0.2300   -0.2720    0.5000
  band No.  band energies     occupation
    322      -2.0772      2.00000
    323      -2.0374      2.00000
    324      -1.8191      2.00000
    325      -1.5016      2.00000
    326      -1.0596      2.00000
    327      -0.8765      1.92287
    328      -0.8265      0.07713
    329       0.0106      0.00000
    330       0.8411      0.00000
    331       1.7860      0.00000
    332       2.0794      0.00000
    333       2.2032      0.00000
```

The mean potential at the atoms differs from the perfect cell's so that +0.068 eV is added to each, and the perfect cell's highest filled level, 0.060 eV, is taken away. The shares are from VASP's projections on the atoms.

| Band | Level (eV) | Filling | Atoms spanned | Largest shares |
|---|---|---|---|---|
| 327 | −0.87 | 0.96 | 7.6 | Se117 23%, Se118 19%, S108 12% |
| 328 | −0.82 | 0.04 | 15.1 | C17 13%, C7 13%, C18 9% |

The orbital that holds the hole, or part of it, spans 15.1 atoms and lies near the valence band's edge, so the hole has gone to the band. From this start the defect doesn't localise that carrier, so this isn't counted as a charge state of its own. The carrier is taken as free, which leaves out any weaker binding.

##### Charge 0

VASP printed this energy after each step of the relaxation, in eV, and then these last iterations.

```
   1 F= -.10250517E+04 E0= -.10250513E+04  d E =-.621853E-03
   1 F= -.10242442E+04 E0= -.10242442E+04  d E =-.102424E+04
   2 F= -.10253801E+04 E0= -.10253801E+04  d E =-.102538E+04
   3 F= -.10249984E+04 E0= -.10249984E+04  d E =-.102500E+04
   4 F= -.10257976E+04 E0= -.10257976E+04  d E =-.102580E+04
   5 F= -.10256571E+04 E0= -.10256571E+04  d E =-.102566E+04
   6 F= -.10259297E+04 E0= -.10259297E+04  d E =-.102593E+04
   7 F= -.10258057E+04 E0= -.10258057E+04  d E =-.102581E+04
   8 F= -.10259749E+04 E0= -.10259749E+04  d E =-.102597E+04
   9 F= -.10259175E+04 E0= -.10259175E+04  d E =-.102592E+04
  10 F= -.10259999E+04 E0= -.10259999E+04  d E =-.102600E+04
  11 F= -.10259358E+04 E0= -.10259358E+04  d E =-.102594E+04
  12 F= -.10260277E+04 E0= -.10260277E+04  d E =-.102603E+04
  13 F= -.10259920E+04 E0= -.10259920E+04  d E =-.102599E+04
  14 F= -.10260375E+04 E0= -.10260375E+04  d E =-.102604E+04
  15 F= -.10260118E+04 E0= -.10260118E+04  d E =-.102601E+04
  16 F= -.10260451E+04 E0= -.10260451E+04  d E =-.102605E+04
  17 F= -.10260297E+04 E0= -.10260297E+04  d E =-.102603E+04
  18 F= -.10260361E+04 E0= -.10260361E+04  d E =-.102604E+04
  19 F= -.10259812E+04 E0= -.10259812E+04  d E =-.102598E+04
  20 F= -.10260471E+04 E0= -.10260471E+04  d E =-.102605E+04
  21 F= -.10260344E+04 E0= -.10260344E+04  d E =-.102603E+04
  22 F= -.10260503E+04 E0= -.10260503E+04  d E =-.102605E+04
  23 F= -.10260433E+04 E0= -.10260433E+04  d E =-.102604E+04
   1 F= -.10260433E+04 E0= -.10260433E+04  d E =-.131404E-10

       N       E                     dE             d eps       ncg     rms          rms(c)
DAV:   1    -0.102604335864E+04   -0.10260E+04   -0.68086E-04   488   0.103E-01    0.336E-02
DAV:   2    -0.102604336535E+04   -0.67118E-05   -0.24272E-04   384   0.386E-02    0.237E-02
DAV:   3    -0.102604334311E+04    0.22242E-04   -0.11177E-04   376   0.299E-02    0.114E-02
DAV:   4    -0.102604332995E+04    0.13155E-04   -0.26550E-05   376   0.141E-02
   1 F= -.10260433E+04 E0= -.10260433E+04  d E =-.131404E-10

  free  energy   TOTEN  =     -1026.04332995 eV
  energy  without entropy=    -1026.04332995  energy(sigma->0) =    -1026.04332995
```

At this charge every ion could keep its nominal one. It started from PET-MAD's structure, slightly shaken. In 25 steps F fell by 0.99 eV, E0 ended at −1026.0433 eV, and the largest force ended at 0.233 eV/Å. Its electrons are even in number, and this run had no unpaired spins.

Its atoms are C 1 to 19, N 20 to 59, F 60 to 99, Si 100 to 105, S 106 to 109, Ge 110 to 116 and Se 117 to 120. These are the relaxed atoms nearest to the defect, and any others that moved far.

| Atom | From the defect (Å) | Offset x, y, z (Å) | Moved (Å) |
|---|---|---|---|
| Ge113 (the defect's) | 0.00 | 0.00 0.00 0.00 | 0.77 |
| F77 | 1.73 | −0.86 −1.15 0.97 | 0.81 |
| C15 | 1.92 | 0.41 1.59 0.98 | 0.39 |
| F73 | 2.00 | −1.77 0.51 −0.78 | 0.38 |
| S108 | 2.07 | 1.45 −0.52 −1.39 | 0.52 |
| C16 | 2.77 | 1.49 2.27 0.54 | 0.28 |
| Se118 | 3.22 | −0.90 2.08 2.29 | 0.39 |
| Ge114 | 3.26 | 2.70 1.58 −0.89 | 0.32 |
| N35 | 3.35 | −1.64 −2.33 −1.76 | 0.23 |
| F76 | 3.60 | 0.26 3.04 −1.91 | 0.13 |
| F84 | 3.76 | 0.84 −3.24 1.72 | 0.13 |
| Ge110 | 3.77 | −3.31 1.59 −0.84 | 0.18 |
| F89 | 3.81 | −2.24 3.00 −0.75 | 0.34 |
| N44 | 3.93 | 0.66 −0.96 3.75 | 0.08 |
| F93 | 4.10 | 4.04 0.53 −0.44 | 0.38 |
| N28 | 4.39 | −3.16 −1.61 2.58 | 0.35 |
| S106 | 4.59 | −4.49 −0.55 −0.74 | 0.37 |
| F69 | 4.88 | 3.74 3.05 −0.72 | 0.32 |
| N26 | 5.84 | −3.32 2.19 4.28 | 0.35 |

These pairs are much closer than any of their kind in the perfect crystal: Ge–S at 2.07 Å.

VASP's levels round the last filled one were these, in eV.

```
 k-point     1 :       0.2300   -0.2720    0.5000
  band No.  band energies     occupation
    323      -1.8356      2.00000
    324      -1.5737      2.00000
    325      -1.5406      2.00000
    326      -1.2642      2.00000
    327      -1.1268      2.00000
    328       0.1504      2.00000
    329       0.3359      0.00000
    330       1.3795      0.00000
    331       1.7913      0.00000
    332       2.1042      0.00000
    333       2.2690      0.00000
    334       2.4538      0.00000
```

The mean potential at the atoms differs from the perfect cell's so that −0.059 eV is added to each, and the perfect cell's highest filled level, 0.060 eV, is taken away. The shares are from VASP's projections on the atoms.

| Band | Level (eV) | Filling | Atoms spanned | Largest shares |
|---|---|---|---|---|
| 328 | 0.03 | 1.00 | 14.6 | C17 12%, C7 11%, C18 9% |
| 329 | 0.22 | 0.00 | 5.6 | C8 29%, C6 21%, S106 15% |

E_defect − E_perfect = −1026.0433 − (−1021.2124) = −4.831 eV.

With the second sampling of k the same atoms gave this.

```
   1 F= -.10266344E+04 E0= -.10266344E+04  d E =-.602644E-38
```

There the difference is −1026.6344 − (−1021.8253) = −4.809 eV. The error bar is √(0.022² + 0.013²), which is rounded to 0.03 eV.

Against the pure elements, with E_F = 0, E_f = −4.831 − (−13.785) + (−9.865) = −0.91 ± 0.03 eV. It becomes −0.91 − (−1.50) + (0.18) = 0.77 eV when F-rich and −0.91 − (−0.97) + (0.18) = 0.24 eV when F-poor.

##### Charge −2, started with one Ge reduced by two

VASP printed this energy after each step of the relaxation, in eV, and then these last iterations.

```
   1 F= -.10213922E+04 E0= -.10213813E+04  d E =-.217493E-01
   1 F= -.10230788E+04 E0= -.10230686E+04  d E =-.102308E+04
   2 F= -.10235306E+04 E0= -.10235211E+04  d E =-.102353E+04
   3 F= -.10214112E+04 E0= -.10214046E+04  d E =-.102141E+04
   4 F= -.10236730E+04 E0= -.10236638E+04  d E =-.102367E+04
   5 F= -.10235574E+04 E0= -.10235475E+04  d E =-.102356E+04
   6 F= -.10238046E+04 E0= -.10237951E+04  d E =-.102380E+04
   7 F= -.10234630E+04 E0= -.10234538E+04  d E =-.102346E+04
   8 F= -.10238390E+04 E0= -.10238301E+04  d E =-.102384E+04
   9 F= -.10236100E+04 E0= -.10236016E+04  d E =-.102361E+04
  10 F= -.10239519E+04 E0= -.10239432E+04  d E =-.102395E+04
  11 F= -.10235966E+04 E0= -.10235875E+04  d E =-.102360E+04
  12 F= -.10239532E+04 E0= -.10239448E+04  d E =-.102395E+04
  13 F= -.10238396E+04 E0= -.10238307E+04  d E =-.102384E+04
  14 F= -.10239961E+04 E0= -.10239875E+04  d E =-.102400E+04
  15 F= -.10239413E+04 E0= -.10239330E+04  d E =-.102394E+04
  16 F= -.10240140E+04 E0= -.10240055E+04  d E =-.102401E+04
  17 F= -.10239649E+04 E0= -.10239561E+04  d E =-.102396E+04
  18 F= -.10240290E+04 E0= -.10240204E+04  d E =-.102403E+04
  19 F= -.10240131E+04 E0= -.10240044E+04  d E =-.102401E+04
  20 F= -.10240321E+04 E0= -.10240237E+04  d E =-.102403E+04
  21 F= -.10239965E+04 E0= -.10239882E+04  d E =-.102400E+04
  22 F= -.10240574E+04 E0= -.10240488E+04  d E =-.102406E+04
  23 F= -.10240728E+04 E0= -.10240643E+04  d E =-.102407E+04
  24 F= -.10240630E+04 E0= -.10240547E+04  d E =-.102406E+04
  25 F= -.10240901E+04 E0= -.10240820E+04  d E =-.102409E+04
  26 F= -.10240650E+04 E0= -.10240570E+04  d E =-.102406E+04
  27 F= -.10241002E+04 E0= -.10240922E+04  d E =-.102410E+04
  28 F= -.10241175E+04 E0= -.10241098E+04  d E =-.102412E+04
  29 F= -.10241473E+04 E0= -.10241403E+04  d E =-.102415E+04
  30 F= -.10241684E+04 E0= -.10241643E+04  d E =-.102417E+04
  31 F= -.10239613E+04 E0= -.10239609E+04  d E =-.102396E+04
  32 F= -.10241631E+04 E0= -.10241582E+04  d E =-.102416E+04
  33 F= -.10241676E+04 E0= -.10241627E+04  d E =-.102417E+04
  34 F= -.10242055E+04 E0= -.10242001E+04  d E =-.102421E+04
  35 F= -.10242308E+04 E0= -.10242308E+04  d E =-.102423E+04
  36 F= -.10243154E+04 E0= -.10243154E+04  d E =-.102432E+04
   1 F= -.10241892E+04 E0= -.10241864E+04  d E =-.555026E-02
   1 F= -.10242892E+04 E0= -.10242842E+04  d E =-.996212E-02
   1 F= -.10242364E+04 E0= -.10242322E+04  d E =-.838757E-02
   1 F= -.10243260E+04 E0= -.10243214E+04  d E =-.913787E-02
   1 F= -.10243146E+04 E0= -.10243100E+04  d E =-.910120E-02
   1 F= -.10243480E+04 E0= -.10243435E+04  d E =-.883548E-02
   1 F= -.10243402E+04 E0= -.10243371E+04  d E =-.622817E-02
   1 F= -.10243644E+04 E0= -.10243609E+04  d E =-.684622E-02
   1 F= -.10243431E+04 E0= -.10243401E+04  d E =-.615042E-02
   1 F= -.10243878E+04 E0= -.10243843E+04  d E =-.714714E-02
   1 F= -.10243870E+04 E0= -.10243845E+04  d E =-.495575E-02
   1 F= -.10244003E+04 E0= -.10243996E+04  d E =-.136407E-02
   1 F= -.10243940E+04 E0= -.10243912E+04  d E =-.560578E-02
   1 F= -.10244048E+04 E0= -.10244029E+04  d E =-.389981E-02
   1 F= -.10244030E+04 E0= -.10244013E+04  d E =-.349272E-02
   1 F= -.10244165E+04 E0= -.10244144E+04  d E =-.426049E-02
   1 F= -.10244041E+04 E0= -.10244019E+04  d E =-.438902E-02
   1 F= -.10244278E+04 E0= -.10244241E+04  d E =-.749703E-02
   1 F= -.10244099E+04 E0= -.10244086E+04  d E =-.256040E-02
   1 F= -.10244377E+04 E0= -.10244365E+04  d E =-.250012E-02
   1 F= -.10244192E+04 E0= -.10244188E+04  d E =-.865596E-03
   1 F= -.10244464E+04 E0= -.10244454E+04  d E =-.195909E-02
   1 F= -.10244424E+04 E0= -.10244424E+04  d E =-.157228E-18

       N       E                     dE             d eps       ncg     rms          rms(c)
...
DAV:   5    -0.102449817280E+04    0.35736E-01   -0.49403E-01   760   0.147E+00    0.122E+00
DAV:   6    -0.102448375484E+04    0.14418E-01   -0.99103E-02   800   0.757E-01    0.871E-01
DAV:   7    -0.102446715749E+04    0.16597E-01   -0.21132E-02   848   0.424E-01    0.561E-01
DAV:   8    -0.102444836507E+04    0.18792E-01   -0.19488E-02   896   0.485E-01    0.307E-01
DAV:   9    -0.102444264435E+04    0.57207E-02   -0.10106E-02   720   0.280E-01    0.261E-01
DAV:  10    -0.102444241085E+04    0.23350E-03   -0.15691E-03   672   0.830E-02
   1 F= -.10244424E+04 E0= -.10244424E+04  d E =-.157228E-18

  free  energy   TOTEN  =     -1024.44241085 eV
  energy  without entropy=    -1024.44241085  energy(sigma->0) =    -1024.44241085
```

It started from the atoms of charge 0, with that cation's neighbours pushed out. In 60 steps F fell by 3.05 eV, E0 ended at −1024.4424 eV, and the largest force ended at 0.429 eV/Å. Its electrons are even in number, and this run had no unpaired spins.

Its atoms are C 1 to 19, N 20 to 59, F 60 to 99, Si 100 to 105, S 106 to 109, Ge 110 to 116 and Se 117 to 120. These are the relaxed atoms nearest to the defect, and any others that moved far.

| Atom | From the defect (Å) | Offset x, y, z (Å) | Moved (Å) |
|---|---|---|---|
| Ge113 (the defect's) | 0.00 | 0.00 0.00 0.00 | 0.88 |
| F73 | 1.74 | −1.07 0.24 −1.35 | 1.78 |
| F77 | 1.75 | −0.96 −1.05 1.02 | 0.74 |
| C15 | 1.95 | 0.28 1.63 1.03 | 0.37 |
| S108 | 2.12 | 1.91 −0.69 −0.62 | 0.61 |
| C16 | 2.80 | 1.44 2.26 0.83 | 0.18 |
| Ge114 | 3.21 | 2.76 1.56 −0.51 | 0.21 |
| Se118 | 3.26 | −1.17 2.16 2.14 | 0.51 |
| F76 | 3.38 | −0.08 3.04 −1.48 | 0.19 |
| N35 | 3.52 | −1.96 −2.57 −1.39 | 0.56 |
| F88 | 3.79 | 2.48 1.78 −2.25 | 0.12 |
| Ge110 | 3.85 | −3.50 1.54 −0.47 | 0.29 |
| F98 | 3.86 | 0.36 1.04 −3.70 | 0.15 |
| N54 | 4.07 | 3.13 −0.52 2.55 | 0.16 |
| F89 | 4.36 | −2.80 3.25 −0.77 | 0.32 |
| N37 | 4.54 | −2.92 −3.03 −1.72 | 0.46 |
| F82 | 4.72 | 2.52 −0.42 −3.97 | 0.36 |
| F92 | 4.79 | −1.86 2.82 −3.39 | 0.33 |
| N57 | 5.22 | 3.96 −2.91 −1.77 | 0.31 |
| S106 | 5.31 | −5.26 −0.65 −0.39 | 0.37 |
| F60 | 5.44 | 0.40 3.83 −3.85 | 0.31 |
| C6 | 5.60 | −5.06 2.31 0.67 | 0.31 |
| Se119 | 5.76 | 3.47 −4.43 1.20 | 0.35 |
| F65 | 5.83 | −1.24 5.14 −2.46 | 0.37 |

These pairs are much closer than any of their kind in the perfect crystal: Ge–S at 2.12 Å.

VASP's levels round the last filled one were these, in eV.

```
 k-point     1 :       0.2300   -0.2720    0.5000
  band No.  band energies     occupation
    324      -0.9946      2.00000
    325      -0.9073      2.00000
    326      -0.5442      2.00000
    327      -0.3798      2.00000
    328      -0.3447      2.00000
    329       0.5506      2.00000
    330       0.8116      0.00000
    331       2.3316      0.00000
    332       2.3945      0.00000
    333       2.4570      0.00000
    334       2.6762      0.00000
    335       2.6859      0.00000
```

The mean potential at the atoms differs from the perfect cell's so that −0.092 eV is added to each, and the perfect cell's highest filled level, 0.060 eV, is taken away. The shares are from VASP's projections on the atoms.

| Band | Level (eV) | Filling | Atoms spanned | Largest shares |
|---|---|---|---|---|
| 329 | 0.40 | 1.00 | 4.9 | Ge110 39%, S106 15%, F89 10% |
| 330 | 0.66 | 0.00 | 13 | C1 12%, C11 11%, S109 11% |

The orbital that holds the electron, or part of it, spans 4.9 atoms and lies near the conduction band's edge, so the electron has gone to the band. From this start the defect doesn't localise that carrier, so this isn't counted as a charge state of its own. The carrier is taken as free, which leaves out any weaker binding.

##### Its transition levels

Only charge 0 counts as a state of its own, so no level is found.

#### The Ge-on-Se antisite, on site Se2

##### Charge 0

VASP printed this energy after each step of the relaxation, in eV, and then these last iterations.

```
   1 F= -.10174331E+04 E0= -.10174331E+04  d E =-.117315E-10
   1 F= -.10161512E+04 E0= -.10161512E+04  d E =-.101615E+04
   2 F= -.10182412E+04 E0= -.10182412E+04  d E =-.101824E+04
   3 F= -.10182417E+04 E0= -.10182417E+04  d E =-.101824E+04
   4 F= -.10181899E+04 E0= -.10181899E+04  d E =-.101819E+04
   5 F= -.10188010E+04 E0= -.10188010E+04  d E =-.101880E+04
   6 F= -.10186555E+04 E0= -.10186555E+04  d E =-.101866E+04
   7 F= -.10191679E+04 E0= -.10191679E+04  d E =-.101917E+04
   8 F= -.10192107E+04 E0= -.10192107E+04  d E =-.101921E+04
   9 F= -.10182675E+04 E0= -.10182675E+04  d E =-.101827E+04
  10 F= -.10193239E+04 E0= -.10193239E+04  d E =-.101932E+04
  11 F= -.10186685E+04 E0= -.10186685E+04  d E =-.101867E+04
  12 F= -.10193261E+04 E0= -.10193261E+04  d E =-.101933E+04
  13 F= -.10191980E+04 E0= -.10191980E+04  d E =-.101920E+04
  14 F= -.10194324E+04 E0= -.10194324E+04  d E =-.101943E+04
  15 F= -.10192998E+04 E0= -.10192998E+04  d E =-.101930E+04
  16 F= -.10194782E+04 E0= -.10194782E+04  d E =-.101948E+04
  17 F= -.10192496E+04 E0= -.10192496E+04  d E =-.101925E+04
  18 F= -.10195146E+04 E0= -.10195146E+04  d E =-.101951E+04
  19 F= -.10194359E+04 E0= -.10194359E+04  d E =-.101944E+04
  20 F= -.10195459E+04 E0= -.10195459E+04  d E =-.101955E+04
  21 F= -.10195027E+04 E0= -.10195027E+04  d E =-.101950E+04
  22 F= -.10195683E+04 E0= -.10195683E+04  d E =-.101957E+04
  23 F= -.10195662E+04 E0= -.10195662E+04  d E =-.101957E+04
  24 F= -.10195758E+04 E0= -.10195758E+04  d E =-.101958E+04
  25 F= -.10195769E+04 E0= -.10195769E+04  d E =-.101958E+04
  26 F= -.10195792E+04 E0= -.10195792E+04  d E =-.101958E+04
  27 F= -.10195728E+04 E0= -.10195728E+04  d E =-.101957E+04
  28 F= -.10195716E+04 E0= -.10195716E+04  d E =-.101957E+04
  29 F= -.10195439E+04 E0= -.10195439E+04  d E =-.101954E+04
  30 F= -.10196054E+04 E0= -.10196054E+04  d E =-.101961E+04
  31 F= -.10195771E+04 E0= -.10195771E+04  d E =-.101958E+04
  32 F= -.10196164E+04 E0= -.10196164E+04  d E =-.101962E+04
  33 F= -.10196053E+04 E0= -.10196053E+04  d E =-.101961E+04
  34 F= -.10196195E+04 E0= -.10196195E+04  d E =-.101962E+04
  35 F= -.10195896E+04 E0= -.10195896E+04  d E =-.101959E+04
  36 F= -.10196308E+04 E0= -.10196308E+04  d E =-.101963E+04
  37 F= -.10196155E+04 E0= -.10196155E+04  d E =-.101962E+04
  38 F= -.10196307E+04 E0= -.10196307E+04  d E =-.101963E+04
  39 F= -.10196043E+04 E0= -.10196043E+04  d E =-.101960E+04
  40 F= -.10196342E+04 E0= -.10196342E+04  d E =-.101963E+04
  41 F= -.10196314E+04 E0= -.10196314E+04  d E =-.101963E+04
  42 F= -.10196345E+04 E0= -.10196345E+04  d E =-.101963E+04
  43 F= -.10196303E+04 E0= -.10196303E+04  d E =-.101963E+04
   1 F= -.10196303E+04 E0= -.10196303E+04  d E =-.707667E-31

       N       E                     dE             d eps       ncg     rms          rms(c)
DAV:   1    -0.101963029492E+04   -0.10196E+04   -0.77112E-04   520   0.968E-02    0.376E-02
DAV:   2    -0.101963026738E+04    0.27546E-04   -0.25517E-04   384   0.418E-02    0.232E-02
DAV:   3    -0.101963025247E+04    0.14907E-04   -0.19373E-04   392   0.341E-02    0.118E-02
DAV:   4    -0.101963025093E+04    0.15344E-05   -0.34976E-05   376   0.164E-02
   1 F= -.10196303E+04 E0= -.10196303E+04  d E =-.707667E-31

  free  energy   TOTEN  =     -1019.63025093 eV
  energy  without entropy=    -1019.63025093  energy(sigma->0) =    -1019.63025093
```

At this charge every ion could keep its nominal one. It started from PET-MAD's structure, slightly shaken. In 45 steps F fell by 2.20 eV, E0 ended at −1019.6303 eV, and the largest force ended at 0.438 eV/Å. Its electrons are even in number, and this run had no unpaired spins.

Its atoms are C 1 to 20, N 21 to 60, F 61 to 100, Si 101 to 106, S 107 to 110, Ge 111 to 117 and Se 118 to 120. These are the relaxed atoms nearest to the defect, and any others that moved far.

| Atom | From the defect (Å) | Offset x, y, z (Å) | Moved (Å) |
|---|---|---|---|
| Ge117 (the defect's) | 0.00 | 0.00 0.00 0.00 | 0.54 |
| C5 | 2.03 | 1.53 −0.07 −1.33 | 0.33 |
| F94 | 2.19 | −1.40 −0.36 −1.64 | 0.99 |
| Ge116 | 2.58 | 0.43 2.54 −0.01 | 0.47 |
| F98 | 2.78 | 0.72 −2.24 −1.48 | 0.55 |
| C8 | 2.87 | 1.60 −1.34 −1.97 | 0.43 |
| N21 | 2.90 | 2.32 0.51 1.67 | 0.81 |
| C6 | 3.11 | 2.47 0.87 −1.67 | 0.23 |
| N55 | 3.26 | −2.44 −2.13 0.41 | 0.33 |
| N47 | 3.41 | −2.48 0.72 2.22 | 0.28 |
| N25 | 3.42 | 1.27 −2.41 2.07 | 0.26 |
| F92 | 3.60 | 0.74 3.11 1.64 | 0.38 |
| F70 | 3.71 | −1.88 1.99 −2.51 | 0.38 |
| Ge114 | 3.78 | −2.77 0.44 −2.53 | 0.37 |
| N49 | 3.84 | −2.09 −3.18 0.48 | 0.37 |
| N51 | 3.89 | 0.44 −2.73 2.73 | 0.41 |
| N27 | 3.97 | 3.35 0.47 2.09 | 0.63 |
| F85 | 4.04 | −0.40 3.98 −0.61 | 0.41 |
| N41 | 4.06 | −3.53 0.49 1.93 | 0.37 |
| F97 | 4.22 | 0.66 1.51 −3.89 | 0.35 |
| S107 | 4.49 | 2.58 −1.84 −3.18 | 0.44 |
| F65 | 4.69 | 1.11 −4.56 0.06 | 0.36 |
| Se118 | 4.94 | −3.97 2.84 −0.75 | 0.30 |
| N56 | 4.96 | −1.00 −3.06 −3.78 | 0.44 |

These pairs are much closer than any of their kind in the perfect crystal: Ge–Ge at 2.58 Å.

VASP's levels round the last filled one were these, in eV.

```
 k-point     1 :       0.2300   -0.2720    0.5000
  band No.  band energies     occupation
    322      -1.6863      2.00000
    323      -1.6370      2.00000
    324      -1.4654      2.00000
    325      -1.3685      2.00000
    326      -1.1664      2.00000
    327       0.0252      2.00000
    328       0.4630      0.00000
    329       1.0213      0.00000
    330       1.2597      0.00000
    331       1.8602      0.00000
    332       1.9565      0.00000
    333       2.3097      0.00000
```

The mean potential at the atoms differs from the perfect cell's so that 0.000 eV is added to each, and the perfect cell's highest filled level, 0.060 eV, is taken away. The shares are from VASP's projections on the atoms.

| Band | Level (eV) | Filling | Atoms spanned | Largest shares |
|---|---|---|---|---|
| 327 | −0.03 | 1.00 | 14.6 | C7 11%, C17 11%, C19 9% |
| 328 | 0.40 | 0.00 | 5.6 | C18 29%, C16 22%, S109 15% |

E_defect − E_perfect = −1019.6303 − (−1021.2124) = 1.582 eV.

With the second sampling of k the same atoms gave this.

```
   1 F= -.10202258E+04 E0= -.10202258E+04  d E =-.178519E-24
```

There the difference is −1020.2258 − (−1021.8253) = 1.600 eV. The error bar is √(0.017² + 0.010²), which is rounded to 0.02 eV.

Against the pure elements, with E_F = 0, E_f = 1.582 − (−13.785) + (−14.159) = 1.21 ± 0.02 eV. It becomes 1.21 − (−1.50) + (0.18) = 2.89 eV when F-rich and 1.21 − (−0.97) + (0.18) = 2.36 eV when F-poor.

##### Its transition levels

Only charge 0 counts as a state of its own, so no level is found.

#### The Ge-on-S antisite, on site S2

##### Charge 0

VASP printed this energy after each step of the relaxation, in eV, and then these last iterations.

```
   1 F= -.10218213E+04 E0= -.10218213E+04  d E =-.206067E-15
   1 F= -.10228968E+04 E0= -.10228968E+04  d E =-.102290E+04
   2 F= -.10228153E+04 E0= -.10228153E+04  d E =-.102282E+04
   3 F= -.10242123E+04 E0= -.10242123E+04  d E =-.102421E+04
   4 F= -.10247464E+04 E0= -.10247464E+04  d E =-.102475E+04
   5 F= -.10240637E+04 E0= -.10240637E+04  d E =-.102406E+04
   6 F= -.10249403E+04 E0= -.10249403E+04  d E =-.102494E+04
   7 F= -.10243492E+04 E0= -.10243492E+04  d E =-.102435E+04
   8 F= -.10249540E+04 E0= -.10249540E+04  d E =-.102495E+04
   9 F= -.10249115E+04 E0= -.10249115E+04  d E =-.102491E+04
  10 F= -.10250109E+04 E0= -.10250109E+04  d E =-.102501E+04
  11 F= -.10248418E+04 E0= -.10248418E+04  d E =-.102484E+04
  12 F= -.10250788E+04 E0= -.10250788E+04  d E =-.102508E+04
  13 F= -.10250413E+04 E0= -.10250413E+04  d E =-.102504E+04
  14 F= -.10251406E+04 E0= -.10251406E+04  d E =-.102514E+04
  15 F= -.10251530E+04 E0= -.10251530E+04  d E =-.102515E+04
  16 F= -.10248354E+04 E0= -.10248354E+04  d E =-.102484E+04
  17 F= -.10251631E+04 E0= -.10251631E+04  d E =-.102516E+04
  18 F= -.10251138E+04 E0= -.10251138E+04  d E =-.102511E+04
  19 F= -.10251971E+04 E0= -.10251971E+04  d E =-.102520E+04
  20 F= -.10251906E+04 E0= -.10251906E+04  d E =-.102519E+04
  21 F= -.10251733E+04 E0= -.10251733E+04  d E =-.102517E+04
  22 F= -.10251612E+04 E0= -.10251612E+04  d E =-.102516E+04
  23 F= -.10251482E+04 E0= -.10251482E+04  d E =-.102515E+04
  24 F= -.10251295E+04 E0= -.10251295E+04  d E =-.102513E+04
  25 F= -.10250207E+04 E0= -.10250207E+04  d E =-.102502E+04
  26 F= -.10251594E+04 E0= -.10251594E+04  d E =-.102516E+04
   1 F= -.10251594E+04 E0= -.10251594E+04  d E =-.889937E-34
   1 F= -.10251971E+04 E0= -.10251971E+04  d E =-.414644E-32

       N       E                     dE             d eps       ncg     rms          rms(c)
...
DAV:   8    -0.102520024254E+04    0.16982E-02   -0.17043E-02   768   0.356E-01    0.154E-01
DAV:   9    -0.102519892011E+04    0.13224E-02   -0.20513E-03   728   0.168E-01    0.871E-02
DAV:  10    -0.102519745133E+04    0.14688E-02   -0.20093E-03   712   0.252E-01    0.560E-02
DAV:  11    -0.102519692463E+04    0.52669E-03   -0.34991E-03   768   0.242E-01    0.463E-02
DAV:  12    -0.102519707278E+04   -0.14815E-03   -0.24935E-03   632   0.120E-01    0.540E-02
DAV:  13    -0.102519707301E+04   -0.23098E-06   -0.10195E-04   376   0.291E-02
   1 F= -.10251971E+04 E0= -.10251971E+04  d E =-.414644E-32

  free  energy   TOTEN  =     -1025.19707301 eV
  energy  without entropy=    -1025.19707301  energy(sigma->0) =    -1025.19707301
```

At this charge every ion could keep its nominal one. It started from PET-MAD's structure, slightly shaken. In 29 steps F fell by 3.38 eV, E0 ended at −1025.1971 eV, and the largest force ended at 0.702 eV/Å. Its electrons are even in number, and this run had no unpaired spins.

Its atoms are C 1 to 20, N 21 to 60, F 61 to 100, Si 101 to 106, S 107 to 109, Ge 110 to 116 and Se 117 to 120. These are the relaxed atoms nearest to the defect, and any others that moved far.

| Atom | From the defect (Å) | Offset x, y, z (Å) | Moved (Å) |
|---|---|---|---|
| Ge113 (the defect's) | 0.00 | 0.00 0.00 0.00 | 0.33 |
| C7 | 1.95 | 1.32 −0.72 1.25 | 0.10 |
| C11 | 2.04 | −1.31 −0.90 1.28 | 0.11 |
| C4 | 2.87 | 0.72 −1.36 2.42 | 0.06 |
| C12 | 2.91 | −0.65 −1.53 2.39 | 0.05 |
| N51 | 2.95 | 0.38 −2.54 −1.45 | 0.48 |
| C3 | 2.99 | 2.66 −0.72 1.15 | 0.09 |
| C19 | 2.99 | −2.63 −0.79 1.18 | 0.12 |
| N59 | 2.99 | −0.36 2.20 1.99 | 0.62 |
| F84 | 3.29 | 2.09 2.52 0.32 | 0.22 |
| N21 | 3.51 | 2.88 0.05 −1.99 | 0.23 |
| N47 | 3.65 | −2.84 0.35 −2.26 | 0.11 |
| F92 | 3.66 | 0.77 2.84 −2.18 | 0.13 |
| N25 | 3.77 | 1.08 −2.80 −2.28 | 0.12 |
| N53 | 4.08 | −0.42 3.12 2.60 | 0.37 |
| N27 | 4.40 | 3.87 0.57 −2.02 | 0.32 |
| F82 | 5.15 | 3.44 3.45 −1.65 | 0.30 |

VASP's levels round the last filled one were these, in eV.

```
 k-point     1 :       0.2300   -0.2720    0.5000
  band No.  band energies     occupation
    322      -1.4863      2.00000
    323      -1.4359      2.00000
    324      -1.3902      2.00000
    325      -1.3456      2.00000
    326      -0.8192      2.00000
    327       0.2206      2.00000
    328       0.7509      0.00000
    329       0.8139      0.00000
    330       0.8426      0.00000
    331       2.0273      0.00000
    332       2.0775      0.00000
    333       2.1576      0.00000
```

The mean potential at the atoms differs from the perfect cell's so that +0.012 eV is added to each, and the perfect cell's highest filled level, 0.060 eV, is taken away. The shares are from VASP's projections on the atoms.

| Band | Level (eV) | Filling | Atoms spanned | Largest shares |
|---|---|---|---|---|
| 327 | 0.17 | 1.00 | 10.1 | C12 18%, C7 14%, C9 12% |
| 328 | 0.70 | 0.00 | 5.3 | C18 29%, C16 22%, S109 18% |

E_defect − E_perfect = −1025.1971 − (−1021.2124) = −3.985 eV.

With the second sampling of k the same atoms gave this.

```
   1 F= -.10256769E+04 E0= -.10256769E+04  d E =-.798309E-12
```

There the difference is −1025.6769 − (−1021.8253) = −3.852 eV. The error bar is √(0.133² + 0.006²), which is rounded to 0.14 eV.

Against the pure elements, with E_F = 0, E_f = −3.985 − (−13.785) + (−7.878) = 1.92 ± 0.14 eV. It becomes 1.92 − (−1.50) + (0.18) = 3.61 eV when F-rich and 1.92 − (−0.97) + (0.18) = 3.07 eV when F-poor.

##### Its transition levels

Only charge 0 counts as a state of its own, so no level is found.

#### The C vacancy, on site C6

##### Charge 0

VASP printed this energy after each step of the relaxation, in eV, and then these last iterations.

```
   1 F= -.10047806E+04 E0= -.10047806E+04  d E =-.198292E-11  mag=    -0.0000
   1 F= -.10076453E+04 E0= -.10076453E+04  d E =-.100765E+04  mag=     0.0000
   2 F= -.10092839E+04 E0= -.10092839E+04  d E =-.100928E+04  mag=     0.0000
   3 F= -.10096732E+04 E0= -.10096732E+04  d E =-.100967E+04  mag=     0.0000
   4 F= -.10084516E+04 E0= -.10084516E+04  d E =-.100845E+04  mag=     0.0000
   5 F= -.10103393E+04 E0= -.10103393E+04  d E =-.101034E+04  mag=    -0.0000
   6 F= -.10100665E+04 E0= -.10100665E+04  d E =-.101007E+04  mag=    -0.0000
   7 F= -.10106847E+04 E0= -.10106847E+04  d E =-.101068E+04  mag=     0.0000
   8 F= -.10099742E+04 E0= -.10099742E+04  d E =-.100997E+04  mag=     0.0000
   9 F= -.10108362E+04 E0= -.10108362E+04  d E =-.101084E+04  mag=    -0.0000
  10 F= -.10096086E+04 E0= -.10096086E+04  d E =-.100961E+04  mag=     0.0000
  11 F= -.10108577E+04 E0= -.10108577E+04  d E =-.101086E+04  mag=     0.0000
  12 F= -.10105838E+04 E0= -.10105838E+04  d E =-.101058E+04  mag=     0.0000
  13 F= -.10109299E+04 E0= -.10109299E+04  d E =-.101093E+04  mag=    -0.0000
  14 F= -.10107773E+04 E0= -.10107773E+04  d E =-.101078E+04  mag=    -0.0000
  15 F= -.10109920E+04 E0= -.10109920E+04  d E =-.101099E+04  mag=     0.0000
  16 F= -.10108134E+04 E0= -.10108134E+04  d E =-.101081E+04  mag=    -0.0000
  17 F= -.10110241E+04 E0= -.10110241E+04  d E =-.101102E+04  mag=     0.0000
  18 F= -.10110094E+04 E0= -.10110094E+04  d E =-.101101E+04  mag=    -0.0000
  19 F= -.10109829E+04 E0= -.10109829E+04  d E =-.101098E+04  mag=    -0.0000
  20 F= -.10110412E+04 E0= -.10110412E+04  d E =-.101104E+04  mag=     0.0000
  21 F= -.10110270E+04 E0= -.10110270E+04  d E =-.101103E+04  mag=     0.0000
  22 F= -.10109235E+04 E0= -.10109235E+04  d E =-.101092E+04  mag=    -0.0000
  23 F= -.10110625E+04 E0= -.10110625E+04  d E =-.101106E+04  mag=     0.0000
  24 F= -.10110708E+04 E0= -.10110708E+04  d E =-.101107E+04  mag=    -0.0000
  25 F= -.10110652E+04 E0= -.10110652E+04  d E =-.101107E+04  mag=     0.0000
  26 F= -.10110811E+04 E0= -.10110811E+04  d E =-.101108E+04  mag=     0.0000
  27 F= -.10110309E+04 E0= -.10110309E+04  d E =-.101103E+04  mag=    -0.0000
  28 F= -.10111001E+04 E0= -.10111001E+04  d E =-.101110E+04  mag=     0.0000
  29 F= -.10111065E+04 E0= -.10111065E+04  d E =-.101111E+04  mag=    -0.0000
  30 F= -.10110982E+04 E0= -.10110982E+04  d E =-.101110E+04  mag=     0.0000
  31 F= -.10111141E+04 E0= -.10111141E+04  d E =-.101111E+04  mag=     0.0000
  32 F= -.10110852E+04 E0= -.10110852E+04  d E =-.101109E+04  mag=     0.0000
  33 F= -.10111279E+04 E0= -.10111279E+04  d E =-.101113E+04  mag=    -0.0000
  34 F= -.10111335E+04 E0= -.10111335E+04  d E =-.101113E+04  mag=     0.0000
  35 F= -.10111293E+04 E0= -.10111293E+04  d E =-.101113E+04  mag=     0.0000
  36 F= -.10111371E+04 E0= -.10111371E+04  d E =-.101114E+04  mag=    -0.0000
  37 F= -.10111165E+04 E0= -.10111165E+04  d E =-.101112E+04  mag=    -0.0000
  38 F= -.10111470E+04 E0= -.10111470E+04  d E =-.101115E+04  mag=    -0.0000
  39 F= -.10111558E+04 E0= -.10111558E+04  d E =-.101116E+04  mag=     0.0000
  40 F= -.10111476E+04 E0= -.10111476E+04  d E =-.101115E+04  mag=     0.0000
  41 F= -.10111573E+04 E0= -.10111573E+04  d E =-.101116E+04  mag=     0.0000
  42 F= -.10111309E+04 E0= -.10111309E+04  d E =-.101113E+04  mag=    -0.0000
  43 F= -.10111621E+04 E0= -.10111621E+04  d E =-.101116E+04  mag=    -0.0000
  44 F= -.10111620E+04 E0= -.10111620E+04  d E =-.101116E+04  mag=    -0.0000
  45 F= -.10111439E+04 E0= -.10111439E+04  d E =-.101114E+04  mag=     0.0000
  46 F= -.10111627E+04 E0= -.10111627E+04  d E =-.101116E+04  mag=    -0.0000
  47 F= -.10111240E+04 E0= -.10111240E+04  d E =-.101112E+04  mag=    -0.0000
  48 F= -.10111616E+04 E0= -.10111616E+04  d E =-.101116E+04  mag=     0.0000
   1 F= -.10111619E+04 E0= -.10111619E+04  d E =-.566562E-36  mag=     0.0000

       N       E                     dE             d eps       ncg     rms          rms(c)
DAV:   1    -0.101116193749E+04   -0.10112E+04   -0.26048E-05   752   0.547E-03    0.455E-03
DAV:   2    -0.101116194161E+04   -0.41217E-05   -0.60246E-06   680   0.281E-03    0.484E-03
DAV:   3    -0.101116194111E+04    0.49322E-06   -0.17260E-06   680   0.138E-03
   1 F= -.10111619E+04 E0= -.10111619E+04  d E =-.566562E-36  mag=     0.0000

  free  energy   TOTEN  =     -1011.16194111 eV
  energy  without entropy=    -1011.16194111  energy(sigma->0) =    -1011.16194111
```

It has 4 holes more than the nominal charges would give. It started from PET-MAD's structure, with the bonds round one or two ions bent to hold the extra charge, slightly shaken. In 50 steps F fell by 6.38 eV, E0 ended at −1011.1619 eV, and the largest force ended at 0.273 eV/Å. The cell's moment is 0.00 μB.

Its atoms are C 1 to 19, N 20 to 59, F 60 to 99, Si 100 to 105, S 106 to 109, Ge 110 to 115 and Se 116 to 119. These are the relaxed atoms nearest to the defect, and any others that moved far or hold much spin, with the moments that VASP found in their spheres.

| Atom | From the defect (Å) | Offset x, y, z (Å) | Moved (Å) | Moment (μB) |
|---|---|---|---|---|
| C15 | 1.20 | −0.94 −0.39 0.63 | 0.54 | 0.00 |
| Se116 | 1.45 | 0.01 1.27 0.69 | 0.56 | 0.00 |
| C17 | 1.61 | −0.49 −1.53 0.10 | 0.92 | 0.00 |
| S108 | 2.30 | 1.10 −1.97 −0.43 | 1.77 | 0.00 |
| Ge113 | 2.75 | 1.79 −0.61 −1.99 | 0.80 | 0.00 |
| F76 | 2.77 | −1.55 0.51 −2.25 | 0.29 | 0.00 |
| F69 | 2.79 | 2.18 0.99 −1.44 | 0.10 | 0.00 |
| F77 | 2.92 | −1.32 −2.61 0.07 | 0.82 | 0.00 |
| Se117 | 3.07 | −2.70 −0.35 1.42 | 0.31 | 0.00 |
| Ge112 | 3.22 | −1.94 1.80 1.84 | 0.24 | 0.00 |
| F88 | 3.53 | 0.85 −0.37 −3.40 | 0.32 | 0.00 |
| N40 | 3.78 | 0.48 −0.41 3.73 | 0.07 | 0.00 |
| N46 | 3.90 | 1.55 −0.15 3.58 | 0.17 | 0.00 |
| N37 | 4.15 | 0.53 3.46 −2.24 | 0.27 | 0.00 |
| F93 | 4.31 | 3.32 −1.29 −2.42 | 1.54 | 0.00 |
| N35 | 4.54 | 1.45 3.91 −1.80 | 0.41 | 0.00 |
| N54 | 4.56 | 2.16 −3.11 2.55 | 1.00 | 0.00 |
| N28 | 4.58 | 0.07 4.36 1.42 | 0.44 | 0.00 |
| F65 | 4.76 | −2.59 2.77 −2.89 | 0.38 | 0.00 |
| N48 | 4.95 | 1.87 −4.08 2.09 | 0.38 | 0.00 |
| F72 | 5.37 | 3.27 1.12 −4.11 | 0.42 | 0.00 |
| F96 | 5.54 | 4.95 1.18 −2.18 | 0.42 | 0.00 |
| N34 | 5.69 | 0.13 5.41 1.76 | 0.36 | 0.00 |
| Si103 | 6.07 | 4.56 1.83 −3.56 | 0.37 | 0.00 |

VASP's levels round the last filled one were these, in eV. The second spin's were the same.

```
 spin component 1
 k-point     1 :       0.2300   -0.2720    0.5000
  band No.  band energies     occupation
    321      -1.7377      1.00000
    322      -1.6734      1.00000
    323      -1.5378      1.00000
    324      -1.3661      1.00000
    325      -1.0021      1.00000
    326       0.0514      1.00000
    327       0.6648      0.00000
    328       1.2795      0.00000
    329       1.5711      0.00000
    330       2.0003      0.00000
    331       2.1228      0.00000
    332       2.5020      0.00000
```

The mean potential at the atoms differs from the perfect cell's so that +0.050 eV is added to each, and the perfect cell's highest filled level, 0.060 eV, is taken away. The shares are from VASP's projections on the atoms.

| Band | Level (eV) | Filling | Atoms spanned | Largest shares |
|---|---|---|---|---|
| 326 | 0.04 | 1.00 | 14.6 | C7 11%, C16 11%, C9 9% |
| 327 | 0.65 | 0.00 | 5.5 | C8 28%, C6 22%, S106 19% |

E_defect − E_perfect = −1011.1619 − (−1021.2124) = 10.050 eV.

With the second sampling of k the same atoms gave this.

```
   1 F= -.10117715E+04 E0= -.10117715E+04  d E =-.523611E-16  mag=    -0.0000
```

There the difference is −1011.7715 − (−1021.8253) = 10.054 eV. The error bar is √(0.003² + 0.007²), which is rounded to 0.01 eV.

Against the pure elements, with E_F = 0, E_f = 10.050 + (−9.865) = 0.19 ± 0.01 eV. It becomes 0.19 + (0.18) = 0.36 eV when F-rich and 0.19 + (0.18) = 0.36 eV when F-poor.

##### Charge −1

VASP printed this energy after each step of the relaxation, in eV, and then these last iterations.

```
   1 F= -.10056230E+04 E0= -.10056230E+04  d E =-.175642E-15  mag=     1.0000
   1 F= -.10067969E+04 E0= -.10067969E+04  d E =-.100680E+04  mag=     1.0000
   2 F= -.10072738E+04 E0= -.10072738E+04  d E =-.100727E+04  mag=     1.0000
   3 F= -.10067316E+04 E0= -.10067316E+04  d E =-.100673E+04  mag=     1.0000
   4 F= -.10076117E+04 E0= -.10076117E+04  d E =-.100761E+04  mag=     1.0000
   5 F= -.10076724E+04 E0= -.10076724E+04  d E =-.100767E+04  mag=     1.0000
   6 F= -.10066778E+04 E0= -.10066778E+04  d E =-.100668E+04  mag=     1.0000
   7 F= -.10078488E+04 E0= -.10078488E+04  d E =-.100785E+04  mag=     1.0000
   8 F= -.10073279E+04 E0= -.10073279E+04  d E =-.100733E+04  mag=     1.0000
   9 F= -.10080536E+04 E0= -.10080536E+04  d E =-.100805E+04  mag=     1.0000
  10 F= -.10080584E+04 E0= -.10080584E+04  d E =-.100806E+04  mag=     1.0000
  11 F= -.10078293E+04 E0= -.10078293E+04  d E =-.100783E+04  mag=     1.0000
  12 F= -.10082881E+04 E0= -.10082881E+04  d E =-.100829E+04  mag=     1.0000
  13 F= -.10079248E+04 E0= -.10079248E+04  d E =-.100792E+04  mag=     1.0000
  14 F= -.10084519E+04 E0= -.10084519E+04  d E =-.100845E+04  mag=     1.0000
  15 F= -.10085791E+04 E0= -.10085791E+04  d E =-.100858E+04  mag=     1.0000
  16 F= -.10079863E+04 E0= -.10079827E+04  d E =-.100799E+04  mag=     0.8784
  17 F= -.10086710E+04 E0= -.10086710E+04  d E =-.100867E+04  mag=     1.0000
  18 F= -.10085873E+04 E0= -.10085847E+04  d E =-.100859E+04  mag=     0.9352
  19 F= -.10077271E+04 E0= -.10077216E+04  d E =-.100773E+04  mag=     0.9990
  20 F= -.10085948E+04 E0= -.10085890E+04  d E =-.100859E+04  mag=     1.0000
  21 F= -.10086449E+04 E0= -.10086403E+04  d E =-.100864E+04  mag=     1.0000
  22 F= -.10077760E+04 E0= -.10077722E+04  d E =-.100778E+04  mag=     1.0000
  23 F= -.10089161E+04 E0= -.10089117E+04  d E =-.100892E+04  mag=     1.0000
  24 F= -.10085919E+04 E0= -.10085883E+04  d E =-.100859E+04  mag=     1.0000
  25 F= -.10093158E+04 E0= -.10093120E+04  d E =-.100932E+04  mag=     1.0000
  26 F= -.10094625E+04 E0= -.10094590E+04  d E =-.100946E+04  mag=     1.0000
  27 F= -.10085513E+04 E0= -.10085481E+04  d E =-.100855E+04  mag=     1.0000
  28 F= -.10096166E+04 E0= -.10096128E+04  d E =-.100962E+04  mag=     1.0000
  29 F= -.10090552E+04 E0= -.10090523E+04  d E =-.100906E+04  mag=     1.0000
  30 F= -.10097030E+04 E0= -.10096994E+04  d E =-.100970E+04  mag=     1.0000
  31 F= -.10091795E+04 E0= -.10091761E+04  d E =-.100918E+04  mag=     1.0000
  32 F= -.10097811E+04 E0= -.10097778E+04  d E =-.100978E+04  mag=     1.0000
  33 F= -.10095668E+04 E0= -.10095636E+04  d E =-.100957E+04  mag=     1.0000
  34 F= -.10098099E+04 E0= -.10098061E+04  d E =-.100981E+04  mag=     1.0000
  35 F= -.10090059E+04 E0= -.10090022E+04  d E =-.100901E+04  mag=     1.0000
  36 F= -.10098077E+04 E0= -.10098040E+04  d E =-.100981E+04  mag=     1.0000
  37 F= -.10094488E+04 E0= -.10094455E+04  d E =-.100945E+04  mag=     1.0000
  38 F= -.10098504E+04 E0= -.10098469E+04  d E =-.100985E+04  mag=     1.0000
  39 F= -.10095711E+04 E0= -.10095677E+04  d E =-.100957E+04  mag=     1.0000
  40 F= -.10098334E+04 E0= -.10098303E+04  d E =-.100983E+04  mag=     1.0000
  41 F= -.10097090E+04 E0= -.10097058E+04  d E =-.100971E+04  mag=     1.0000
  42 F= -.10099035E+04 E0= -.10099002E+04  d E =-.100990E+04  mag=     1.0000
  43 F= -.10098398E+04 E0= -.10098363E+04  d E =-.100984E+04  mag=     1.0000
  44 F= -.10099297E+04 E0= -.10099262E+04  d E =-.100993E+04  mag=     1.0000
  45 F= -.10099109E+04 E0= -.10099076E+04  d E =-.100991E+04  mag=     1.0000
   1 F= -.10099311E+04 E0= -.10099293E+04  d E =-.363024E-02  mag=     1.0000
   1 F= -.10099310E+04 E0= -.10099290E+04  d E =-.404775E-02  mag=     1.0000
   1 F= -.10089399E+04 E0= -.10089363E+04  d E =-.100894E+04  mag=     1.0000
   2 F= -.10098406E+04 E0= -.10098373E+04  d E =-.100984E+04  mag=     1.0000
   3 F= -.10099689E+04 E0= -.10099653E+04  d E =-.100997E+04  mag=     1.0000
   4 F= -.10099487E+04 E0= -.10099454E+04  d E =-.100995E+04  mag=     1.0000
   5 F= -.10095586E+04 E0= -.10095552E+04  d E =-.100956E+04  mag=     1.0000
   6 F= -.10099789E+04 E0= -.10099758E+04  d E =-.100998E+04  mag=     1.0000
   7 F= -.10098459E+04 E0= -.10098425E+04  d E =-.100985E+04  mag=     1.0000
   8 F= -.10100081E+04 E0= -.10100048E+04  d E =-.101001E+04  mag=     1.0000
   9 F= -.10100074E+04 E0= -.10100039E+04  d E =-.101001E+04  mag=     1.0000
  10 F= -.10098798E+04 E0= -.10098762E+04  d E =-.100988E+04  mag=     1.0000
  11 F= -.10100407E+04 E0= -.10100374E+04  d E =-.101004E+04  mag=     1.0000
  12 F= -.10100239E+04 E0= -.10100205E+04  d E =-.101002E+04  mag=     1.0000
  13 F= -.10098522E+04 E0= -.10098488E+04  d E =-.100985E+04  mag=     1.0000
  14 F= -.10100699E+04 E0= -.10100665E+04  d E =-.101007E+04  mag=     1.0000
  15 F= -.10100875E+04 E0= -.10100843E+04  d E =-.101009E+04  mag=     1.0000
  16 F= -.10096452E+04 E0= -.10096422E+04  d E =-.100965E+04  mag=     1.0000
  17 F= -.10100049E+04 E0= -.10100017E+04  d E =-.101000E+04  mag=     1.0000
  18 F= -.10100865E+04 E0= -.10100830E+04  d E =-.101009E+04  mag=     1.0000
  19 F= -.10100712E+04 E0= -.10100678E+04  d E =-.101007E+04  mag=     1.0000
  20 F= -.10097910E+04 E0= -.10097876E+04  d E =-.100979E+04  mag=     1.0000
  21 F= -.10100965E+04 E0= -.10100930E+04  d E =-.101010E+04  mag=     1.0000
  22 F= -.10100444E+04 E0= -.10100411E+04  d E =-.101004E+04  mag=     1.0000
  23 F= -.10101319E+04 E0= -.10101284E+04  d E =-.101013E+04  mag=     1.0000
  24 F= -.10101268E+04 E0= -.10101235E+04  d E =-.101013E+04  mag=     1.0000
  25 F= -.10097123E+04 E0= -.10097094E+04  d E =-.100971E+04  mag=     1.0000
  26 F= -.10101157E+04 E0= -.10101125E+04  d E =-.101012E+04  mag=     1.0000
  27 F= -.10099761E+04 E0= -.10099732E+04  d E =-.100998E+04  mag=     1.0000
  28 F= -.10100964E+04 E0= -.10100927E+04  d E =-.101010E+04  mag=     1.0000
  29 F= -.10100142E+04 E0= -.10100111E+04  d E =-.101001E+04  mag=     1.0000
  30 F= -.10101447E+04 E0= -.10101412E+04  d E =-.101014E+04  mag=     1.0000
  31 F= -.10101240E+04 E0= -.10101207E+04  d E =-.101012E+04  mag=     1.0000
  32 F= -.10096349E+04 E0= -.10096315E+04  d E =-.100963E+04  mag=     1.0000
  33 F= -.10100950E+04 E0= -.10100917E+04  d E =-.101010E+04  mag=     1.0000
  34 F= -.10101529E+04 E0= -.10101496E+04  d E =-.101015E+04  mag=     1.0000
  35 F= -.10101600E+04 E0= -.10101568E+04  d E =-.101016E+04  mag=     1.0000
  36 F= -.10101100E+04 E0= -.10101070E+04  d E =-.101011E+04  mag=     1.0000
  37 F= -.10101743E+04 E0= -.10101711E+04  d E =-.101017E+04  mag=     1.0000
  38 F= -.10101268E+04 E0= -.10101235E+04  d E =-.101013E+04  mag=     1.0000
  39 F= -.10101936E+04 E0= -.10101903E+04  d E =-.101019E+04  mag=     1.0000
  40 F= -.10101491E+04 E0= -.10101460E+04  d E =-.101015E+04  mag=     1.0000
  41 F= -.10101960E+04 E0= -.10101927E+04  d E =-.101020E+04  mag=     1.0000
  42 F= -.10101890E+04 E0= -.10101859E+04  d E =-.101019E+04  mag=     1.0000
  43 F= -.10100386E+04 E0= -.10100355E+04  d E =-.101004E+04  mag=     1.0000
  44 F= -.10101916E+04 E0= -.10101883E+04  d E =-.101019E+04  mag=     1.0000
  45 F= -.10101602E+04 E0= -.10101570E+04  d E =-.101016E+04  mag=     1.0000
  46 F= -.10102024E+04 E0= -.10101992E+04  d E =-.101020E+04  mag=     1.0000
  47 F= -.10101750E+04 E0= -.10101713E+04  d E =-.101017E+04  mag=     1.0000
  48 F= -.10099755E+04 E0= -.10099721E+04  d E =-.100998E+04  mag=     1.0000
  49 F= -.10101898E+04 E0= -.10101866E+04  d E =-.101019E+04  mag=     1.0000
  50 F= -.10101309E+04 E0= -.10101278E+04  d E =-.101013E+04  mag=     1.0000
  51 F= -.10102031E+04 E0= -.10102000E+04  d E =-.101020E+04  mag=     1.0000
  52 F= -.10101510E+04 E0= -.10101480E+04  d E =-.101015E+04  mag=     1.0000
  53 F= -.10102156E+04 E0= -.10102125E+04  d E =-.101022E+04  mag=     1.0000
  54 F= -.10102000E+04 E0= -.10101967E+04  d E =-.101020E+04  mag=     1.0000
  55 F= -.10099631E+04 E0= -.10099597E+04  d E =-.100996E+04  mag=     1.0000
  56 F= -.10101151E+04 E0= -.10101116E+04  d E =-.101012E+04  mag=     1.0000
  57 F= -.10101906E+04 E0= -.10101876E+04  d E =-.101019E+04  mag=     1.0000
  58 F= -.10101444E+04 E0= -.10101415E+04  d E =-.101014E+04  mag=     1.0000
  59 F= -.10102148E+04 E0= -.10102116E+04  d E =-.101021E+04  mag=     1.0000
   1 F= -.10102173E+04 E0= -.10102143E+04  d E =-.599419E-02  mag=     1.0000

       N       E                     dE             d eps       ncg     rms          rms(c)
DAV:   1    -0.101021736789E+04   -0.10102E+04   -0.37926E-04   825   0.701E-02    0.798E-02
DAV:   2    -0.101021735048E+04    0.17408E-04   -0.17863E-04   780   0.235E-02    0.916E-02
DAV:   3    -0.101021733219E+04    0.18291E-04   -0.44933E-05   780   0.104E-02
   1 F= -.10102173E+04 E0= -.10102143E+04  d E =-.599419E-02  mag=     1.0000

  free  energy   TOTEN  =     -1010.21733219 eV
  energy  without entropy=    -1010.21133800  energy(sigma->0) =    -1010.21433510
```

It started from the perfect crystal's positions, with the bonds round one or two ions bent to hold the extra charge, slightly shaken. In 108 steps F fell by 4.59 eV, E0 ended at −1010.2143 eV, and the largest force ended at 0.215 eV/Å. The cell's moment is 1.00 μB.

Its atoms are C 1 to 19, N 20 to 59, F 60 to 99, Si 100 to 105, S 106 to 109, Ge 110 to 115 and Se 116 to 119. These are the relaxed atoms nearest to the defect, and any others that moved far or hold much spin, with the moments that VASP found in their spheres.

| Atom | From the defect (Å) | Offset x, y, z (Å) | Moved (Å) | Moment (μB) |
|---|---|---|---|---|
| C15 | 1.30 | −1.04 −0.38 0.68 | 0.56 | 0.00 |
| Se116 | 1.46 | −0.03 1.24 0.76 | 0.62 | 0.00 |
| C17 | 1.68 | −0.63 −1.54 0.15 | 0.86 | 0.00 |
| S108 | 2.29 | 0.97 −2.05 −0.34 | 1.70 | 0.00 |
| F69 | 2.68 | 2.06 0.85 −1.49 | 0.16 | 0.00 |
| Ge113 | 2.70 | 1.68 −0.77 −1.97 | 0.73 | 0.00 |
| F76 | 2.79 | −1.54 0.52 −2.27 | 0.27 | 0.00 |
| F77 | 3.00 | −1.51 −2.59 0.15 | 0.65 | 0.00 |
| Se117 | 3.16 | −2.81 −0.27 1.43 | 0.42 | 0.00 |
| Ge112 | 3.30 | −1.94 1.83 1.94 | 0.29 | 0.00 |
| F88 | 3.50 | 0.72 −0.53 −3.38 | 0.29 | 0.00 |
| N40 | 3.79 | 0.47 −0.40 3.74 | 0.07 | 0.00 |
| N46 | 3.97 | 1.54 −0.13 3.66 | 0.24 | 0.00 |
| N37 | 4.22 | 0.41 3.39 −2.48 | 0.09 | 0.00 |
| F93 | 4.27 | 3.16 −1.52 −2.44 | 1.45 | 0.00 |
| N54 | 4.42 | 2.09 −3.01 2.47 | 0.88 | 0.00 |
| F65 | 4.84 | −2.63 2.71 −3.02 | 0.32 | 0.00 |
| N48 | 4.99 | 1.95 −4.06 2.15 | 0.47 | 0.00 |
| F96 | 5.50 | 4.89 1.08 −2.27 | 0.30 | 0.00 |
| C8 | 5.72 | 5.31 −2.10 −0.23 | 0.09 | 0.20 |
| F85 | 6.23 | 4.07 3.18 −3.49 | 0.38 | 0.00 |
| C6 | 6.39 | −6.39 −0.01 −0.01 | 0.08 | 0.19 |

VASP's levels round the last filled one were these, in eV.

```
 spin component 1
 k-point     1 :       0.2300   -0.2720    0.5000
  band No.  band energies     occupation
    322      -1.5983      1.00000
    323      -1.5298      1.00000
    324      -0.9818      1.00000
    325      -0.8104      1.00000
    326      -0.0757      1.00000
    327       1.0318      0.86966
    328       1.0636      0.13034
    329       1.6378      0.00000
    330       2.1669      0.00000
    331       2.4950      0.00000
    332       2.5360      0.00000
    333       2.6630      0.00000
 spin component 2
 k-point     1 :       0.2300   -0.2720    0.5000
  band No.  band energies     occupation
    321      -1.6660      1.00000
    322      -1.5831      1.00000
    323      -1.5090      1.00000
    324      -0.9576      1.00000
    325      -0.6055      1.00000
    326      -0.0459      1.00000
    327       1.1782      0.00000
    328       1.6393      0.00000
    329       2.0214      0.00000
    330       2.1691      0.00000
    331       2.5088      0.00000
    332       2.5406      0.00000
```

The mean potential at the atoms differs from the perfect cell's so that +0.025 eV is added to each, and the perfect cell's highest filled level, 0.060 eV, is taken away. The shares are from VASP's projections on the atoms.

| Spin | Band | Level (eV) | Filling | Atoms spanned | Largest shares |
|---|---|---|---|---|---|
| up | 327 | 1.00 | 0.87 | 6.5 | C8 25%, C6 20%, S106 19% |
| up | 328 | 1.03 | 0.13 | 15.4 | S109 10%, C1 10%, S107 10% |
| down | 326 | −0.08 | 1.00 | 14.4 | C7 12%, C16 11%, C9 10% |
| down | 327 | 1.14 | 0.00 | 12.9 | C1 12%, C11 12%, S107 11% |

The defect, or an ion beside it, has given up one or more of the electrons that its nominal charge would keep. The orbital that holds the electron, or part of it, spans 6.5 atoms and lies near the conduction band's edge, so the electron has gone to the band. From this start the defect doesn't localise that carrier, so this isn't counted as a charge state of its own. The carrier is taken as free, which leaves out any weaker binding.

##### Charge −2

VASP printed this energy after each step of the relaxation, in eV, and then these last iterations.

```
   1 F= -.10054199E+04 E0= -.10054149E+04  d E =-.101437E-01  mag=     1.7218
   1 F= -.10059632E+04 E0= -.10059566E+04  d E =-.100596E+04  mag=     1.3650
   2 F= -.10062755E+04 E0= -.10062687E+04  d E =-.100628E+04  mag=     1.3877
   3 F= -.10044871E+04 E0= -.10044806E+04  d E =-.100449E+04  mag=     1.5342
   4 F= -.10058168E+04 E0= -.10058104E+04  d E =-.100582E+04  mag=     1.5183
   5 F= -.10068598E+04 E0= -.10068531E+04  d E =-.100686E+04  mag=     1.4089
   6 F= -.10070885E+04 E0= -.10070820E+04  d E =-.100709E+04  mag=     1.4680
   7 F= -.10065787E+04 E0= -.10065728E+04  d E =-.100658E+04  mag=     1.5745
   8 F= -.10069863E+04 E0= -.10069806E+04  d E =-.100699E+04  mag=     1.1397
   9 F= -.10071816E+04 E0= -.10071752E+04  d E =-.100718E+04  mag=     1.4000
  10 F= -.10073037E+04 E0= -.10072973E+04  d E =-.100730E+04  mag=     1.1211
  11 F= -.10074500E+04 E0= -.10074444E+04  d E =-.100745E+04  mag=     0.9383
  12 F= -.10073704E+04 E0= -.10073650E+04  d E =-.100737E+04  mag=     0.7808
  13 F= -.10076815E+04 E0= -.10076759E+04  d E =-.100768E+04  mag=     0.8619
  14 F= -.10079953E+04 E0= -.10079900E+04  d E =-.100800E+04  mag=     0.7615
  15 F= -.10077718E+04 E0= -.10077665E+04  d E =-.100777E+04  mag=     0.7326
  16 F= -.10080346E+04 E0= -.10080290E+04  d E =-.100803E+04  mag=     0.8688
  17 F= -.10074987E+04 E0= -.10074932E+04  d E =-.100750E+04  mag=     0.8281
  18 F= -.10084523E+04 E0= -.10084469E+04  d E =-.100845E+04  mag=     0.7685
  19 F= -.10080692E+04 E0= -.10080636E+04  d E =-.100807E+04  mag=     0.8367
  20 F= -.10085987E+04 E0= -.10085932E+04  d E =-.100860E+04  mag=     0.8446
  21 F= -.10084416E+04 E0= -.10084360E+04  d E =-.100844E+04  mag=     0.9048
  22 F= -.10086582E+04 E0= -.10086527E+04  d E =-.100866E+04  mag=     0.8299
  23 F= -.10084133E+04 E0= -.10084077E+04  d E =-.100841E+04  mag=     0.9131
  24 F= -.10087642E+04 E0= -.10087586E+04  d E =-.100876E+04  mag=     0.8633
  25 F= -.10081637E+04 E0= -.10081583E+04  d E =-.100816E+04  mag=     0.7822
  26 F= -.10087998E+04 E0= -.10087942E+04  d E =-.100880E+04  mag=     0.8454
  27 F= -.10086624E+04 E0= -.10086569E+04  d E =-.100866E+04  mag=     0.8375
  28 F= -.10088577E+04 E0= -.10088522E+04  d E =-.100886E+04  mag=     0.8112
  29 F= -.10088545E+04 E0= -.10088490E+04  d E =-.100885E+04  mag=     0.7964
  30 F= -.10088430E+04 E0= -.10088375E+04  d E =-.100884E+04  mag=     0.8126
  31 F= -.10088169E+04 E0= -.10088114E+04  d E =-.100882E+04  mag=     0.8246
  32 F= -.10089615E+04 E0= -.10089561E+04  d E =-.100896E+04  mag=     0.8003
  33 F= -.10089050E+04 E0= -.10088996E+04  d E =-.100891E+04  mag=     0.7770
  34 F= -.10089896E+04 E0= -.10089841E+04  d E =-.100899E+04  mag=     0.8172
  35 F= -.10088542E+04 E0= -.10088487E+04  d E =-.100885E+04  mag=     0.7947
  36 F= -.10077352E+04 E0= -.10077305E+04  d E =-.100774E+04  mag=     0.5662
  37 F= -.10044421E+04 E0= -.10044382E+04  d E =-.100444E+04  mag=     0.3803
  38 F= -.10082833E+04 E0= -.10082784E+04  d E =-.100828E+04  mag=     0.5947
  39 F= -.10084532E+04 E0= -.10084478E+04  d E =-.100845E+04  mag=     0.7577
   1 F= -.10084582E+04 E0= -.10084532E+04  d E =-.990173E-02  mag=     0.7359
   1 F= -.10090322E+04 E0= -.10090266E+04  d E =-.112619E-01  mag=     0.7881
   1 F= -.10090341E+04 E0= -.10090294E+04  d E =-.938363E-02  mag=     0.0000
   1 F= -.10080524E+04 E0= -.10080487E+04  d E =-.100805E+04  mag=    -0.0000
   2 F= -.10089099E+04 E0= -.10089059E+04  d E =-.100891E+04  mag=     0.0000
   3 F= -.10079745E+04 E0= -.10079700E+04  d E =-.100797E+04  mag=     0.0000
   4 F= -.10090353E+04 E0= -.10090308E+04  d E =-.100904E+04  mag=    -0.0000
   5 F= -.10084592E+04 E0= -.10084550E+04  d E =-.100846E+04  mag=     0.0000
   6 F= -.10090916E+04 E0= -.10090873E+04  d E =-.100909E+04  mag=    -0.0000
   7 F= -.10090428E+04 E0= -.10090386E+04  d E =-.100904E+04  mag=    -0.0000
   8 F= -.10091694E+04 E0= -.10091651E+04  d E =-.100917E+04  mag=     0.0000
   9 F= -.10092286E+04 E0= -.10092243E+04  d E =-.100923E+04  mag=    -0.0000
  10 F= -.10088646E+04 E0= -.10088603E+04  d E =-.100886E+04  mag=     0.0000
  11 F= -.10092323E+04 E0= -.10092279E+04  d E =-.100923E+04  mag=     0.0000
  12 F= -.10087727E+04 E0= -.10087682E+04  d E =-.100877E+04  mag=     0.0000
  13 F= -.10092379E+04 E0= -.10092336E+04  d E =-.100924E+04  mag=     0.0000
  14 F= -.10090545E+04 E0= -.10090503E+04  d E =-.100905E+04  mag=     0.0000
  15 F= -.10093162E+04 E0= -.10093121E+04  d E =-.100932E+04  mag=     0.0000
  16 F= -.10091011E+04 E0= -.10090967E+04  d E =-.100910E+04  mag=     0.0000
  17 F= -.10092981E+04 E0= -.10092938E+04  d E =-.100930E+04  mag=     0.0000
  18 F= -.10089802E+04 E0= -.10089759E+04  d E =-.100898E+04  mag=     0.0000
  19 F= -.10093459E+04 E0= -.10093416E+04  d E =-.100935E+04  mag=     0.0000
  20 F= -.10091035E+04 E0= -.10090992E+04  d E =-.100910E+04  mag=    -0.0000
  21 F= -.10093227E+04 E0= -.10093184E+04  d E =-.100932E+04  mag=     0.0000
  22 F= -.10093629E+04 E0= -.10093587E+04  d E =-.100936E+04  mag=     0.0000
  23 F= -.10093559E+04 E0= -.10093518E+04  d E =-.100936E+04  mag=     0.0000
  24 F= -.10092944E+04 E0= -.10092904E+04  d E =-.100929E+04  mag=     0.0000
  25 F= -.10093711E+04 E0= -.10093670E+04  d E =-.100937E+04  mag=     0.0000
  26 F= -.10093253E+04 E0= -.10093211E+04  d E =-.100933E+04  mag=     0.0000
  27 F= -.10093955E+04 E0= -.10093914E+04  d E =-.100940E+04  mag=    -0.0000
  28 F= -.10093228E+04 E0= -.10093189E+04  d E =-.100932E+04  mag=    -0.0000
  29 F= -.10094055E+04 E0= -.10094014E+04  d E =-.100941E+04  mag=    -0.0000
  30 F= -.10093860E+04 E0= -.10093819E+04  d E =-.100939E+04  mag=    -0.0000
  31 F= -.10093772E+04 E0= -.10093730E+04  d E =-.100938E+04  mag=    -0.0000
  32 F= -.10093144E+04 E0= -.10093103E+04  d E =-.100931E+04  mag=     0.0000
  33 F= -.10093980E+04 E0= -.10093940E+04  d E =-.100940E+04  mag=    -0.0000
  34 F= -.10092888E+04 E0= -.10092848E+04  d E =-.100929E+04  mag=    -0.0000
  35 F= -.10094114E+04 E0= -.10094074E+04  d E =-.100941E+04  mag=    -0.0000
  36 F= -.10093573E+04 E0= -.10093533E+04  d E =-.100936E+04  mag=    -0.0000
   1 F= -.10093664E+04 E0= -.10093628E+04  d E =-.731661E-02  mag=    -0.0000
   1 F= -.10094265E+04 E0= -.10094247E+04  d E =-.369521E-02  mag=    -0.0000

       N       E                     dE             d eps       ncg     rms          rms(c)
DAV:   1    -0.100943156147E+04   -0.10094E+04   -0.76883E-02  1680   0.350E-01    0.853E-01
DAV:   2    -0.100942750575E+04    0.40557E-02   -0.48088E-03  1065   0.131E-01    0.829E-01
DAV:   3    -0.100942652956E+04    0.97619E-03   -0.43944E-04   870   0.359E-02
   1 F= -.10094265E+04 E0= -.10094247E+04  d E =-.369521E-02  mag=    -0.0000

  free  energy   TOTEN  =     -1009.42652956 eV
  energy  without entropy=    -1009.42283435  energy(sigma->0) =    -1009.42468195
```

It started from the perfect crystal's positions, with the bonds round one or two ions bent to hold the extra charge, slightly shaken. In 81 steps F fell by 4.01 eV, E0 ended at −1009.4247 eV, and the largest force ended at 0.400 eV/Å. The optimiser still expected 0.30 eV from the forces, but its steps no longer bore that out: the lowest energy so far fell by only 0.021 eV over the last eight. That is taken as what is left in the error bar, and the energy is an upper bound. The cell's moment is 0.00 μB.

Its atoms are C 1 to 19, N 20 to 59, F 60 to 99, Si 100 to 105, S 106 to 109, Ge 110 to 115 and Se 116 to 119. These are the relaxed atoms nearest to the defect, and any others that moved far or hold much spin, with the moments that VASP found in their spheres.

| Atom | From the defect (Å) | Offset x, y, z (Å) | Moved (Å) | Moment (μB) |
|---|---|---|---|---|
| C15 | 1.23 | −0.66 −1.04 −0.07 | 0.61 | 0.03 |
| Ge113 | 1.78 | 0.78 −0.84 −1.36 | 0.51 | 0.00 |
| F69 | 2.13 | 1.34 0.82 −1.44 | 0.86 | 0.00 |
| Se117 | 2.13 | −1.92 −0.04 0.93 | 0.92 | 0.03 |
| C17 | 2.57 | −0.93 −2.38 −0.24 | 0.27 | −0.01 |
| Ge112 | 2.75 | −0.93 2.02 1.62 | 0.86 | 0.00 |
| F76 | 2.86 | −1.51 0.82 −2.28 | 0.03 | 0.00 |
| F93 | 3.00 | 2.39 −1.49 −1.04 | 0.26 | 0.00 |
| Se116 | 3.12 | 1.11 2.69 1.15 | 1.36 | 0.00 |
| F88 | 3.30 | 0.57 −0.91 −3.12 | 0.49 | 0.00 |
| F77 | 3.56 | −1.94 −2.95 0.45 | 0.10 | 0.00 |
| S108 | 3.57 | −0.03 −3.32 −1.32 | 0.60 | 0.04 |
| N46 | 3.67 | 1.38 −0.29 3.39 | 0.17 | 0.00 |
| N54 | 3.75 | 1.78 −2.80 1.75 | 0.10 | 0.00 |
| F64 | 4.03 | −2.30 3.09 1.20 | 0.55 | 0.00 |
| Se119 | 4.12 | 3.92 −0.20 1.25 | 0.42 | 0.00 |
| F71 | 4.15 | −1.33 2.00 3.38 | 0.35 | 0.00 |
| F73 | 4.34 | −3.73 −1.65 −1.49 | 0.42 | 0.00 |
| F61 | 5.17 | 1.33 2.40 4.38 | 0.41 | 0.00 |
| N34 | 5.25 | −4.61 −2.14 1.31 | 0.82 | 0.00 |
| F84 | 5.31 | 4.00 3.28 1.22 | 0.50 | 0.00 |
| N28 | 5.85 | −4.61 −2.90 2.12 | 1.08 | 0.00 |
| F85 | 5.86 | 3.74 2.91 −3.45 | 0.32 | 0.00 |
| N26 | 5.95 | −4.74 −0.05 3.60 | 0.31 | 0.00 |

VASP's levels round the last filled one were these, in eV.

```
 spin component 1
 k-point     1 :       0.2300   -0.2720    0.5000
  band No.  band energies     occupation
    322      -1.1242      1.00000
    323      -0.8336      1.00000
    324      -0.2536      1.00000
    325       0.1951      1.00000
    326       0.4554      1.00000
    327       0.5166      1.00000
    328       0.9676      0.00000
    329       1.0185      0.00000
    330       2.4084      0.00000
    331       2.4495      0.00000
    332       2.5472      0.00000
    333       2.5924      0.00000
 spin component 2
 k-point     1 :       0.2300   -0.2720    0.5000
  band No.  band energies     occupation
    322      -0.9929      1.00000
    323      -0.7893      1.00000
    324      -0.2946      1.00000
    325       0.2318      1.00000
    326       0.4799      1.00000
    327       0.7617      0.93244
    328       0.8040      0.06756
    329       0.9807      0.00000
    330       2.3819      0.00000
    331       2.4131      0.00000
    332       2.5405      0.00000
    333       2.5883      0.00000
```

The mean potential at the atoms differs from the perfect cell's so that +0.044 eV is added to each, and the perfect cell's highest filled level, 0.060 eV, is taken away. The shares are from VASP's projections on the atoms.

| Spin | Band | Level (eV) | Filling | Atoms spanned | Largest shares |
|---|---|---|---|---|---|
| up | 325 | 0.18 | 1.00 | 1.9 | Se116 73%, Ge112 6%, S108 5% |
| up | 326 | 0.44 | 1.00 | 2.4 | Se116 62%, Se117 10%, S108 8% |
| up | 327 | 0.50 | 1.00 | 4.9 | Se116 29%, Se117 24%, S108 21% |
| up | 328 | 0.95 | 0.00 | 12.7 | C11 12%, C1 11%, S109 11% |
| down | 325 | 0.22 | 1.00 | 1.6 | Se116 79%, Ge112 6%, F64 3% |
| down | 326 | 0.46 | 1.00 | 1.6 | Se116 80%, Ge112 5%, Se117 4% |
| down | 327 | 0.75 | 0.93 | 4.8 | S108 31%, Se117 27%, C15 18% |
| down | 328 | 0.79 | 0.07 | 13.7 | S109 11%, S107 11%, C11 11% |

The defect, or an ion beside it, has given up one or more of the electrons that its nominal charge would keep. The orbital that holds the electron, or part of it, spans 4.8 atoms and lies near the conduction band's edge, so the electron has gone to the band. From this start the defect doesn't localise that carrier, so this isn't counted as a charge state of its own. The carrier is taken as free, which leaves out any weaker binding.

##### Charge −3

VASP printed this energy after each step of the relaxation, in eV, and then these last iterations.

```
   1 F= -.10055161E+04 E0= -.10055120E+04  d E =-.837573E-02  mag=     3.0000
   1 F= -.10049914E+04 E0= -.10049880E+04  d E =-.100499E+04  mag=     3.0000
   2 F= -.10058317E+04 E0= -.10058271E+04  d E =-.100583E+04  mag=     3.0000
   3 F= -.10062416E+04 E0= -.10062374E+04  d E =-.100624E+04  mag=     3.0000
   4 F= -.10060060E+04 E0= -.10060026E+04  d E =-.100601E+04  mag=     3.0000
   5 F= -.10063743E+04 E0= -.10063701E+04  d E =-.100637E+04  mag=     3.0000
   6 F= -.10065188E+04 E0= -.10065139E+04  d E =-.100652E+04  mag=     2.4004
   7 F= -.10065312E+04 E0= -.10065261E+04  d E =-.100653E+04  mag=     2.3834
   8 F= -.10053643E+04 E0= -.10053577E+04  d E =-.100536E+04  mag=     2.1064
   9 F= -.10068429E+04 E0= -.10068375E+04  d E =-.100684E+04  mag=     2.3583
  10 F= -.10062626E+04 E0= -.10062566E+04  d E =-.100626E+04  mag=     2.1992
  11 F= -.10068837E+04 E0= -.10068782E+04  d E =-.100688E+04  mag=     2.2809
  12 F= -.10065974E+04 E0= -.10065914E+04  d E =-.100660E+04  mag=     2.1856
  13 F= -.10047610E+04 E0= -.10047566E+04  d E =-.100476E+04  mag=     1.4821
  14 F= -.10026356E+04 E0= -.10026355E+04  d E =-.100264E+04  mag=     1.0000
  15 F= -.10056999E+04 E0= -.10056981E+04  d E =-.100570E+04  mag=     1.0003
  16 F= -.10065635E+04 E0= -.10065620E+04  d E =-.100656E+04  mag=     1.0000
  17 F= -.10073212E+04 E0= -.10073185E+04  d E =-.100732E+04  mag=     1.0000
  18 F= -.10064759E+04 E0= -.10064729E+04  d E =-.100648E+04  mag=     1.0000
  19 F= -.10076213E+04 E0= -.10076178E+04  d E =-.100762E+04  mag=     1.0000
  20 F= -.10075378E+04 E0= -.10075334E+04  d E =-.100754E+04  mag=     1.0000
  21 F= -.10081351E+04 E0= -.10081310E+04  d E =-.100814E+04  mag=     1.0000
  22 F= -.10082609E+04 E0= -.10082569E+04  d E =-.100826E+04  mag=     1.0000
  23 F= -.10082007E+04 E0= -.10081969E+04  d E =-.100820E+04  mag=     1.0000
  24 F= -.10083964E+04 E0= -.10083918E+04  d E =-.100840E+04  mag=     1.0000
  25 F= -.10078129E+04 E0= -.10078084E+04  d E =-.100781E+04  mag=     1.0000
  26 F= -.10085218E+04 E0= -.10085175E+04  d E =-.100852E+04  mag=     1.0000
  27 F= -.10079290E+04 E0= -.10079245E+04  d E =-.100793E+04  mag=     1.0000
  28 F= -.10085306E+04 E0= -.10085259E+04  d E =-.100853E+04  mag=     1.0000
   1 F= -.10085855E+04 E0= -.10085809E+04  d E =-.924172E-02  mag=     1.0014
   1 F= -.10085839E+04 E0= -.10085788E+04  d E =-.103065E-01  mag=     1.0000
   1 F= -.10071205E+04 E0= -.10071157E+04  d E =-.100712E+04  mag=     1.0000
   2 F= -.10087201E+04 E0= -.10087156E+04  d E =-.100872E+04  mag=     1.0000
   3 F= -.10088845E+04 E0= -.10088799E+04  d E =-.100888E+04  mag=     1.0000
   4 F= -.10086870E+04 E0= -.10086826E+04  d E =-.100869E+04  mag=     1.0000
   5 F= -.10089273E+04 E0= -.10089227E+04  d E =-.100893E+04  mag=     1.0000
   6 F= -.10089057E+04 E0= -.10089010E+04  d E =-.100891E+04  mag=     1.0000
   7 F= -.10089932E+04 E0= -.10089886E+04  d E =-.100899E+04  mag=     1.0000
   8 F= -.10090083E+04 E0= -.10090035E+04  d E =-.100901E+04  mag=     1.0000
   9 F= -.10088561E+04 E0= -.10088514E+04  d E =-.100886E+04  mag=     1.0000
  10 F= -.10089789E+04 E0= -.10089743E+04  d E =-.100898E+04  mag=     1.0000
  11 F= -.10090615E+04 E0= -.10090569E+04  d E =-.100906E+04  mag=     1.0000
  12 F= -.10091218E+04 E0= -.10091172E+04  d E =-.100912E+04  mag=     1.0000
  13 F= -.10090199E+04 E0= -.10090152E+04  d E =-.100902E+04  mag=     1.0000
  14 F= -.10091523E+04 E0= -.10091475E+04  d E =-.100915E+04  mag=     1.0000
  15 F= -.10091537E+04 E0= -.10091490E+04  d E =-.100915E+04  mag=     1.0000
  16 F= -.10089731E+04 E0= -.10089686E+04  d E =-.100897E+04  mag=     1.0000
  17 F= -.10092116E+04 E0= -.10092067E+04  d E =-.100921E+04  mag=     1.0000
  18 F= -.10089222E+04 E0= -.10089168E+04  d E =-.100892E+04  mag=     1.0000
  19 F= -.10092736E+04 E0= -.10092687E+04  d E =-.100927E+04  mag=     1.0000
  20 F= -.10092775E+04 E0= -.10092726E+04  d E =-.100928E+04  mag=     1.0000
  21 F= -.10091201E+04 E0= -.10091150E+04  d E =-.100912E+04  mag=     1.0000
  22 F= -.10093469E+04 E0= -.10093419E+04  d E =-.100935E+04  mag=     1.0000
  23 F= -.10094020E+04 E0= -.10093969E+04  d E =-.100940E+04  mag=     1.0000
  24 F= -.10090321E+04 E0= -.10090270E+04  d E =-.100903E+04  mag=     1.0000
  25 F= -.10094815E+04 E0= -.10094763E+04  d E =-.100948E+04  mag=     1.0000
  26 F= -.10093471E+04 E0= -.10093421E+04  d E =-.100935E+04  mag=     1.0000
  27 F= -.10095270E+04 E0= -.10095218E+04  d E =-.100953E+04  mag=     1.0000
  28 F= -.10089684E+04 E0= -.10089635E+04  d E =-.100897E+04  mag=     1.0000
  29 F= -.10095331E+04 E0= -.10095280E+04  d E =-.100953E+04  mag=     1.0000
  30 F= -.10094107E+04 E0= -.10094058E+04  d E =-.100941E+04  mag=     1.0000
  31 F= -.10095620E+04 E0= -.10095569E+04  d E =-.100956E+04  mag=     1.0000
  32 F= -.10095206E+04 E0= -.10095156E+04  d E =-.100952E+04  mag=     1.0000
  33 F= -.10095902E+04 E0= -.10095852E+04  d E =-.100959E+04  mag=     1.0000
  34 F= -.10095981E+04 E0= -.10095931E+04  d E =-.100960E+04  mag=     1.0000
  35 F= -.10095787E+04 E0= -.10095737E+04  d E =-.100958E+04  mag=     1.0000
  36 F= -.10096017E+04 E0= -.10095968E+04  d E =-.100960E+04  mag=     1.0000
  37 F= -.10095282E+04 E0= -.10095232E+04  d E =-.100953E+04  mag=     1.0000
  38 F= -.10096317E+04 E0= -.10096267E+04  d E =-.100963E+04  mag=     1.0000
  39 F= -.10096345E+04 E0= -.10096294E+04  d E =-.100963E+04  mag=     1.0000
  40 F= -.10095826E+04 E0= -.10095775E+04  d E =-.100958E+04  mag=     1.0000
  41 F= -.10096556E+04 E0= -.10096505E+04  d E =-.100966E+04  mag=     1.0000
  42 F= -.10096524E+04 E0= -.10096474E+04  d E =-.100965E+04  mag=     1.0000
  43 F= -.10095642E+04 E0= -.10095592E+04  d E =-.100956E+04  mag=     1.0000
  44 F= -.10096660E+04 E0= -.10096610E+04  d E =-.100967E+04  mag=     1.0000
  45 F= -.10096467E+04 E0= -.10096417E+04  d E =-.100965E+04  mag=     1.0000
  46 F= -.10090620E+04 E0= -.10090569E+04  d E =-.100906E+04  mag=     1.0000
  47 F= -.10082493E+04 E0= -.10082441E+04  d E =-.100825E+04  mag=     1.0000
  48 F= -.10094012E+04 E0= -.10093962E+04  d E =-.100940E+04  mag=     1.0000
  49 F= -.10082314E+04 E0= -.10082260E+04  d E =-.100823E+04  mag=     1.0000
  50 F= -.10094493E+04 E0= -.10094441E+04  d E =-.100945E+04  mag=     1.0000
  51 F= -.10091291E+04 E0= -.10091238E+04  d E =-.100913E+04  mag=     1.0000
   1 F= -.10094510E+04 E0= -.10094466E+04  d E =-.873718E-02  mag=     1.0000
   1 F= -.10096657E+04 E0= -.10096612E+04  d E =-.902997E-02  mag=     1.0000

       N       E                     dE             d eps       ncg     rms          rms(c)
DAV:   1    -0.100966809582E+04   -0.10097E+04   -0.98226E-03   870   0.627E-02    0.627E-01
DAV:   2    -0.100966699424E+04    0.11016E-02   -0.15868E-03   915   0.673E-02    0.767E-01
DAV:   3    -0.100966568111E+04    0.13131E-02   -0.36498E-04   780   0.285E-02
   1 F= -.10096657E+04 E0= -.10096612E+04  d E =-.902997E-02  mag=     1.0000

  free  energy   TOTEN  =     -1009.66568111 eV
  energy  without entropy=    -1009.65665115  energy(sigma->0) =    -1009.66116613
```

It started from the perfect crystal's positions, with the bonds round one or two ions bent to hold the extra charge, slightly shaken. In 84 steps F fell by 4.15 eV, E0 ended at −1009.6612 eV, and the largest force ended at 0.340 eV/Å. The cell's moment is 1.00 μB.

Its atoms are C 1 to 19, N 20 to 59, F 60 to 99, Si 100 to 105, S 106 to 109, Ge 110 to 115 and Se 116 to 119. These are the relaxed atoms nearest to the defect, and any others that moved far or hold much spin, with the moments that VASP found in their spheres.

| Atom | From the defect (Å) | Offset x, y, z (Å) | Moved (Å) | Moment (μB) |
|---|---|---|---|---|
| Se116 | 0.98 | 0.69 0.70 0.03 | 1.23 | 0.00 |
| C15 | 1.02 | −0.71 −0.51 0.54 | 0.52 | 0.00 |
| C17 | 1.90 | −0.75 −1.75 0.03 | 0.60 | 0.00 |
| Ge113 | 2.33 | 1.45 −0.64 −1.71 | 0.38 | 0.00 |
| Se117 | 2.69 | −2.13 0.13 1.64 | 0.67 | 0.00 |
| S108 | 2.77 | 0.27 −2.51 −1.14 | 0.56 | 0.00 |
| F76 | 2.88 | −1.67 0.49 −2.29 | 0.31 | 0.00 |
| F77 | 3.15 | −1.76 −2.58 0.43 | 0.47 | 0.00 |
| Ge112 | 3.35 | −1.44 2.50 1.71 | 0.84 | 0.00 |
| F88 | 3.46 | 0.83 −0.41 −3.34 | 0.26 | 0.00 |
| F69 | 3.48 | 2.59 0.97 −2.11 | 0.84 | 0.00 |
| N46 | 3.74 | 1.49 −0.18 3.43 | 0.06 | 0.00 |
| F93 | 3.81 | 2.98 −1.49 −1.84 | 0.87 | 0.00 |
| N54 | 3.88 | 1.89 −2.88 1.78 | 0.25 | 0.00 |
| F73 | 4.29 | −3.73 −1.61 −1.39 | 0.34 | 0.00 |
| N35 | 4.53 | 1.27 3.95 −1.80 | 0.37 | 0.00 |
| F89 | 4.72 | −4.31 0.91 −1.70 | 0.31 | 0.00 |
| F64 | 4.78 | −3.13 3.06 1.91 | 0.70 | 0.00 |
| F71 | 4.82 | −1.23 2.64 3.84 | 0.67 | 0.00 |
| Si103 | 5.36 | 4.02 1.32 −3.30 | 0.48 | 0.00 |
| N28 | 5.39 | 0.55 5.06 1.78 | 0.82 | 0.00 |
| N34 | 5.52 | −4.68 −2.54 1.45 | 0.43 | 0.00 |
| F85 | 5.56 | 3.62 2.85 −3.10 | 0.31 | 0.00 |
| C8 | 5.83 | 5.43 −2.13 −0.26 | 0.11 | 0.11 |
| Si101 | 5.89 | 0.06 3.11 5.00 | 0.59 | 0.00 |
| C6 | 6.30 | −6.30 −0.03 −0.04 | 0.20 | 0.11 |

VASP's levels round the last filled one were these, in eV.

```
 spin component 1
 k-point     1 :       0.2300   -0.2720    0.5000
  band No.  band energies     occupation
    323      -1.1914      1.00000
    324      -0.9305      1.00000
    325      -0.7428      1.00000
    326      -0.1575      1.00000
    327       0.3002      1.00000
    328       0.8522      0.74779
    329       0.8711      0.25221
    330       2.3264      0.00000
    331       2.4419      0.00000
    332       2.5953      0.00000
    333       2.6821      0.00000
    334       2.7478      0.00000
 spin component 2
 k-point     1 :       0.2300   -0.2720    0.5000
  band No.  band energies     occupation
    322      -1.6626      1.00000
    323      -1.1386      1.00000
    324      -0.8640      1.00000
    325      -0.7360      1.00000
    326      -0.0800      1.00000
    327       0.3021      1.00000
    328       1.1346      0.00000
    329       1.5416      0.00000
    330       2.3384      0.00000
    331       2.5409      0.00000
    332       2.6101      0.00000
    333       2.6874      0.00000
```

The mean potential at the atoms differs from the perfect cell's so that −0.041 eV is added to each, and the perfect cell's highest filled level, 0.060 eV, is taken away. The shares are from VASP's projections on the atoms.

| Spin | Band | Level (eV) | Filling | Atoms spanned | Largest shares |
|---|---|---|---|---|---|
| up | 327 | 0.20 | 1.00 | 6 | Se117 26%, S108 18%, C17 17% |
| up | 328 | 0.75 | 0.75 | 16.9 | S109 10%, S107 10%, C11 10% |
| up | 329 | 0.77 | 0.25 | 7.5 | C8 24%, C6 18%, S106 16% |
| down | 327 | 0.20 | 1.00 | 6 | Se117 26%, S108 18%, C17 17% |
| down | 328 | 1.03 | 0.00 | 12.4 | C11 13%, C1 12%, S109 11% |

The defect, or an ion beside it, has given up one or more of the electrons that its nominal charge would keep. The orbital that holds the electron, or part of it, spans 7.5 atoms and lies near the conduction band's edge, so the electron has gone to the band. From this start the defect doesn't localise that carrier, so this isn't counted as a charge state of its own. The carrier is taken as free, which leaves out any weaker binding.

#### The C interstitial, from void 7

##### Charge +4

VASP printed this energy after each step of the relaxation, in eV, and then these last iterations.

```
   1 F= -.10225306E+04 E0= -.10225288E+04  d E =-.356641E-02
   1 F= -.10208916E+04 E0= -.10208916E+04  d E =-.102089E+04
   2 F= -.10233976E+04 E0= -.10233934E+04  d E =-.102340E+04
   3 F= -.10234526E+04 E0= -.10234501E+04  d E =-.102345E+04
   4 F= -.10217745E+04 E0= -.10217671E+04  d E =-.102177E+04
   5 F= -.10235103E+04 E0= -.10235103E+04  d E =-.102351E+04
   6 F= -.10233591E+04 E0= -.10233565E+04  d E =-.102336E+04
   7 F= -.10238456E+04 E0= -.10238387E+04  d E =-.102385E+04
   8 F= -.10233731E+04 E0= -.10233729E+04  d E =-.102337E+04
   9 F= -.10243549E+04 E0= -.10243549E+04  d E =-.102435E+04
  10 F= -.10237861E+04 E0= -.10237835E+04  d E =-.102379E+04
  11 F= -.10241608E+04 E0= -.10241551E+04  d E =-.102416E+04
  12 F= -.10240631E+04 E0= -.10240614E+04  d E =-.102406E+04
  13 F= -.10242175E+04 E0= -.10242157E+04  d E =-.102422E+04
  14 F= -.10241122E+04 E0= -.10241109E+04  d E =-.102411E+04
  15 F= -.10242454E+04 E0= -.10242452E+04  d E =-.102425E+04
  16 F= -.10242261E+04 E0= -.10242260E+04  d E =-.102423E+04
   1 F= -.10242177E+04 E0= -.10242159E+04  d E =-.376588E-02
   1 F= -.10240376E+04 E0= -.10240370E+04  d E =-.119184E-02
   1 F= -.10240378E+04 E0= -.10240364E+04  d E =-.268096E-02
   1 F= -.10220066E+04 E0= -.10219962E+04  d E =-.102201E+04
   2 F= -.10240152E+04 E0= -.10240141E+04  d E =-.102402E+04
   3 F= -.10241517E+04 E0= -.10241509E+04  d E =-.102415E+04
   4 F= -.10241504E+04 E0= -.10241491E+04  d E =-.102415E+04
   5 F= -.10231138E+04 E0= -.10231118E+04  d E =-.102311E+04
   6 F= -.10241808E+04 E0= -.10241796E+04  d E =-.102418E+04
   7 F= -.10235334E+04 E0= -.10235304E+04  d E =-.102353E+04
   8 F= -.10240405E+04 E0= -.10240395E+04  d E =-.102404E+04
   9 F= -.10242477E+04 E0= -.10242464E+04  d E =-.102425E+04
  10 F= -.10241786E+04 E0= -.10241771E+04  d E =-.102418E+04
  11 F= -.10242748E+04 E0= -.10242736E+04  d E =-.102427E+04
  12 F= -.10242571E+04 E0= -.10242563E+04  d E =-.102426E+04
  13 F= -.10242699E+04 E0= -.10242686E+04  d E =-.102427E+04
  14 F= -.10241833E+04 E0= -.10241820E+04  d E =-.102418E+04
  15 F= -.10242823E+04 E0= -.10242807E+04  d E =-.102428E+04
  16 F= -.10242569E+04 E0= -.10242557E+04  d E =-.102426E+04
  17 F= -.10242980E+04 E0= -.10242966E+04  d E =-.102430E+04
  18 F= -.10242854E+04 E0= -.10242843E+04  d E =-.102429E+04
  19 F= -.10242682E+04 E0= -.10242671E+04  d E =-.102427E+04
  20 F= -.10242511E+04 E0= -.10242499E+04  d E =-.102425E+04
  21 F= -.10242001E+04 E0= -.10241985E+04  d E =-.102420E+04
  22 F= -.10243007E+04 E0= -.10242995E+04  d E =-.102430E+04
  23 F= -.10242312E+04 E0= -.10242299E+04  d E =-.102423E+04
  24 F= -.10243002E+04 E0= -.10242992E+04  d E =-.102430E+04
   1 F= -.10243004E+04 E0= -.10243000E+04  d E =-.659874E-03

       N       E                     dE             d eps       ncg     rms          rms(c)
DAV:   1    -0.102430150665E+04   -0.10243E+04   -0.53601E-04   424   0.104E-01    0.339E-01
DAV:   2    -0.102432889822E+04   -0.27392E-01   -0.64626E-02  1080   0.426E-01    0.156E+00
DAV:   3    -0.102430085408E+04    0.28044E-01   -0.88084E-03   696   0.273E-01    0.704E-01
DAV:   4    -0.102430024456E+04    0.60952E-03   -0.88632E-03   660   0.256E-01    0.216E-01
DAV:   5    -0.102430037566E+04   -0.13109E-03   -0.21492E-03   672   0.106E-01
   1 F= -.10243004E+04 E0= -.10243000E+04  d E =-.659874E-03

  free  energy   TOTEN  =     -1024.30037566 eV
  energy  without entropy=    -1024.29971578  energy(sigma->0) =    -1024.30004572
```

It started from PET-MAD's structure, slightly shaken. In 45 steps F fell by 1.77 eV, E0 ended at −1024.3001 eV, and the largest force ended at 0.764 eV/Å. Its electrons are even in number, and this run had no unpaired spins.

Its atoms are C 1 to 21, N 22 to 61, F 62 to 101, Si 102 to 107, S 108 to 111, Ge 112 to 117 and Se 118 to 121. These are the relaxed atoms nearest to the defect, and any others that moved far.

| Atom | From the defect (Å) | Offset x, y, z (Å) | Moved (Å) |
|---|---|---|---|
| C21 (the defect's) | 0.00 | 0.00 0.00 0.00 |  |
| C9 | 1.41 | 0.60 −1.11 0.62 | 0.46 |
| C3 | 1.41 | −0.77 −1.02 0.60 | 0.47 |
| C1 | 2.65 | 1.90 −1.60 0.93 | 0.16 |
| C7 | 2.69 | −2.10 −1.44 0.88 | 0.14 |
| F85 | 2.87 | −1.96 2.09 −0.16 | 0.63 |
| N22 | 2.93 | −0.84 −0.90 −2.66 | 0.34 |
| N28 | 3.01 | 0.18 −0.54 −2.95 | 0.30 |
| F83 | 3.13 | −0.24 2.32 −2.09 | 0.27 |
| Si106 | 3.16 | −0.81 2.96 −0.76 | 0.18 |
| F89 | 3.22 | 0.36 3.19 0.26 | 0.23 |
| N44 | 3.26 | −0.49 1.09 3.04 | 0.31 |
| S109 | 3.33 | 3.19 −0.95 −0.12 | 0.16 |
| S111 | 3.52 | −3.38 −0.97 −0.14 | 0.11 |
| F101 | 4.73 | −1.42 4.37 −1.13 | 0.31 |

VASP's levels round the last filled one were these, in eV.

```
 k-point     1 :       0.2300   -0.2720    0.5000
  band No.  band energies     occupation
    323      -2.7219      2.00000
    324      -2.6766      2.00000
    325      -2.4702      2.00000
    326      -1.9442      2.00000
    327      -1.8486      1.99992
    328      -1.8306      1.99224
    329      -1.7553      0.00784
    330      -1.0023      0.00000
    331       0.0654      0.00000
    332       0.4590      0.00000
    333       0.4871      0.00000
    334       1.5311      0.00000
```

The mean potential at the atoms differs from the perfect cell's so that +0.122 eV is added to each, and the perfect cell's highest filled level, 0.060 eV, is taken away. The shares are from VASP's projections on the atoms.

| Band | Level (eV) | Filling | Atoms spanned | Largest shares |
|---|---|---|---|---|
| 328 | −1.77 | 1.00 | 14.5 | C21 15%, N61 11%, N41 9% |
| 329 | −1.69 | 0.00 | 11.2 | Se121 14%, Se119 13%, Se118 12% |
| 331 | 0.13 | 0.00 | 14.2 | S109 11%, C3 10%, C9 10% |
| 332 | 0.52 | 0.00 | 10.7 | C8 15%, C6 13%, C18 13% |
| 333 | 0.55 | 0.00 | 11.1 | C18 14%, C16 13%, C8 12% |

The defect, or an ion beside it, has taken one or more electrons from the host, each of which leaves a hole. The orbital that holds the hole, or part of it, spans 11.2 atoms and lies near the valence band's edge, so the hole has gone to the band. From this start the defect doesn't localise that carrier, so this isn't counted as a charge state of its own. The carrier is taken as free, which leaves out any weaker binding.

##### Charge 0

VASP printed this energy after each step of the relaxation, in eV, and then these last iterations.

```
   1 F= -.10279935E+04 E0= -.10279935E+04  d E =-.534404E-38
   1 F= -.10252366E+04 E0= -.10252366E+04  d E =-.102524E+04
   2 F= -.10283135E+04 E0= -.10283135E+04  d E =-.102831E+04
   3 F= -.10281438E+04 E0= -.10281438E+04  d E =-.102814E+04
   4 F= -.10285235E+04 E0= -.10285235E+04  d E =-.102852E+04
   5 F= -.10282099E+04 E0= -.10282099E+04  d E =-.102821E+04
   6 F= -.10285991E+04 E0= -.10285991E+04  d E =-.102860E+04
   7 F= -.10280875E+04 E0= -.10280875E+04  d E =-.102809E+04
   8 F= -.10286651E+04 E0= -.10286651E+04  d E =-.102867E+04
   9 F= -.10285446E+04 E0= -.10285446E+04  d E =-.102854E+04
  10 F= -.10287296E+04 E0= -.10287296E+04  d E =-.102873E+04
  11 F= -.10284070E+04 E0= -.10284070E+04  d E =-.102841E+04
  12 F= -.10286787E+04 E0= -.10286787E+04  d E =-.102868E+04
  13 F= -.10287610E+04 E0= -.10287610E+04  d E =-.102876E+04
  14 F= -.10287742E+04 E0= -.10287742E+04  d E =-.102877E+04
  15 F= -.10285843E+04 E0= -.10285843E+04  d E =-.102858E+04
  16 F= -.10287843E+04 E0= -.10287843E+04  d E =-.102878E+04
  17 F= -.10287309E+04 E0= -.10287309E+04  d E =-.102873E+04
  18 F= -.10287974E+04 E0= -.10287974E+04  d E =-.102880E+04
  19 F= -.10287804E+04 E0= -.10287804E+04  d E =-.102878E+04
  20 F= -.10287843E+04 E0= -.10287843E+04  d E =-.102878E+04
  21 F= -.10287398E+04 E0= -.10287398E+04  d E =-.102874E+04
  22 F= -.10287965E+04 E0= -.10287965E+04  d E =-.102880E+04
  23 F= -.10288059E+04 E0= -.10288059E+04  d E =-.102881E+04
  24 F= -.10287761E+04 E0= -.10287761E+04  d E =-.102878E+04
  25 F= -.10288244E+04 E0= -.10288244E+04  d E =-.102882E+04
  26 F= -.10287985E+04 E0= -.10287985E+04  d E =-.102880E+04
  27 F= -.10288339E+04 E0= -.10288339E+04  d E =-.102883E+04
  28 F= -.10288467E+04 E0= -.10288467E+04  d E =-.102885E+04
  29 F= -.10288688E+04 E0= -.10288688E+04  d E =-.102887E+04
  30 F= -.10288861E+04 E0= -.10288861E+04  d E =-.102889E+04
  31 F= -.10289222E+04 E0= -.10289222E+04  d E =-.102892E+04
  32 F= -.10289193E+04 E0= -.10289193E+04  d E =-.102892E+04
  33 F= -.10289924E+04 E0= -.10289924E+04  d E =-.102899E+04
  34 F= -.10283881E+04 E0= -.10283881E+04  d E =-.102839E+04
  35 F= -.10289892E+04 E0= -.10289892E+04  d E =-.102899E+04
  36 F= -.10290266E+04 E0= -.10290266E+04  d E =-.102903E+04
  37 F= -.10289576E+04 E0= -.10289576E+04  d E =-.102896E+04
  38 F= -.10290696E+04 E0= -.10290696E+04  d E =-.102907E+04
  39 F= -.10290326E+04 E0= -.10290326E+04  d E =-.102903E+04
  40 F= -.10290877E+04 E0= -.10290877E+04  d E =-.102909E+04
  41 F= -.10290937E+04 E0= -.10290937E+04  d E =-.102909E+04
  42 F= -.10290655E+04 E0= -.10290655E+04  d E =-.102907E+04
  43 F= -.10291049E+04 E0= -.10291049E+04  d E =-.102910E+04
  44 F= -.10290962E+04 E0= -.10290962E+04  d E =-.102910E+04
  45 F= -.10291116E+04 E0= -.10291116E+04  d E =-.102911E+04
  46 F= -.10290738E+04 E0= -.10290738E+04  d E =-.102907E+04
  47 F= -.10291210E+04 E0= -.10291210E+04  d E =-.102912E+04
  48 F= -.10291231E+04 E0= -.10291231E+04  d E =-.102912E+04
  49 F= -.10291220E+04 E0= -.10291220E+04  d E =-.102912E+04
  50 F= -.10291296E+04 E0= -.10291296E+04  d E =-.102913E+04
  51 F= -.10291189E+04 E0= -.10291189E+04  d E =-.102912E+04
  52 F= -.10291339E+04 E0= -.10291339E+04  d E =-.102913E+04
  53 F= -.10290950E+04 E0= -.10290950E+04  d E =-.102910E+04
  54 F= -.10291464E+04 E0= -.10291464E+04  d E =-.102915E+04
  55 F= -.10291297E+04 E0= -.10291297E+04  d E =-.102913E+04
  56 F= -.10291476E+04 E0= -.10291476E+04  d E =-.102915E+04
  57 F= -.10291228E+04 E0= -.10291228E+04  d E =-.102912E+04
  58 F= -.10291547E+04 E0= -.10291547E+04  d E =-.102915E+04
  59 F= -.10291398E+04 E0= -.10291398E+04  d E =-.102914E+04
   1 F= -.10291398E+04 E0= -.10291398E+04  d E =-.713513E-11

       N       E                     dE             d eps       ncg     rms          rms(c)
DAV:   1    -0.102913983646E+04   -0.10291E+04   -0.22443E-04   368   0.589E-02    0.174E-02
DAV:   2    -0.102913984647E+04   -0.10010E-04   -0.93391E-05   368   0.240E-02    0.149E-02
DAV:   3    -0.102913984390E+04    0.25678E-05   -0.20502E-05   368   0.145E-02    0.831E-03
DAV:   4    -0.102913983774E+04    0.61585E-05   -0.76794E-06   368   0.939E-03
   1 F= -.10291398E+04 E0= -.10291398E+04  d E =-.713513E-11

  free  energy   TOTEN  =     -1029.13983774 eV
  energy  without entropy=    -1029.13983774  energy(sigma->0) =    -1029.13983774
```

It has 4 electrons more than the nominal charges would give. It started from PET-MAD's structure, slightly shaken. In 61 steps F fell by 1.15 eV, E0 ended at −1029.1398 eV, and the largest force ended at 1.367 eV/Å. The relaxation hadn't ended, with about 0.14 eV still to gain, so the energy is an upper bound. Its electrons are even in number, and this run had no unpaired spins.

Its atoms are C 1 to 21, N 22 to 61, F 62 to 101, Si 102 to 107, S 108 to 111, Ge 112 to 117 and Se 118 to 121. These are the relaxed atoms nearest to the defect, and any others that moved far.

| Atom | From the defect (Å) | Offset x, y, z (Å) | Moved (Å) |
|---|---|---|---|
| C21 (the defect's) | 0.00 | 0.00 0.00 0.00 |  |
| C9 | 1.39 | 0.70 −1.04 0.59 | 0.85 |
| C3 | 1.39 | −0.68 −1.02 0.66 | 0.82 |
| Si106 | 2.03 | −0.30 1.88 −0.71 | 0.70 |
| F85 | 2.46 | −1.78 1.69 −0.11 | 0.66 |
| F89 | 2.52 | 0.84 2.35 0.32 | 0.70 |
| F83 | 2.55 | 0.20 1.34 −2.16 | 0.71 |
| C7 | 2.65 | −1.97 −1.51 0.95 | 0.42 |
| C1 | 2.67 | 2.01 −1.52 0.88 | 0.52 |
| N22 | 2.97 | −0.54 −1.65 −2.40 | 0.57 |
| N28 | 3.18 | 0.50 −1.50 −2.76 | 0.70 |
| N44 | 3.31 | −0.12 0.66 3.24 | 0.40 |
| S109 | 3.43 | 3.32 −0.88 −0.07 | 0.49 |
| S111 | 3.44 | −3.30 −0.96 −0.02 | 0.46 |
| F101 | 3.66 | −0.62 3.37 −1.28 | 0.87 |
| C2 | 3.90 | 2.49 −2.33 1.91 | 0.39 |
| N58 | 4.05 | −0.78 0.14 3.97 | 0.38 |
| N34 | 4.27 | 2.90 2.30 2.14 | 0.38 |
| N54 | 4.74 | −3.58 2.24 2.15 | 0.36 |
| F72 | 4.82 | 0.35 −4.39 1.95 | 0.50 |
| Ge113 | 4.92 | 1.55 −3.63 2.94 | 0.36 |
| N52 | 5.09 | 2.10 4.37 −1.55 | 0.70 |
| N26 | 5.30 | −2.05 −4.19 −2.52 | 0.37 |
| F68 | 5.43 | 0.87 −3.03 4.42 | 0.31 |

These pairs are much closer than any of their kind in the perfect crystal: Si–C at 2.03 Å.

VASP's levels round the last filled one were these, in eV.

```
 k-point     1 :       0.2300   -0.2720    0.5000
  band No.  band energies     occupation
    325      -2.2075      2.00000
    326      -1.9665      2.00000
    327      -1.6139      2.00000
    328      -1.2857      2.00000
    329      -1.1669      2.00000
    330      -0.7289      2.00000
    331       0.6830      0.00000
    332       0.8947      0.00000
    333       0.9742      0.00000
    334       2.0889      0.00000
    335       2.2306      0.00000
    336       2.3875      0.00000
```

The mean potential at the atoms differs from the perfect cell's so that −0.027 eV is added to each, and the perfect cell's highest filled level, 0.060 eV, is taken away. The shares are from VASP's projections on the atoms.

| Band | Level (eV) | Filling | Atoms spanned | Largest shares |
|---|---|---|---|---|
| 330 | −0.82 | 1.00 | 14.1 | C7 13%, C19 9%, C17 9% |
| 331 | 0.60 | 0.00 | 12.3 | S109 13%, C9 12%, C3 12% |

E_defect − E_perfect = −1029.1398 − (−1021.2124) = −7.927 eV.

With the second sampling of k the same atoms gave this.

```
   1 F= -.10295284E+04 E0= -.10295284E+04  d E =-.237663E-16
```

There the difference is −1029.5284 − (−1021.8253) = −7.703 eV. The error bar is √(0.224² + 0.138²), which is rounded to 0.27 eV.

Against the pure elements, with E_F = 0, E_f = −7.927 − (−9.865) = 1.94 ± 0.27 eV. It becomes 1.94 − (0.18) = 1.76 eV when F-rich and 1.94 − (0.18) = 1.76 eV when F-poor.

#### The C-on-Si antisite, on site Si3

##### Charge +2, started with one S oxidised by two

VASP printed this energy after each step of the relaxation, in eV, and then these last iterations.

```
   1 F= -.98803713E+03 E0= -.98802643E+03  d E =-.213825E-01
   1 F= -.99962890E+03 E0= -.99962215E+03  d E =-.999629E+03
   2 F= -.10082192E+04 E0= -.10082111E+04  d E =-.100822E+04
   3 F= -.10116571E+04 E0= -.10116476E+04  d E =-.101166E+04
   4 F= -.10120517E+04 E0= -.10120434E+04  d E =-.101205E+04
   5 F= -.10127682E+04 E0= -.10127600E+04  d E =-.101277E+04
   6 F= -.10122483E+04 E0= -.10122424E+04  d E =-.101225E+04
   7 F= -.10133592E+04 E0= -.10133588E+04  d E =-.101336E+04
   8 F= -.10128846E+04 E0= -.10128846E+04  d E =-.101288E+04
   1 F= -.10136877E+04 E0= -.10136807E+04  d E =-.140153E-01
   1 F= -.10133120E+04 E0= -.10133036E+04  d E =-.167074E-01
   1 F= -.10140053E+04 E0= -.10139979E+04  d E =-.148232E-01
   1 F= -.10140475E+04 E0= -.10140410E+04  d E =-.130536E-01
   1 F= -.10137957E+04 E0= -.10137887E+04  d E =-.139274E-01
   1 F= -.10141633E+04 E0= -.10141567E+04  d E =-.131775E-01
   1 F= -.10135129E+04 E0= -.10135063E+04  d E =-.131116E-01
   1 F= -.10142271E+04 E0= -.10142191E+04  d E =-.158619E-01
   1 F= -.10139566E+04 E0= -.10139502E+04  d E =-.127020E-01
   1 F= -.10142836E+04 E0= -.10142761E+04  d E =-.148195E-01
   1 F= -.10141620E+04 E0= -.10141552E+04  d E =-.136928E-01
   1 F= -.10143059E+04 E0= -.10142985E+04  d E =-.147961E-01
   1 F= -.10142807E+04 E0= -.10142740E+04  d E =-.132591E-01
   1 F= -.10143282E+04 E0= -.10143209E+04  d E =-.144943E-01
   1 F= -.10143458E+04 E0= -.10143390E+04  d E =-.135069E-01
   1 F= -.10142643E+04 E0= -.10142578E+04  d E =-.130402E-01
   1 F= -.10143440E+04 E0= -.10143373E+04  d E =-.133800E-01
   1 F= -.10143002E+04 E0= -.10142926E+04  d E =-.151464E-01
   1 F= -.10143669E+04 E0= -.10143593E+04  d E =-.152496E-01
   1 F= -.10143747E+04 E0= -.10143664E+04  d E =-.165543E-01
   1 F= -.10143499E+04 E0= -.10143423E+04  d E =-.151879E-01
   1 F= -.10143910E+04 E0= -.10143848E+04  d E =-.123829E-01
   1 F= -.10143683E+04 E0= -.10143645E+04  d E =-.767249E-02
   1 F= -.10143992E+04 E0= -.10143930E+04  d E =-.122425E-01
   1 F= -.10143870E+04 E0= -.10143801E+04  d E =-.139506E-01
   1 F= -.10143863E+04 E0= -.10143791E+04  d E =-.144592E-01
   1 F= -.10134600E+04 E0= -.10134513E+04  d E =-.101346E+04
   2 F= -.10142869E+04 E0= -.10142799E+04  d E =-.101429E+04
   3 F= -.10143999E+04 E0= -.10143931E+04  d E =-.101440E+04
   4 F= -.10143891E+04 E0= -.10143818E+04  d E =-.101439E+04
   5 F= -.10143136E+04 E0= -.10143070E+04  d E =-.101431E+04
   6 F= -.10144031E+04 E0= -.10143961E+04  d E =-.101440E+04
   7 F= -.10143936E+04 E0= -.10143874E+04  d E =-.101439E+04
   8 F= -.10141972E+04 E0= -.10141894E+04  d E =-.101420E+04
   9 F= -.10143880E+04 E0= -.10143813E+04  d E =-.101439E+04
  10 F= -.10143451E+04 E0= -.10143359E+04  d E =-.101435E+04
  11 F= -.10144113E+04 E0= -.10144047E+04  d E =-.101441E+04
  12 F= -.10143789E+04 E0= -.10143764E+04  d E =-.101438E+04
  13 F= -.10144295E+04 E0= -.10144275E+04  d E =-.101443E+04
  14 F= -.10144242E+04 E0= -.10144242E+04  d E =-.101442E+04
  15 F= -.10145686E+04 E0= -.10145686E+04  d E =-.101457E+04
  16 F= -.10141262E+04 E0= -.10141262E+04  d E =-.101413E+04
  17 F= -.10144064E+04 E0= -.10144015E+04  d E =-.101441E+04
  18 F= -.10144330E+04 E0= -.10144269E+04  d E =-.101443E+04
  19 F= -.10144078E+04 E0= -.10144013E+04  d E =-.101441E+04
  20 F= -.10144356E+04 E0= -.10144288E+04  d E =-.101444E+04
  21 F= -.10144186E+04 E0= -.10144150E+04  d E =-.101442E+04
  22 F= -.10144303E+04 E0= -.10144253E+04  d E =-.101443E+04
   1 F= -.10144300E+04 E0= -.10144244E+04  d E =-.111305E-01
   1 F= -.10143774E+04 E0= -.10143711E+04  d E =-.125272E-01

       N       E                     dE             d eps       ncg     rms          rms(c)
...
DAV:  11    -0.101438228007E+04    0.47674E-02   -0.12698E-02   840   0.253E-01    0.643E-01
DAV:  12    -0.101437795318E+04    0.43269E-02   -0.26213E-02   705   0.161E-01    0.276E-01
DAV:  13    -0.101437866029E+04   -0.70711E-03   -0.58645E-03   690   0.159E-01    0.540E-01
DAV:  14    -0.101437684594E+04    0.18143E-02   -0.13375E-02   705   0.120E-01    0.134E-01
DAV:  15    -0.101437753522E+04   -0.68928E-03   -0.10346E-03   615   0.847E-02    0.116E-01
DAV:  16    -0.101437738595E+04    0.14927E-03   -0.87443E-04   435   0.403E-02
   1 F= -.10143774E+04 E0= -.10143711E+04  d E =-.125272E-01

  free  energy   TOTEN  =     -1014.37738595 eV
  energy  without entropy=    -1014.36485878  energy(sigma->0) =    -1014.37112236
```

It started from the atoms of charge 0, with that cation's neighbours drawn in. In 59 steps F fell by 26.34 eV, E0 ended at −1014.3711 eV, and the largest force ended at 0.711 eV/Å. The relaxation hadn't ended, with about 0.20 eV still to gain, so the energy is an upper bound. Its electrons are even in number, and this run had no unpaired spins.

Its atoms are C 1 to 21, N 22 to 61, F 62 to 101, Si 102 to 106, S 107 to 110, Ge 111 to 116 and Se 117 to 120. These are the relaxed atoms nearest to the defect, and any others that moved far.

| Atom | From the defect (Å) | Offset x, y, z (Å) | Moved (Å) |
|---|---|---|---|
| C21 (the defect's) | 0.00 | 0.00 0.00 0.00 | 0.29 |
| F100 | 1.34 | −1.04 0.38 0.74 | 0.41 |
| F84 | 1.34 | 0.72 −0.90 0.67 | 0.40 |
| F96 | 1.34 | 0.76 1.06 −0.27 | 0.49 |
| N43 | 1.43 | −0.48 −0.61 −1.20 | 0.13 |
| C20 | 2.44 | −0.37 −0.40 −2.37 | 0.07 |
| F90 | 3.01 | 0.92 1.31 2.55 | 0.15 |
| F88 | 3.21 | 2.33 −0.61 −2.12 | 0.07 |
| N31 | 3.48 | −2.54 −2.35 0.43 | 0.17 |
| F62 | 3.59 | −0.73 3.35 1.06 | 0.12 |
| N35 | 3.59 | −2.42 1.82 −1.94 | 0.14 |
| N61 | 3.61 | −0.19 −0.30 −3.59 | 0.05 |
| N47 | 3.72 | 0.29 −3.54 −1.10 | 0.18 |
| N49 | 3.96 | 1.14 −3.33 −1.80 | 0.07 |
| F94 | 4.11 | −2.98 2.30 1.63 | 0.31 |
| N59 | 4.96 | 2.37 −2.84 3.31 | 0.40 |

VASP's levels round the last filled one were these, in eV.

```
 k-point     1 :       0.2300   -0.2720    0.5000
  band No.  band energies     occupation
    322      -2.3045      2.00000
    323      -2.1779      2.00000
    324      -2.1380      2.00000
    325      -2.0006      2.00000
    326      -1.1347      2.00000
    327      -1.0567      1.72208
    328      -1.0260      0.27792
    329      -0.2782      0.00000
    330       1.1083      0.00000
    331       1.2215      0.00000
    332       1.5442      0.00000
    333       1.8619      0.00000
```

The mean potential at the atoms differs from the perfect cell's so that +0.206 eV is added to each, and the perfect cell's highest filled level, 0.060 eV, is taken away. The shares are from VASP's projections on the atoms.

| Band | Level (eV) | Filling | Atoms spanned | Largest shares |
|---|---|---|---|---|
| 327 | −0.91 | 0.86 | 9.6 | Se118 18%, Se117 17%, S109 10% |
| 328 | −0.88 | 0.14 | 13.5 | C7 14%, C17 13%, C9 10% |

The orbital that holds the hole, or part of it, spans 13.5 atoms and lies near the valence band's edge, so the hole has gone to the band. From this start the defect doesn't localise that carrier, so this isn't counted as a charge state of its own. The carrier is taken as free, which leaves out any weaker binding.

##### Charge 0

VASP printed this energy after each step of the relaxation, in eV, and then these last iterations.

```
   1 F= -.10150583E+04 E0= -.10150583E+04  d E =-.151953E-36
   1 F= -.10137945E+04 E0= -.10137945E+04  d E =-.101379E+04
   2 F= -.10149445E+04 E0= -.10149445E+04  d E =-.101494E+04
   3 F= -.10153433E+04 E0= -.10153433E+04  d E =-.101534E+04
   4 F= -.10155751E+04 E0= -.10155751E+04  d E =-.101558E+04
   5 F= -.10144873E+04 E0= -.10144873E+04  d E =-.101449E+04
   6 F= -.10156412E+04 E0= -.10156412E+04  d E =-.101564E+04
   7 F= -.10151824E+04 E0= -.10151824E+04  d E =-.101518E+04
   8 F= -.10157247E+04 E0= -.10157247E+04  d E =-.101572E+04
   9 F= -.10156349E+04 E0= -.10156349E+04  d E =-.101563E+04
  10 F= -.10157676E+04 E0= -.10157676E+04  d E =-.101577E+04
  11 F= -.10153953E+04 E0= -.10153953E+04  d E =-.101540E+04
  12 F= -.10157812E+04 E0= -.10157812E+04  d E =-.101578E+04
  13 F= -.10156158E+04 E0= -.10156158E+04  d E =-.101562E+04
  14 F= -.10157905E+04 E0= -.10157905E+04  d E =-.101579E+04
  15 F= -.10157398E+04 E0= -.10157398E+04  d E =-.101574E+04
  16 F= -.10157925E+04 E0= -.10157925E+04  d E =-.101579E+04
  17 F= -.10157721E+04 E0= -.10157721E+04  d E =-.101577E+04
  18 F= -.10158159E+04 E0= -.10158159E+04  d E =-.101582E+04
  19 F= -.10157879E+04 E0= -.10157879E+04  d E =-.101579E+04
  20 F= -.10158150E+04 E0= -.10158150E+04  d E =-.101582E+04
  21 F= -.10158213E+04 E0= -.10158213E+04  d E =-.101582E+04
  22 F= -.10157652E+04 E0= -.10157652E+04  d E =-.101577E+04
  23 F= -.10158153E+04 E0= -.10158153E+04  d E =-.101582E+04
  24 F= -.10158081E+04 E0= -.10158081E+04  d E =-.101581E+04
  25 F= -.10158093E+04 E0= -.10158093E+04  d E =-.101581E+04
   1 F= -.10158092E+04 E0= -.10158092E+04  d E =-.204869E-26

       N       E                     dE             d eps       ncg     rms          rms(c)
DAV:   1    -0.101580921729E+04   -0.10158E+04   -0.22854E-04   408   0.669E-02    0.203E-02
DAV:   2    -0.101580921847E+04   -0.11851E-05   -0.10150E-04   376   0.253E-02    0.152E-02
DAV:   3    -0.101580921116E+04    0.73142E-05   -0.50945E-05   376   0.204E-02    0.559E-03
DAV:   4    -0.101580921317E+04   -0.20074E-05   -0.10281E-05   352   0.852E-03
   1 F= -.10158092E+04 E0= -.10158092E+04  d E =-.204869E-26

  free  energy   TOTEN  =     -1015.80921317 eV
  energy  without entropy=    -1015.80921317  energy(sigma->0) =    -1015.80921317
```

At this charge every ion could keep its nominal one. It started from PET-MAD's structure, slightly shaken. In 27 steps F fell by 0.75 eV, E0 ended at −1015.8092 eV, and the largest force ended at 0.642 eV/Å. Its electrons are even in number, and this run had no unpaired spins.

Its atoms are C 1 to 21, N 22 to 61, F 62 to 101, Si 102 to 106, S 107 to 110, Ge 111 to 116 and Se 117 to 120. These are the relaxed atoms nearest to the defect, and any others that moved far.

| Atom | From the defect (Å) | Offset x, y, z (Å) | Moved (Å) |
|---|---|---|---|
| C21 (the defect's) | 0.00 | 0.00 0.00 0.00 | 0.34 |
| F96 | 1.35 | 0.72 1.10 −0.32 | 0.56 |
| F100 | 1.35 | −1.04 0.36 0.78 | 0.41 |
| F84 | 1.35 | 0.79 −0.82 0.72 | 0.46 |
| N43 | 1.40 | −0.48 −0.69 −1.13 | 0.16 |
| C20 | 2.38 | −0.37 −0.43 −2.31 | 0.06 |
| F90 | 3.15 | 0.98 1.31 2.69 | 0.08 |
| F88 | 3.23 | 2.33 −0.71 −2.13 | 0.04 |
| N35 | 3.51 | −2.44 1.74 −1.82 | 0.08 |
| N31 | 3.53 | −2.57 −2.35 0.55 | 0.20 |
| N61 | 3.54 | −0.21 −0.36 −3.51 | 0.06 |
| F62 | 3.63 | −0.65 3.34 1.26 | 0.09 |
| N47 | 3.72 | 0.27 −3.57 −0.99 | 0.15 |
| N49 | 4.00 | 1.05 −3.43 −1.78 | 0.06 |

VASP's levels round the last filled one were these, in eV.

```
 k-point     1 :       0.2300   -0.2720    0.5000
  band No.  band energies     occupation
    323      -2.3518      2.00000
    324      -1.8119      2.00000
    325      -1.5107      2.00000
    326      -1.4870      2.00000
    327      -1.4300      2.00000
    328      -0.0718      2.00000
    329       0.7035      0.00000
    330       0.7500      0.00000
    331       1.1600      0.00000
    332       2.0366      0.00000
    333       2.0674      0.00000
    334       2.4697      0.00000
```

The mean potential at the atoms differs from the perfect cell's so that +0.080 eV is added to each, and the perfect cell's highest filled level, 0.060 eV, is taken away. The shares are from VASP's projections on the atoms.

| Band | Level (eV) | Filling | Atoms spanned | Largest shares |
|---|---|---|---|---|
| 328 | −0.05 | 1.00 | 14.9 | C7 12%, C17 10%, C9 10% |
| 329 | 0.72 | 0.00 | 5.4 | C8 29%, C6 22%, S107 18% |

E_defect − E_perfect = −1015.8092 − (−1021.2124) = 5.403 eV.

With the second sampling of k the same atoms gave this.

```
   1 F= -.10164091E+04 E0= -.10164091E+04  d E =-.108323E-26
```

There the difference is −1016.4091 − (−1021.8253) = 5.416 eV. The error bar is √(0.013² + 0.018²), which is rounded to 0.02 eV.

Against the pure elements, with E_F = 0, E_f = 5.403 + (−8.703) − (−9.865) = 6.57 ± 0.02 eV. It becomes 6.57 + (−5.81) − (0.18) = 0.58 eV when F-rich and 6.57 + (−5.00) − (0.18) = 1.38 eV when F-poor.

##### Charge −1

VASP printed this energy after each step of the relaxation, in eV, and then these last iterations.

```
   1 F= -.10082026E+04 E0= -.10081974E+04  d E =-.103322E-01  mag=     1.0000
   1 F= -.10127832E+04 E0= -.10127768E+04  d E =-.101278E+04  mag=     1.0000
   2 F= -.10135113E+04 E0= -.10135050E+04  d E =-.101351E+04  mag=     1.0000
   3 F= -.10099784E+04 E0= -.10099723E+04  d E =-.100998E+04  mag=     1.0000
   4 F= -.10140379E+04 E0= -.10140318E+04  d E =-.101404E+04  mag=     1.0000
   5 F= -.10141627E+04 E0= -.10141566E+04  d E =-.101416E+04  mag=     1.0000
   6 F= -.10133456E+04 E0= -.10133392E+04  d E =-.101335E+04  mag=     1.0000
   7 F= -.10144271E+04 E0= -.10144209E+04  d E =-.101443E+04  mag=     1.0000
   8 F= -.10141326E+04 E0= -.10141268E+04  d E =-.101413E+04  mag=     1.0000
   9 F= -.10145748E+04 E0= -.10145685E+04  d E =-.101457E+04  mag=     1.0000
  10 F= -.10145640E+04 E0= -.10145577E+04  d E =-.101456E+04  mag=     1.0000
  11 F= -.10131281E+04 E0= -.10131230E+04  d E =-.101313E+04  mag=     1.0000
  12 F= -.10144876E+04 E0= -.10144827E+04  d E =-.101449E+04  mag=     1.0000
  13 F= -.10146521E+04 E0= -.10146458E+04  d E =-.101465E+04  mag=     1.0000
  14 F= -.10147226E+04 E0= -.10147167E+04  d E =-.101472E+04  mag=     1.0000
  15 F= -.10142171E+04 E0= -.10142118E+04  d E =-.101422E+04  mag=     1.0000
  16 F= -.10146161E+04 E0= -.10146102E+04  d E =-.101462E+04  mag=     1.0000
  17 F= -.10147417E+04 E0= -.10147357E+04  d E =-.101474E+04  mag=     1.0000
  18 F= -.10146946E+04 E0= -.10146892E+04  d E =-.101469E+04  mag=     1.0000
  19 F= -.10138050E+04 E0= -.10137998E+04  d E =-.101381E+04  mag=     1.0000
  20 F= -.10088070E+04 E0= -.10088033E+04  d E =-.100881E+04  mag=     1.0000
  21 F= -.10138146E+04 E0= -.10138099E+04  d E =-.101381E+04  mag=     1.0000
  22 F= -.10140095E+04 E0= -.10140037E+04  d E =-.101401E+04  mag=     1.0000
  23 F= -.10101133E+04 E0= -.10101092E+04  d E =-.101011E+04  mag=     1.0000
  24 F= -.10142354E+04 E0= -.10142296E+04  d E =-.101424E+04  mag=     1.0000
   1 F= -.10142639E+04 E0= -.10142581E+04  d E =-.115968E-01  mag=     1.0000
   1 F= -.10147729E+04 E0= -.10147670E+04  d E =-.117991E-01  mag=     1.0000

       N       E                     dE             d eps       ncg     rms          rms(c)
DAV:   1    -0.101477293959E+04   -0.10148E+04   -0.36461E-03   864   0.750E-02    0.147E-01
DAV:   2    -0.101477291540E+04    0.24191E-04   -0.39950E-04   776   0.356E-02    0.173E-01
DAV:   3    -0.101477285926E+04    0.56139E-04   -0.12323E-04   760   0.169E-02
   1 F= -.10147729E+04 E0= -.10147670E+04  d E =-.117991E-01  mag=     1.0000

  free  energy   TOTEN  =     -1014.77285926 eV
  energy  without entropy=    -1014.76106018  energy(sigma->0) =    -1014.76695972
```

It started from the perfect crystal's positions, with the bonds round one or two ions bent to hold the extra charge, slightly shaken. In 27 steps F fell by 6.57 eV, E0 ended at −1014.7670 eV, and the largest force ended at 2.115 eV/Å. The relaxation hadn't ended, with about 0.18 eV still to gain, so the energy is an upper bound. The cell's moment is 1.00 μB.

Its atoms are C 1 to 21, N 22 to 61, F 62 to 101, Si 102 to 106, S 107 to 110, Ge 111 to 116 and Se 117 to 120. These are the relaxed atoms nearest to the defect, and any others that moved far or hold much spin, with the moments that VASP found in their spheres.

| Atom | From the defect (Å) | Offset x, y, z (Å) | Moved (Å) | Moment (μB) |
|---|---|---|---|---|
| C21 (the defect's) | 0.00 | 0.00 0.00 0.00 | 0.33 | 0.00 |
| F84 | 1.34 | 0.66 −0.78 0.87 | 0.44 | 0.00 |
| F96 | 1.35 | 0.78 1.03 −0.40 | 0.55 | 0.00 |
| F100 | 1.37 | −0.98 0.66 0.70 | 0.51 | 0.00 |
| N43 | 1.39 | −0.60 −0.69 −1.05 | 0.15 | 0.00 |
| C20 | 2.34 | −0.47 −0.47 −2.25 | 0.08 | 0.00 |
| F90 | 3.13 | 0.91 1.30 2.70 | 0.09 | 0.00 |
| F88 | 3.19 | 2.25 −0.83 −2.09 | 0.07 | 0.00 |
| N61 | 3.49 | −0.29 −0.41 −3.46 | 0.08 | 0.00 |
| N31 | 3.53 | −2.57 −2.36 0.56 | 0.09 | 0.00 |
| N35 | 3.55 | −2.55 1.74 −1.76 | 0.04 | 0.00 |
| F62 | 3.64 | −0.78 3.35 1.20 | 0.04 | 0.00 |
| N47 | 3.66 | 0.22 −3.53 −0.96 | 0.06 | 0.00 |
| N49 | 4.03 | 0.99 −3.48 −1.76 | 0.04 | 0.00 |
| C8 | 7.89 | 5.47 −0.39 5.67 | 0.03 | 0.13 |
| C6 | 8.82 | −6.35 1.76 5.86 | 0.02 | 0.12 |

VASP's levels round the last filled one were these, in eV.

```
 spin component 1
 k-point     1 :       0.2300   -0.2720    0.5000
  band No.  band energies     occupation
    324      -1.9715      1.00000
    325      -1.6620      1.00000
    326      -1.1216      1.00000
    327      -1.0195      1.00000
    328      -0.1833      1.00000
    329       0.9471      0.65071
    330       0.9606      0.28607
    331       0.9742      0.06322
    332       2.2928      0.00000
    333       2.3752      0.00000
    334       2.5012      0.00000
    335       2.5587      0.00000
 spin component 2
 k-point     1 :       0.2300   -0.2720    0.5000
  band No.  band energies     occupation
    323      -1.9811      1.00000
    324      -1.9449      1.00000
    325      -1.6350      1.00000
    326      -1.0412      1.00000
    327      -0.9018      1.00000
    328      -0.1455      1.00000
    329       1.0951      0.00000
    330       1.3873      0.00000
    331       1.5882      0.00000
    332       2.3015      0.00000
    333       2.3823      0.00000
    334       2.5110      0.00000
```

The mean potential at the atoms differs from the perfect cell's so that +0.057 eV is added to each, and the perfect cell's highest filled level, 0.060 eV, is taken away. The shares are from VASP's projections on the atoms.

| Spin | Band | Level (eV) | Filling | Atoms spanned | Largest shares |
|---|---|---|---|---|---|
| up | 329 | 0.94 | 0.65 | 13.7 | C8 17%, C6 13%, S107 11% |
| up | 330 | 0.96 | 0.29 | 12.3 | C18 16%, C16 12%, S109 11% |
| down | 328 | −0.15 | 1.00 | 14.6 | C7 12%, C17 10%, C9 10% |
| down | 329 | 1.09 | 0.00 | 13 | C1 11%, C11 11%, S108 11% |

The orbital that holds the electron, or part of it, spans 12.3 atoms and lies near the conduction band's edge, so the electron has gone to the band. From this start the defect doesn't localise that carrier, so this isn't counted as a charge state of its own. The carrier is taken as free, which leaves out any weaker binding.

##### Its transition levels

Only charge 0 counts as a state of its own, so no level is found.

#### The C-on-Ge antisite, on site Ge2

##### Charge +2, started with one S oxidised by two

VASP printed this energy after each step of the relaxation, in eV, and then these last iterations.

```
   1 F= -.97456573E+03 E0= -.97455381E+03  d E =-.238360E-01
   1 F= -.98369401E+03 E0= -.98368259E+03  d E =-.983694E+03
   2 F= -.99301401E+03 E0= -.99300293E+03  d E =-.993014E+03
   3 F= -.99394903E+03 E0= -.99393834E+03  d E =-.993949E+03
   4 F= -.99591942E+03 E0= -.99590859E+03  d E =-.995919E+03
   5 F= -.99755186E+03 E0= -.99754164E+03  d E =-.997552E+03
   6 F= -.10000678E+04 E0= -.10000621E+04  d E =-.100007E+04
   7 F= -.10034391E+04 E0= -.10034326E+04  d E =-.100344E+04
   8 F= -.10082812E+04 E0= -.10082759E+04  d E =-.100828E+04
   9 F= -.99918015E+03 E0= -.99917723E+03  d E =-.999180E+03
  10 F= -.10097120E+04 E0= -.10097083E+04  d E =-.100971E+04
  11 F= -.10111784E+04 E0= -.10111743E+04  d E =-.101118E+04
  12 F= -.10117801E+04 E0= -.10117733E+04  d E =-.101178E+04
  13 F= -.10120269E+04 E0= -.10120201E+04  d E =-.101203E+04
  14 F= -.10110864E+04 E0= -.10110805E+04  d E =-.101109E+04
  15 F= -.10125002E+04 E0= -.10124925E+04  d E =-.101250E+04
  16 F= -.10112350E+04 E0= -.10112279E+04  d E =-.101123E+04
  17 F= -.10072938E+04 E0= -.10072884E+04  d E =-.100729E+04
  18 F= -.10119432E+04 E0= -.10119369E+04  d E =-.101194E+04
  19 F= -.10120305E+04 E0= -.10120224E+04  d E =-.101203E+04
  20 F= -.10030314E+04 E0= -.10030268E+04  d E =-.100303E+04
  21 F= -.10125014E+04 E0= -.10124966E+04  d E =-.101250E+04
  22 F= -.10106030E+04 E0= -.10105979E+04  d E =-.101060E+04
   1 F= -.10125059E+04 E0= -.10125040E+04  d E =-.374214E-02

       N       E                     dE             d eps       ncg     rms          rms(c)
DAV:   1    -0.101250776007E+04   -0.10125E+04   -0.17564E-02   624   0.141E-01    0.421E-01
DAV:   2    -0.101250636132E+04    0.13987E-02   -0.79279E-04   376   0.589E-02    0.395E-01
DAV:   3    -0.101250590537E+04    0.45595E-03   -0.22390E-04   376   0.237E-02
   1 F= -.10125059E+04 E0= -.10125040E+04  d E =-.374214E-02

  free  energy   TOTEN  =     -1012.50590537 eV
  energy  without entropy=    -1012.50216323  energy(sigma->0) =    -1012.50403430
```

It started from the atoms of charge 0, with that cation's neighbours drawn in. In 24 steps F fell by 37.94 eV, E0 ended at −1012.5040 eV, and the largest force ended at 5.732 eV/Å. Its electrons are even in number, and this run had no unpaired spins.

Its atoms are C 1 to 21, N 22 to 61, F 62 to 101, Si 102 to 107, S 108 to 111, Ge 112 to 116 and Se 117 to 120. These are the relaxed atoms nearest to the defect, and any others that moved far.

| Atom | From the defect (Å) | Offset x, y, z (Å) | Moved (Å) |
|---|---|---|---|
| C21 (the defect's) | 0.00 | 0.00 0.00 0.00 | 0.34 |
| F97 | 1.34 | 0.74 −0.98 0.55 | 0.63 |
| F92 | 1.35 | −0.99 −0.58 −0.71 | 0.59 |
| F88 | 1.36 | −0.59 0.68 1.01 | 0.77 |
| C12 | 1.51 | 0.82 0.91 −0.88 | 0.13 |
| C11 | 2.56 | 0.25 1.64 −1.95 | 0.09 |
| C4 | 2.56 | 2.21 1.03 −0.78 | 0.15 |
| C19 | 3.03 | −1.11 1.80 −2.17 | 0.08 |
| F89 | 3.07 | 0.42 −2.06 −2.24 | 0.50 |
| N41 | 3.09 | 3.01 0.66 0.22 | 0.10 |
| C10 | 3.31 | 2.90 0.63 1.45 | 0.06 |
| N49 | 3.43 | −2.02 −2.12 1.78 | 0.32 |
| N61 | 3.45 | −3.35 0.82 0.16 | 0.12 |
| C13 | 3.75 | −2.34 1.90 −2.22 | 0.13 |
| N55 | 3.97 | 0.97 3.14 2.23 | 0.37 |
| Si106 | 4.31 | −0.63 −2.55 −3.42 | 0.36 |
| F85 | 4.81 | −1.70 −3.55 −2.75 | 0.51 |
| N60 | 4.97 | 0.78 4.85 −0.76 | 0.44 |
| N52 | 5.02 | 1.36 −0.86 −4.75 | 0.68 |
| N26 | 5.52 | 2.22 −0.25 −5.05 | 0.74 |
| F83 | 5.68 | 0.15 −3.45 −4.51 | 0.70 |
| N48 | 6.08 | −1.08 2.95 −5.20 | 0.30 |
| N28 | 7.94 | 5.19 2.34 −5.54 | 0.53 |

VASP's levels round the last filled one were these, in eV.

```
 k-point     1 :       0.2300   -0.2720    0.5000
  band No.  band energies     occupation
    322      -2.2586      2.00000
    323      -2.2183      2.00000
    324      -2.1515      2.00000
    325      -1.9757      2.00000
    326      -1.1784      2.00000
    327      -1.0916      1.94200
    328      -1.0379      0.05800
    329      -0.2922      0.00000
    330       1.0924      0.00000
    331       1.2240      0.00000
    332       1.4684      0.00000
    333       1.8498      0.00000
```

The mean potential at the atoms differs from the perfect cell's so that +0.200 eV is added to each, and the perfect cell's highest filled level, 0.060 eV, is taken away. The shares are from VASP's projections on the atoms.

| Band | Level (eV) | Filling | Atoms spanned | Largest shares |
|---|---|---|---|---|
| 327 | −0.95 | 0.97 | 8.9 | Se117 21%, S110 14%, Se118 14% |
| 328 | −0.90 | 0.03 | 13.2 | C7 14%, C17 14%, C19 10% |

The orbital that holds the hole, or part of it, spans 13.2 atoms and lies near the valence band's edge, so the hole has gone to the band. From this start the defect doesn't localise that carrier, so this isn't counted as a charge state of its own. The carrier is taken as free, which leaves out any weaker binding.

##### Charge 0

VASP printed this energy after each step of the relaxation, in eV, and then these last iterations.

```
   1 F= -.10134047E+04 E0= -.10134047E+04  d E =-.870413E-43
   1 F= -.10134151E+04 E0= -.10134151E+04  d E =-.101342E+04
   2 F= -.10129233E+04 E0= -.10129233E+04  d E =-.101292E+04
   3 F= -.10141676E+04 E0= -.10141676E+04  d E =-.101417E+04
   4 F= -.10134520E+04 E0= -.10134520E+04  d E =-.101345E+04
   5 F= -.10145882E+04 E0= -.10145882E+04  d E =-.101459E+04
   6 F= -.10135951E+04 E0= -.10135951E+04  d E =-.101360E+04
   7 F= -.10148747E+04 E0= -.10148747E+04  d E =-.101487E+04
   8 F= -.10144642E+04 E0= -.10144642E+04  d E =-.101446E+04
   9 F= -.10149222E+04 E0= -.10149222E+04  d E =-.101492E+04
  10 F= -.10145572E+04 E0= -.10145572E+04  d E =-.101456E+04
  11 F= -.10149665E+04 E0= -.10149665E+04  d E =-.101497E+04
  12 F= -.10146044E+04 E0= -.10146044E+04  d E =-.101460E+04
  13 F= -.10149932E+04 E0= -.10149932E+04  d E =-.101499E+04
  14 F= -.10146170E+04 E0= -.10146170E+04  d E =-.101462E+04
  15 F= -.10150351E+04 E0= -.10150351E+04  d E =-.101504E+04
  16 F= -.10148509E+04 E0= -.10148509E+04  d E =-.101485E+04
  17 F= -.10150628E+04 E0= -.10150628E+04  d E =-.101506E+04
  18 F= -.10149627E+04 E0= -.10149627E+04  d E =-.101496E+04
  19 F= -.10150658E+04 E0= -.10150658E+04  d E =-.101507E+04
  20 F= -.10150307E+04 E0= -.10150307E+04  d E =-.101503E+04
  21 F= -.10150795E+04 E0= -.10150795E+04  d E =-.101508E+04
  22 F= -.10150834E+04 E0= -.10150834E+04  d E =-.101508E+04
  23 F= -.10150779E+04 E0= -.10150779E+04  d E =-.101508E+04
  24 F= -.10150704E+04 E0= -.10150704E+04  d E =-.101507E+04
  25 F= -.10150618E+04 E0= -.10150618E+04  d E =-.101506E+04
  26 F= -.10150569E+04 E0= -.10150569E+04  d E =-.101506E+04
  27 F= -.10150464E+04 E0= -.10150464E+04  d E =-.101505E+04
  28 F= -.10150382E+04 E0= -.10150382E+04  d E =-.101504E+04
   1 F= -.10150382E+04 E0= -.10150382E+04  d E =-.633954E-23
   1 F= -.10150835E+04 E0= -.10150835E+04  d E =-.213990E-22

       N       E                     dE             d eps       ncg     rms          rms(c)
...
DAV:   4    -0.101509229712E+04    0.65732E-01   -0.15583E+00   744   0.245E+00    0.171E+00
DAV:   5    -0.101508668254E+04    0.56146E-02   -0.17283E-01   728   0.948E-01    0.805E-01
DAV:   6    -0.101508448525E+04    0.21973E-02   -0.31122E-02   712   0.394E-01    0.476E-01
DAV:   7    -0.101508349148E+04    0.99377E-03   -0.86612E-03   864   0.285E-01    0.156E-01
DAV:   8    -0.101508348838E+04    0.30967E-05   -0.46726E-03   728   0.171E-01    0.794E-02
DAV:   9    -0.101508351477E+04   -0.26388E-04   -0.74169E-04   472   0.785E-02
   1 F= -.10150835E+04 E0= -.10150835E+04  d E =-.213990E-22

  free  energy   TOTEN  =     -1015.08351477 eV
  energy  without entropy=    -1015.08351477  energy(sigma->0) =    -1015.08351477
```

At this charge every ion could keep its nominal one. It started from PET-MAD's structure, slightly shaken. In 31 steps F fell by 1.68 eV, E0 ended at −1015.0835 eV, and the largest force ended at 0.554 eV/Å. Its electrons are even in number, and this run had no unpaired spins.

Its atoms are C 1 to 21, N 22 to 61, F 62 to 101, Si 102 to 107, S 108 to 111, Ge 112 to 116 and Se 117 to 120. These are the relaxed atoms nearest to the defect, and any others that moved far.

| Atom | From the defect (Å) | Offset x, y, z (Å) | Moved (Å) |
|---|---|---|---|
| C21 (the defect's) | 0.00 | 0.00 0.00 0.00 | 0.34 |
| F92 | 1.35 | −1.01 −0.62 −0.66 | 0.57 |
| F97 | 1.36 | 0.75 −0.98 0.56 | 0.61 |
| F88 | 1.37 | −0.55 0.69 1.04 | 0.76 |
| C12 | 1.49 | 0.79 0.86 −0.91 | 0.15 |
| C11 | 2.53 | 0.25 1.54 −1.99 | 0.10 |
| C4 | 2.57 | 2.20 1.02 −0.83 | 0.12 |
| C19 | 3.03 | −1.12 1.73 −2.22 | 0.07 |
| N41 | 3.07 | 3.00 0.62 0.20 | 0.10 |
| C10 | 3.24 | 2.86 0.59 1.41 | 0.09 |
| F89 | 3.28 | 0.70 −1.91 −2.57 | 0.11 |
| N61 | 3.50 | −3.42 0.71 0.19 | 0.04 |
| N49 | 3.58 | −2.05 −2.25 1.88 | 0.16 |
| C13 | 3.71 | −2.33 1.85 −2.21 | 0.07 |
| N55 | 3.87 | 0.96 3.06 2.16 | 0.32 |

VASP's levels round the last filled one were these, in eV.

```
 k-point     1 :       0.2300   -0.2720    0.5000
  band No.  band energies     occupation
    323      -2.1514      2.00000
    324      -1.6137      2.00000
    325      -1.4897      2.00000
    326      -1.4360      2.00000
    327      -1.2933      2.00000
    328       0.1136      2.00000
    329       0.6940      0.00000
    330       0.7211      0.00000
    331       1.3302      0.00000
    332       2.0349      0.00000
    333       2.0817      0.00000
    334       2.5317      0.00000
```

The mean potential at the atoms differs from the perfect cell's so that +0.068 eV is added to each, and the perfect cell's highest filled level, 0.060 eV, is taken away. The shares are from VASP's projections on the atoms.

| Band | Level (eV) | Filling | Atoms spanned | Largest shares |
|---|---|---|---|---|
| 328 | 0.12 | 1.00 | 14.7 | C7 11%, C17 11%, C19 9% |
| 329 | 0.70 | 0.00 | 5.5 | C18 29%, C16 22%, S110 18% |

E_defect − E_perfect = −1015.0835 − (−1021.2124) = 6.129 eV.

With the second sampling of k the same atoms gave this.

```
   1 F= -.10156961E+04 E0= -.10156961E+04  d E =-.962774E-20
```

There the difference is −1015.6961 − (−1021.8253) = 6.129 eV. The error bar is √(0.000² + 0.006²), which is rounded to 0.01 eV.

Against the pure elements, with E_F = 0, E_f = 6.129 + (−13.785) − (−9.865) = 2.21 ± 0.01 eV. It becomes 2.21 + (−1.50) − (0.18) = 0.53 eV when F-rich and 2.21 + (−0.97) − (0.18) = 1.06 eV when F-poor.

##### Charge −1

VASP printed this energy after each step of the relaxation, in eV, and then these last iterations.

```
   1 F= -.10057651E+04 E0= -.10057586E+04  d E =-.130801E-01  mag=     0.7338
   1 F= -.10093260E+04 E0= -.10093198E+04  d E =-.100933E+04  mag=     0.5909
   2 F= -.10124316E+04 E0= -.10124249E+04  d E =-.101243E+04  mag=     0.3967
   3 F= -.10123051E+04 E0= -.10122983E+04  d E =-.101231E+04  mag=     0.0357
   4 F= -.10131352E+04 E0= -.10131284E+04  d E =-.101314E+04  mag=     0.1223
   5 F= -.10132290E+04 E0= -.10132224E+04  d E =-.101323E+04  mag=     0.1185
   6 F= -.10119325E+04 E0= -.10119269E+04  d E =-.101193E+04  mag=     0.0898
   7 F= -.10135358E+04 E0= -.10135292E+04  d E =-.101354E+04  mag=     0.0240
   8 F= -.10130473E+04 E0= -.10130403E+04  d E =-.101305E+04  mag=     0.1006
   9 F= -.10137856E+04 E0= -.10137789E+04  d E =-.101379E+04  mag=     0.1224
  10 F= -.10133797E+04 E0= -.10133731E+04  d E =-.101338E+04  mag=     0.1141
  11 F= -.10139453E+04 E0= -.10139388E+04  d E =-.101395E+04  mag=     0.0276
  12 F= -.10136966E+04 E0= -.10136903E+04  d E =-.101370E+04  mag=     0.0372
  13 F= -.10140297E+04 E0= -.10140233E+04  d E =-.101403E+04  mag=     0.0680
  14 F= -.10138099E+04 E0= -.10138035E+04  d E =-.101381E+04  mag=     0.0769
  15 F= -.10140802E+04 E0= -.10140737E+04  d E =-.101408E+04  mag=     0.0791
  16 F= -.10140099E+04 E0= -.10140034E+04  d E =-.101401E+04  mag=     0.0335
  17 F= -.10140992E+04 E0= -.10140927E+04  d E =-.101410E+04  mag=     0.1205
  18 F= -.10137950E+04 E0= -.10137885E+04  d E =-.101379E+04  mag=     0.0930
  19 F= -.10141392E+04 E0= -.10141327E+04  d E =-.101414E+04  mag=     0.1254
  20 F= -.10139092E+04 E0= -.10139028E+04  d E =-.101391E+04  mag=     0.0894
  21 F= -.10141339E+04 E0= -.10141274E+04  d E =-.101413E+04  mag=     0.0552
  22 F= -.10140939E+04 E0= -.10140874E+04  d E =-.101409E+04  mag=     0.1027
  23 F= -.10141286E+04 E0= -.10141221E+04  d E =-.101413E+04  mag=     0.1328
  24 F= -.10139148E+04 E0= -.10139083E+04  d E =-.101391E+04  mag=     0.0619
  25 F= -.10125555E+04 E0= -.10125493E+04  d E =-.101256E+04  mag=    -0.1225
  26 F= -.10085973E+04 E0= -.10085917E+04  d E =-.100860E+04  mag=    -0.0749
   1 F= -.10126683E+04 E0= -.10126644E+04  d E =-.765574E-02  mag=    -0.0119
   1 F= -.10141577E+04 E0= -.10141512E+04  d E =-.129548E-01  mag=     0.0809

       N       E                     dE             d eps       ncg     rms          rms(c)
DAV:   1    -0.101416471867E+04   -0.10142E+04   -0.54210E-03   880   0.106E-01    0.107E+00
DAV:   2    -0.101416240867E+04    0.23100E-02   -0.38705E-03   936   0.117E-01    0.136E+00
DAV:   3    -0.101415884472E+04    0.35640E-02   -0.67235E-04   800   0.510E-02    0.126E+00
DAV:   4    -0.101415769555E+04    0.11492E-02   -0.31401E-04   784   0.313E-02
   1 F= -.10141577E+04 E0= -.10141512E+04  d E =-.129548E-01  mag=     0.0809

  free  energy   TOTEN  =     -1014.15769555 eV
  energy  without entropy=    -1014.14474075  energy(sigma->0) =    -1014.15121815
```

It started from the perfect crystal's positions, with the bonds round one or two ions bent to hold the extra charge, slightly shaken. In 29 steps F fell by 8.39 eV, E0 ended at −1014.1512 eV, and the largest force ended at 0.392 eV/Å. The relaxation hadn't ended, with about 0.10 eV still to gain, so the energy is an upper bound. The cell's moment is 0.55 μB.

Its atoms are C 1 to 21, N 22 to 61, F 62 to 101, Si 102 to 107, S 108 to 111, Ge 112 to 116 and Se 117 to 120. These are the relaxed atoms nearest to the defect, and any others that moved far or hold much spin, with the moments that VASP found in their spheres.

| Atom | From the defect (Å) | Offset x, y, z (Å) | Moved (Å) | Moment (μB) |
|---|---|---|---|---|
| C21 (the defect's) | 0.00 | 0.00 0.00 0.00 | 0.28 | 0.00 |
| F92 | 1.35 | −0.97 −0.65 −0.67 | 0.57 | 0.00 |
| F97 | 1.36 | 0.82 −0.96 0.51 | 0.53 | 0.00 |
| F88 | 1.36 | −0.59 0.62 1.06 | 0.64 | 0.00 |
| C12 | 1.50 | 0.76 0.93 −0.90 | 0.13 | 0.00 |
| C11 | 2.55 | 0.20 1.59 −1.98 | 0.12 | 0.02 |
| C4 | 2.57 | 2.16 1.12 −0.82 | 0.11 | 0.01 |
| C19 | 3.06 | −1.18 1.76 −2.22 | 0.09 | 0.00 |
| N41 | 3.07 | 2.98 0.73 0.20 | 0.09 | 0.00 |
| C10 | 3.25 | 2.84 0.68 1.42 | 0.09 | 0.00 |
| F89 | 3.31 | 0.68 −1.80 −2.69 | 0.10 | 0.00 |
| N61 | 3.53 | −3.46 0.71 0.10 | 0.05 | 0.00 |
| N55 | 3.64 | 0.81 2.96 1.96 | 0.12 | 0.00 |
| N49 | 3.65 | −2.14 −2.25 1.91 | 0.04 | 0.00 |
| C8 | 9.63 | 2.63 0.92 −9.22 | 0.03 | 0.13 |
| C6 | 10.22 | 3.73 3.06 −9.01 | 0.04 | 0.12 |

VASP's levels round the last filled one were these, in eV.

```
 spin component 1
 k-point     1 :       0.2300   -0.2720    0.5000
  band No.  band energies     occupation
    324      -1.8737      1.00000
    325      -1.5683      1.00000
    326      -0.9919      1.00000
    327      -0.8422      1.00000
    328      -0.1330      1.00000
    329       1.0123      0.62243
    330       1.0312      0.15377
    331       1.6494      0.00000
    332       2.4373      0.00000
    333       2.4935      0.00000
    334       2.5640      0.00000
    335       2.6739      0.00000
 spin component 2
 k-point     1 :       0.2300   -0.2720    0.5000
  band No.  band energies     occupation
    323      -1.9274      1.00000
    324      -1.8660      1.00000
    325      -1.5594      1.00000
    326      -0.9631      1.00000
    327      -0.8690      1.00000
    328      -0.1179      1.00000
    329       1.0275      0.22380
    330       1.0840      0.00000
    331       1.6059      0.00000
    332       2.4374      0.00000
    333       2.4935      0.00000
    334       2.5657      0.00000
```

The mean potential at the atoms differs from the perfect cell's so that +0.045 eV is added to each, and the perfect cell's highest filled level, 0.060 eV, is taken away. The shares are from VASP's projections on the atoms.

| Spin | Band | Level (eV) | Filling | Atoms spanned | Largest shares |
|---|---|---|---|---|---|
| up | 329 | 1.00 | 0.62 | 8.1 | C8 23%, C6 18%, S108 16% |
| up | 330 | 1.02 | 0.15 | 18.1 | C1 9%, S109 9%, S111 8% |
| down | 328 | −0.13 | 1.00 | 14.6 | C7 12%, C17 11%, C9 9% |
| down | 329 | 1.01 | 0.22 | 5.8 | C18 27%, C16 21%, S110 19% |

The orbital that holds the electron, or part of it, spans 5.8 atoms and lies near the conduction band's edge, so the electron has gone to the band. From this start the defect doesn't localise that carrier, so this isn't counted as a charge state of its own. The carrier is taken as free, which leaves out any weaker binding.

##### Its transition levels

Only charge 0 counts as a state of its own, so no level is found.

#### The C-on-Se antisite, on site Se1

##### Charge 0

VASP printed this energy after each step of the relaxation, in eV, and then these last iterations.

```
   1 F= -.10125470E+04 E0= -.10125372E+04  d E =-.195726E-01
   1 F= -.10123017E+04 E0= -.10122943E+04  d E =-.101230E+04
   2 F= -.10128419E+04 E0= -.10128354E+04  d E =-.101284E+04
   3 F= -.10124168E+04 E0= -.10124117E+04  d E =-.101242E+04
   4 F= -.10096586E+04 E0= -.10096532E+04  d E =-.100966E+04
   5 F= -.10122849E+04 E0= -.10122799E+04  d E =-.101228E+04
   6 F= -.10125932E+04 E0= -.10125869E+04  d E =-.101259E+04
   7 F= -.10127555E+04 E0= -.10127501E+04  d E =-.101276E+04
   8 F= -.10116984E+04 E0= -.10116909E+04  d E =-.101170E+04
   9 F= -.10128007E+04 E0= -.10127950E+04  d E =-.101280E+04
  10 F= -.10120529E+04 E0= -.10120473E+04  d E =-.101205E+04
  11 F= -.10127392E+04 E0= -.10127333E+04  d E =-.101274E+04
  12 F= -.10128383E+04 E0= -.10128328E+04  d E =-.101284E+04
   1 F= -.10128490E+04 E0= -.10128440E+04  d E =-.996305E-02
   1 F= -.10128178E+04 E0= -.10128113E+04  d E =-.130019E-01
   1 F= -.10129398E+04 E0= -.10129331E+04  d E =-.133204E-01
   1 F= -.10129466E+04 E0= -.10129401E+04  d E =-.128837E-01
   1 F= -.10128683E+04 E0= -.10128675E+04  d E =-.167520E-02
   1 F= -.10129551E+04 E0= -.10129485E+04  d E =-.132614E-01
   1 F= -.10129219E+04 E0= -.10129152E+04  d E =-.133125E-01
   1 F= -.10130172E+04 E0= -.10130164E+04  d E =-.150992E-02
   1 F= -.10128757E+04 E0= -.10128696E+04  d E =-.122162E-01
   1 F= -.10130424E+04 E0= -.10130381E+04  d E =-.855368E-02
   1 F= -.10129762E+04 E0= -.10129737E+04  d E =-.502073E-02
   1 F= -.10130533E+04 E0= -.10130468E+04  d E =-.130054E-01
   1 F= -.10130421E+04 E0= -.10130360E+04  d E =-.122144E-01
   1 F= -.10122612E+04 E0= -.10122546E+04  d E =-.101226E+04
   2 F= -.10129290E+04 E0= -.10129223E+04  d E =-.101293E+04
   3 F= -.10130745E+04 E0= -.10130690E+04  d E =-.101307E+04
   4 F= -.10130676E+04 E0= -.10130652E+04  d E =-.101307E+04
   5 F= -.10130079E+04 E0= -.10130071E+04  d E =-.101301E+04
   6 F= -.10130903E+04 E0= -.10130832E+04  d E =-.101309E+04
   7 F= -.10130964E+04 E0= -.10130950E+04  d E =-.101310E+04
   1 F= -.10130398E+04 E0= -.10130350E+04  d E =-.969565E-02
   1 F= -.10131075E+04 E0= -.10131016E+04  d E =-.117459E-01
   1 F= -.10130950E+04 E0= -.10130902E+04  d E =-.958769E-02
   1 F= -.10130956E+04 E0= -.10130898E+04  d E =-.116045E-01
   1 F= -.10130678E+04 E0= -.10130628E+04  d E =-.990691E-02
   1 F= -.10131101E+04 E0= -.10131049E+04  d E =-.103497E-01
   1 F= -.10131056E+04 E0= -.10130996E+04  d E =-.120418E-01
   1 F= -.10130707E+04 E0= -.10130651E+04  d E =-.111437E-01
   1 F= -.10131184E+04 E0= -.10131123E+04  d E =-.121729E-01
   1 F= -.10130896E+04 E0= -.10130844E+04  d E =-.105095E-01
   1 F= -.10131212E+04 E0= -.10131164E+04  d E =-.945920E-02
   1 F= -.10131046E+04 E0= -.10131001E+04  d E =-.881198E-02
   1 F= -.10131148E+04 E0= -.10131090E+04  d E =-.116371E-01
   1 F= -.10130801E+04 E0= -.10130744E+04  d E =-.112828E-01
   1 F= -.10131226E+04 E0= -.10131178E+04  d E =-.962125E-02
   1 F= -.10131058E+04 E0= -.10131005E+04  d E =-.106359E-01
   1 F= -.10131236E+04 E0= -.10131206E+04  d E =-.593865E-02

       N       E                     dE             d eps       ncg     rms          rms(c)
...
DAV:   8    -0.101320586945E+04    0.11851E-01   -0.17800E-02   720   0.317E-01    0.114E+00
DAV:   9    -0.101317786839E+04    0.28001E-01   -0.86240E-03   855   0.274E-01    0.975E-01
DAV:  10    -0.101314409377E+04    0.33775E-01   -0.11828E-02   885   0.327E-01    0.826E-01
DAV:  11    -0.101312776933E+04    0.16324E-01   -0.89644E-03   750   0.216E-01    0.681E-01
DAV:  12    -0.101312373884E+04    0.40305E-02   -0.28751E-03   630   0.887E-02    0.470E-01
DAV:  13    -0.101312356259E+04    0.17625E-03   -0.63908E-04   480   0.554E-02
   1 F= -.10131236E+04 E0= -.10131206E+04  d E =-.593865E-02

  free  energy   TOTEN  =     -1013.12356259 eV
  energy  without entropy=    -1013.11762394  energy(sigma->0) =    -1013.12059327
```

It started from PET-MAD's structure, slightly shaken. In 50 steps F fell by 0.58 eV, E0 ended at −1013.1206 eV, and the largest force ended at 0.311 eV/Å. Its electrons are even in number, and this run had no unpaired spins.

Its atoms are C 1 to 21, N 22 to 61, F 62 to 101, Si 102 to 107, S 108 to 111, Ge 112 to 117 and Se 118 to 120. These are the relaxed atoms nearest to the defect, and any others that moved far.

| Atom | From the defect (Å) | Offset x, y, z (Å) | Moved (Å) |
|---|---|---|---|
| C21 (the defect's) | 0.00 | 0.00 0.00 0.00 | 0.48 |
| C6 | 1.35 | −0.27 −1.19 −0.59 | 0.08 |
| Ge117 | 1.95 | −1.64 0.52 0.92 | 0.45 |
| C5 | 2.50 | −1.33 −2.11 −0.24 | 0.02 |
| Ge112 | 2.83 | 1.01 −1.73 −1.99 | 0.15 |
| F91 | 2.92 | 2.02 −0.29 −2.09 | 0.18 |
| F93 | 3.17 | −1.50 1.00 2.61 | 0.46 |
| F86 | 3.28 | −2.75 1.75 0.36 | 0.50 |
| N59 | 3.29 | 0.07 1.92 −2.67 | 0.50 |
| N28 | 3.31 | 1.06 −1.43 2.79 | 0.13 |
| Se120 | 3.31 | −2.69 −1.69 0.94 | 0.06 |
| N50 | 3.35 | −0.28 3.20 0.95 | 0.28 |
| F98 | 3.48 | −1.92 −0.58 −2.84 | 0.15 |
| N22 | 3.59 | 0.05 −1.69 3.16 | 0.10 |
| N57 | 3.74 | 0.92 2.61 −2.51 | 0.34 |

VASP's levels round the last filled one were these, in eV.

```
 k-point     1 :       0.2300   -0.2720    0.5000
  band No.  band energies     occupation
    322      -2.0574      2.00000
    323      -2.0435      2.00000
    324      -1.7103      2.00000
    325      -1.2619      2.00000
    326      -0.5689      2.00000
    327      -0.3547      1.89775
    328      -0.3085      0.10225
    329       0.7981      0.00000
    330       0.9249      0.00000
    331       2.2041      0.00000
    332       2.2915      0.00000
    333       2.4325      0.00000
```

The mean potential at the atoms differs from the perfect cell's so that +0.098 eV is added to each, and the perfect cell's highest filled level, 0.060 eV, is taken away. The shares are from VASP's projections on the atoms.

| Band | Level (eV) | Filling | Atoms spanned | Largest shares |
|---|---|---|---|---|
| 327 | −0.32 | 0.95 | 15.3 | C7 12%, C17 12%, C19 9% |
| 328 | −0.27 | 0.05 | 6.4 | S108 21%, C21 21%, C5 18% |

The defect, or an ion beside it, has taken one or more electrons from the host, each of which leaves a hole. The orbital that holds the hole, or part of it, spans 6.4 atoms and lies near the valence band's edge, so the hole has gone to the band. From this start the defect doesn't localise that carrier, so this isn't counted as a charge state of its own. The carrier is taken as free, which leaves out any weaker binding.

#### The C-on-S antisite, on site S2

##### Charge 0

VASP printed this energy after each step of the relaxation, in eV, and then these last iterations.

```
   1 F= -.10188212E+04 E0= -.10188138E+04  d E =-.147218E-01
   1 F= -.10185390E+04 E0= -.10185390E+04  d E =-.101854E+04
   2 F= -.10191092E+04 E0= -.10191040E+04  d E =-.101911E+04
   3 F= -.10186887E+04 E0= -.10186887E+04  d E =-.101869E+04
   4 F= -.10192583E+04 E0= -.10192582E+04  d E =-.101926E+04
   5 F= -.10188477E+04 E0= -.10188477E+04  d E =-.101885E+04
   6 F= -.10194141E+04 E0= -.10194141E+04  d E =-.101941E+04
   7 F= -.10193185E+04 E0= -.10193185E+04  d E =-.101932E+04
   8 F= -.10195376E+04 E0= -.10195376E+04  d E =-.101954E+04
   9 F= -.10193223E+04 E0= -.10193223E+04  d E =-.101932E+04
  10 F= -.10195730E+04 E0= -.10195730E+04  d E =-.101957E+04
  11 F= -.10194499E+04 E0= -.10194499E+04  d E =-.101945E+04
  12 F= -.10196022E+04 E0= -.10196022E+04  d E =-.101960E+04
  13 F= -.10195420E+04 E0= -.10195420E+04  d E =-.101954E+04
  14 F= -.10196119E+04 E0= -.10196119E+04  d E =-.101961E+04
  15 F= -.10195444E+04 E0= -.10195444E+04  d E =-.101954E+04
  16 F= -.10196234E+04 E0= -.10196234E+04  d E =-.101962E+04
  17 F= -.10196010E+04 E0= -.10196010E+04  d E =-.101960E+04
  18 F= -.10196220E+04 E0= -.10196220E+04  d E =-.101962E+04
  19 F= -.10196204E+04 E0= -.10196204E+04  d E =-.101962E+04
  20 F= -.10196084E+04 E0= -.10196084E+04  d E =-.101961E+04
  21 F= -.10196035E+04 E0= -.10196035E+04  d E =-.101960E+04
  22 F= -.10195684E+04 E0= -.10195684E+04  d E =-.101957E+04
  23 F= -.10196236E+04 E0= -.10196236E+04  d E =-.101962E+04
   1 F= -.10196244E+04 E0= -.10196244E+04  d E =-.759987E-21

       N       E                     dE             d eps       ncg     rms          rms(c)
DAV:   1    -0.101962434277E+04   -0.10196E+04   -0.23910E-04   376   0.126E-02    0.304E-02
DAV:   2    -0.101962439220E+04   -0.49434E-04   -0.24254E-05   352   0.628E-03    0.303E-02
DAV:   3    -0.101962439248E+04   -0.27585E-06   -0.10291E-05   352   0.315E-03
   1 F= -.10196244E+04 E0= -.10196244E+04  d E =-.759987E-21

  free  energy   TOTEN  =     -1019.62439248 eV
  energy  without entropy=    -1019.62439248  energy(sigma->0) =    -1019.62439248
```

At this charge every ion could keep its nominal one. It started from PET-MAD's structure, slightly shaken. In 25 steps F fell by 0.80 eV, E0 ended at −1019.6244 eV, and the largest force ended at 0.405 eV/Å. Its electrons are even in number, and this run had no unpaired spins.

Its atoms are C 1 to 21, N 22 to 61, F 62 to 101, Si 102 to 107, S 108 to 110, Ge 111 to 116 and Se 117 to 120. These are the relaxed atoms nearest to the defect, and any others that moved far.

| Atom | From the defect (Å) | Offset x, y, z (Å) | Moved (Å) |
|---|---|---|---|
| C21 (the defect's) | 0.00 | 0.00 0.00 0.00 | 0.29 |
| C7 | 1.42 | 1.14 −0.46 0.71 | 0.19 |
| C11 | 1.48 | −1.16 −0.49 0.78 | 0.09 |
| C4 | 2.38 | 0.67 −1.12 1.99 | 0.14 |
| C12 | 2.42 | −0.71 −1.14 2.01 | 0.11 |
| C3 | 2.61 | 2.53 −0.35 0.54 | 0.13 |
| C19 | 2.62 | −2.53 −0.38 0.56 | 0.10 |
| N52 | 3.20 | 0.15 −2.36 −2.15 | 0.21 |
| N60 | 3.30 | −0.38 2.54 2.08 | 0.05 |
| F85 | 3.50 | 1.93 2.92 −0.08 | 0.06 |
| N41 | 3.65 | 1.54 −1.43 2.98 | 0.02 |
| N22 | 3.76 | 2.75 0.43 −2.53 | 0.18 |
| N26 | 3.77 | 1.08 −2.33 −2.75 | 0.12 |
| C9 | 3.84 | 3.78 −0.38 0.57 | 0.06 |

VASP's levels round the last filled one were these, in eV.

```
 k-point     1 :       0.2300   -0.2720    0.5000
  band No.  band energies     occupation
    322      -2.3207      2.00000
    323      -1.7208      2.00000
    324      -1.4615      2.00000
    325      -1.3317      2.00000
    326      -0.6599      2.00000
    327       0.1396      2.00000
    328       0.4272      0.00000
    329       0.7341      0.00000
    330       0.7782      0.00000
    331       1.4860      0.00000
    332       2.0526      0.00000
    333       2.1926      0.00000
```

The mean potential at the atoms differs from the perfect cell's so that +0.110 eV is added to each, and the perfect cell's highest filled level, 0.060 eV, is taken away. The shares are from VASP's projections on the atoms.

| Band | Level (eV) | Filling | Atoms spanned | Largest shares |
|---|---|---|---|---|
| 327 | 0.19 | 1.00 | 2.4 | C21 63%, C11 7%, C7 6% |
| 328 | 0.48 | 0.00 | 12.3 | C11 16%, C4 12%, C13 11% |

E_defect − E_perfect = −1019.6244 − (−1021.2124) = 1.588 eV.

With the second sampling of k the same atoms gave this.

```
   1 F= -.10192737E+04 E0= -.10192737E+04  d E =-.168474E-07
```

There the difference is −1019.2737 − (−1021.8253) = 2.552 eV. The error bar is √(0.964² + 0.006²), which is rounded to 0.97 eV.

Against the pure elements, with E_F = 0, E_f = 1.588 − (−9.865) + (−7.878) = 3.57 ± 0.97 eV. It becomes 3.57 − (0.18) + (0.18) = 3.57 eV when F-rich and 3.57 − (0.18) + (0.18) = 3.57 eV when F-poor.

##### Its transition levels

Only charge 0 counts as a state of its own, so no level is found.

#### The C-on-N antisite, on site N14

##### Charge +1

VASP printed this energy after each step of the relaxation, in eV, and then these last iterations.

```
   1 F= -.10163200E+04 E0= -.10163128E+04  d E =-.144410E-01
   1 F= -.10138807E+04 E0= -.10138807E+04  d E =-.101388E+04
   2 F= -.10168840E+04 E0= -.10168820E+04  d E =-.101688E+04
   3 F= -.10156875E+04 E0= -.10156875E+04  d E =-.101569E+04
   4 F= -.10171042E+04 E0= -.10171039E+04  d E =-.101710E+04
   5 F= -.10164314E+04 E0= -.10164314E+04  d E =-.101643E+04
   6 F= -.10173096E+04 E0= -.10173095E+04  d E =-.101731E+04
   7 F= -.10173369E+04 E0= -.10173369E+04  d E =-.101734E+04
   8 F= -.10167253E+04 E0= -.10167253E+04  d E =-.101673E+04
   9 F= -.10174805E+04 E0= -.10174805E+04  d E =-.101748E+04
  10 F= -.10174669E+04 E0= -.10174669E+04  d E =-.101747E+04
  11 F= -.10170141E+04 E0= -.10170141E+04  d E =-.101701E+04
  12 F= -.10175482E+04 E0= -.10175482E+04  d E =-.101755E+04
  13 F= -.10176100E+04 E0= -.10176100E+04  d E =-.101761E+04
  14 F= -.10180649E+04 E0= -.10180649E+04  d E =-.101806E+04
  15 F= -.10183915E+04 E0= -.10183915E+04  d E =-.101839E+04
  16 F= -.10184334E+04 E0= -.10184334E+04  d E =-.101843E+04
  17 F= -.10178518E+04 E0= -.10178518E+04  d E =-.101785E+04
  18 F= -.10188188E+04 E0= -.10188188E+04  d E =-.101882E+04
  19 F= -.10185676E+04 E0= -.10185676E+04  d E =-.101857E+04
  20 F= -.10193026E+04 E0= -.10193026E+04  d E =-.101930E+04
  21 F= -.10177639E+04 E0= -.10177639E+04  d E =-.101776E+04
  22 F= -.10195951E+04 E0= -.10195951E+04  d E =-.101960E+04
  23 F= -.10192792E+04 E0= -.10192792E+04  d E =-.101928E+04
  24 F= -.10197083E+04 E0= -.10197083E+04  d E =-.101971E+04
  25 F= -.10192048E+04 E0= -.10192048E+04  d E =-.101920E+04
  26 F= -.10198090E+04 E0= -.10198090E+04  d E =-.101981E+04
  27 F= -.10196203E+04 E0= -.10196203E+04  d E =-.101962E+04
  28 F= -.10198691E+04 E0= -.10198691E+04  d E =-.101987E+04
  29 F= -.10197527E+04 E0= -.10197527E+04  d E =-.101975E+04
  30 F= -.10199095E+04 E0= -.10199095E+04  d E =-.101991E+04
  31 F= -.10198487E+04 E0= -.10198487E+04  d E =-.101985E+04
  32 F= -.10199273E+04 E0= -.10199273E+04  d E =-.101993E+04
  33 F= -.10198997E+04 E0= -.10198997E+04  d E =-.101990E+04
  34 F= -.10199426E+04 E0= -.10199426E+04  d E =-.101994E+04
  35 F= -.10199279E+04 E0= -.10199279E+04  d E =-.101993E+04
  36 F= -.10199377E+04 E0= -.10199377E+04  d E =-.101994E+04
  37 F= -.10198945E+04 E0= -.10198945E+04  d E =-.101989E+04
  38 F= -.10199480E+04 E0= -.10199480E+04  d E =-.101995E+04
  39 F= -.10199348E+04 E0= -.10199348E+04  d E =-.101993E+04
  40 F= -.10199493E+04 E0= -.10199493E+04  d E =-.101995E+04
  41 F= -.10199132E+04 E0= -.10199132E+04  d E =-.101991E+04
  42 F= -.10199618E+04 E0= -.10199618E+04  d E =-.101996E+04
  43 F= -.10199390E+04 E0= -.10199390E+04  d E =-.101994E+04
  44 F= -.10199680E+04 E0= -.10199680E+04  d E =-.101997E+04
  45 F= -.10199472E+04 E0= -.10199472E+04  d E =-.101995E+04
  46 F= -.10199683E+04 E0= -.10199683E+04  d E =-.101997E+04
  47 F= -.10199504E+04 E0= -.10199504E+04  d E =-.101995E+04
  48 F= -.10199598E+04 E0= -.10199598E+04  d E =-.101996E+04
  49 F= -.10199232E+04 E0= -.10199232E+04  d E =-.101992E+04
  50 F= -.10199679E+04 E0= -.10199679E+04  d E =-.101997E+04
  51 F= -.10199461E+04 E0= -.10199461E+04  d E =-.101995E+04
   1 F= -.10199685E+04 E0= -.10199685E+04  d E =-.122591E-14

       N       E                     dE             d eps       ncg     rms          rms(c)
DAV:   1    -0.101996853115E+04   -0.10200E+04   -0.40294E-04   376   0.361E-02    0.131E-02
DAV:   2    -0.101996853901E+04   -0.78600E-05   -0.89377E-05   376   0.164E-02    0.154E-02
DAV:   3    -0.101996854559E+04   -0.65791E-05   -0.31194E-05   352   0.825E-03
   1 F= -.10199685E+04 E0= -.10199685E+04  d E =-.122591E-14

  free  energy   TOTEN  =     -1019.96854559 eV
  energy  without entropy=    -1019.96854559  energy(sigma->0) =    -1019.96854559
```

It started from the perfect crystal's positions, slightly shaken. In 53 steps F fell by 3.65 eV, E0 ended at −1019.9686 eV, and the largest force ended at 0.695 eV/Å. Its electrons are even in number, and this run had no unpaired spins.

Its atoms are C 1 to 21, N 22 to 60, F 61 to 100, Si 101 to 106, S 107 to 110, Ge 111 to 116 and Se 117 to 120. These are the relaxed atoms nearest to the defect, and any others that moved far.

| Atom | From the defect (Å) | Offset x, y, z (Å) | Moved (Å) |
|---|---|---|---|
| C21 (the defect's) | 0.00 | 0.00 0.00 0.00 | 1.59 |
| N25 | 1.16 | −0.20 0.76 0.85 | 1.23 |
| C12 | 1.45 | 0.31 −0.99 −1.01 | 0.54 |
| C4 | 2.42 | 1.81 −1.13 −1.15 | 0.22 |
| C11 | 2.47 | −0.24 −0.60 −2.39 | 0.19 |
| Ge115 | 2.77 | −0.51 −2.70 −0.32 | 0.12 |
| F87 | 2.95 | −1.30 −2.37 1.17 | 0.35 |
| N41 | 2.99 | 2.59 −1.50 −0.12 | 0.25 |
| C10 | 3.04 | 2.38 −1.55 1.09 | 0.25 |
| C19 | 3.07 | −1.57 −0.49 −2.59 | 0.15 |
| N59 | 3.19 | 0.63 2.63 −1.70 | 0.62 |
| C7 | 3.40 | 2.29 −0.78 −2.38 | 0.16 |
| N24 | 3.40 | −2.63 2.09 −0.54 | 0.26 |
| N38 | 3.56 | −3.21 1.52 0.21 | 0.27 |
| F96 | 3.95 | 0.68 −3.89 0.04 | 0.39 |
| N54 | 4.14 | 0.57 3.74 −1.67 | 0.42 |
| N47 | 4.23 | 1.07 3.46 2.18 | 0.40 |
| N49 | 4.25 | 1.75 3.64 1.32 | 0.39 |

VASP's levels round the last filled one were these, in eV.

```
 k-point     1 :       0.2300   -0.2720    0.5000
  band No.  band energies     occupation
    322      -2.1082      2.00000
    323      -2.0822      2.00000
    324      -2.0324      2.00000
    325      -1.1182      2.00000
    326      -1.0450      2.00000
    327      -0.9769      2.00000
    328      -0.1290      0.00000
    329       1.0499      0.00000
    330       1.1043      0.00000
    331       1.1500      0.00000
    332       1.8537      0.00000
    333       2.3844      0.00000
```

The mean potential at the atoms differs from the perfect cell's so that +0.081 eV is added to each, and the perfect cell's highest filled level, 0.060 eV, is taken away. The shares are from VASP's projections on the atoms.

| Band | Level (eV) | Filling | Atoms spanned | Largest shares |
|---|---|---|---|---|
| 327 | −0.96 | 1.00 | 11.2 | S110 17%, C7 11%, C4 11% |
| 328 | −0.11 | 0.00 | 7.8 | C11 23%, C13 16%, S110 13% |

The orbital that holds the hole, or part of it, spans 7.8 atoms and lies near the valence band's edge, so the hole has gone to the band. From this start the defect doesn't localise that carrier, so this isn't counted as a charge state of its own. The carrier is taken as free, which leaves out any weaker binding.

##### Charge 0

VASP printed this energy after each step of the relaxation, in eV, and then these last iterations.

```
   1 F= -.10148847E+04 E0= -.10148847E+04  d E =-.158350E-34  mag=     1.0000
   1 F= -.10096330E+04 E0= -.10096330E+04  d E =-.100963E+04  mag=     1.0000
   2 F= -.10156938E+04 E0= -.10156938E+04  d E =-.101569E+04  mag=     1.0000
   3 F= -.10131295E+04 E0= -.10131295E+04  d E =-.101313E+04  mag=     1.0000
   4 F= -.10176306E+04 E0= -.10176306E+04  d E =-.101763E+04  mag=     1.0000
   5 F= -.10180332E+04 E0= -.10180332E+04  d E =-.101803E+04  mag=     1.0000
   6 F= -.10190003E+04 E0= -.10190003E+04  d E =-.101900E+04  mag=     1.0000
   7 F= -.10189408E+04 E0= -.10189408E+04  d E =-.101894E+04  mag=     1.0000
   8 F= -.10192962E+04 E0= -.10192962E+04  d E =-.101930E+04  mag=     1.0000
   9 F= -.10186632E+04 E0= -.10186632E+04  d E =-.101866E+04  mag=     1.0000
  10 F= -.10196293E+04 E0= -.10196293E+04  d E =-.101963E+04  mag=     1.0000
  11 F= -.10184098E+04 E0= -.10184098E+04  d E =-.101841E+04  mag=     1.0000
  12 F= -.10196678E+04 E0= -.10196678E+04  d E =-.101967E+04  mag=     1.0000
  13 F= -.10190287E+04 E0= -.10190287E+04  d E =-.101903E+04  mag=     1.0000
  14 F= -.10197115E+04 E0= -.10197115E+04  d E =-.101971E+04  mag=     1.0000
  15 F= -.10193721E+04 E0= -.10193721E+04  d E =-.101937E+04  mag=     1.0000
  16 F= -.10197984E+04 E0= -.10197984E+04  d E =-.101980E+04  mag=     1.0000
  17 F= -.10198137E+04 E0= -.10198137E+04  d E =-.101981E+04  mag=     1.0000
  18 F= -.10196747E+04 E0= -.10196747E+04  d E =-.101967E+04  mag=     1.0000
  19 F= -.10198882E+04 E0= -.10198882E+04  d E =-.101989E+04  mag=     1.0000
  20 F= -.10198160E+04 E0= -.10198160E+04  d E =-.101982E+04  mag=     1.0000
  21 F= -.10199215E+04 E0= -.10199215E+04  d E =-.101992E+04  mag=     1.0000
  22 F= -.10198712E+04 E0= -.10198712E+04  d E =-.101987E+04  mag=     1.0000
  23 F= -.10199383E+04 E0= -.10199383E+04  d E =-.101994E+04  mag=     1.0000
  24 F= -.10199265E+04 E0= -.10199265E+04  d E =-.101993E+04  mag=     1.0000
  25 F= -.10199244E+04 E0= -.10199244E+04  d E =-.101992E+04  mag=     1.0000
  26 F= -.10199022E+04 E0= -.10199022E+04  d E =-.101990E+04  mag=     1.0000
  27 F= -.10199390E+04 E0= -.10199390E+04  d E =-.101994E+04  mag=     1.0000
  28 F= -.10199199E+04 E0= -.10199199E+04  d E =-.101992E+04  mag=     1.0000
  29 F= -.10199120E+04 E0= -.10199120E+04  d E =-.101991E+04  mag=     1.0000
  30 F= -.10199044E+04 E0= -.10199044E+04  d E =-.101990E+04  mag=     1.0000
   1 F= -.10199049E+04 E0= -.10199049E+04  d E =-.218309E-32  mag=     1.0000
   1 F= -.10199397E+04 E0= -.10199397E+04  d E =-.105358E-33  mag=     1.0000

       N       E                     dE             d eps       ncg     rms          rms(c)
DAV:   1    -0.101993971447E+04   -0.10199E+04   -0.25587E-04   752   0.316E-02    0.900E-03
DAV:   2    -0.101993971640E+04   -0.19293E-05   -0.55350E-05   752   0.134E-02    0.122E-02
DAV:   3    -0.101993971920E+04   -0.27983E-05   -0.19321E-05   752   0.666E-03
   1 F= -.10199397E+04 E0= -.10199397E+04  d E =-.105358E-33  mag=     1.0000

  free  energy   TOTEN  =     -1019.93971920 eV
  energy  without entropy=    -1019.93971920  energy(sigma->0) =    -1019.93971920
```

It started from PET-MAD's structure, slightly shaken. In 33 steps F fell by 5.06 eV, E0 ended at −1019.9397 eV, and the largest force ended at 0.378 eV/Å. The cell's moment is 1.00 μB.

Its atoms are C 1 to 21, N 22 to 60, F 61 to 100, Si 101 to 106, S 107 to 110, Ge 111 to 116 and Se 117 to 120. These are the relaxed atoms nearest to the defect, and any others that moved far or hold much spin, with the moments that VASP found in their spheres.

| Atom | From the defect (Å) | Offset x, y, z (Å) | Moved (Å) | Moment (μB) |
|---|---|---|---|---|
| C21 (the defect's) | 0.00 | 0.00 0.00 0.00 | 1.50 | 0.01 |
| N25 | 1.16 | −0.09 0.69 0.93 | 1.16 | 0.00 |
| C12 | 1.46 | 0.23 −0.93 −1.10 | 0.57 | −0.02 |
| C4 | 2.41 | 1.72 −1.11 −1.28 | 0.19 | 0.03 |
| C11 | 2.51 | −0.33 −0.51 −2.43 | 0.27 | 0.25 |
| Ge115 | 2.76 | −0.59 −2.67 −0.43 | 0.10 | 0.03 |
| N41 | 2.95 | 2.52 −1.51 −0.25 | 0.20 | 0.00 |
| C10 | 2.98 | 2.34 −1.58 0.96 | 0.18 | 0.00 |
| F87 | 2.98 | −1.41 −2.40 1.07 | 0.40 | 0.01 |
| N59 | 3.14 | 0.58 2.59 −1.68 | 0.49 | 0.00 |
| C19 | 3.15 | −1.67 −0.41 −2.64 | 0.23 | −0.10 |
| N24 | 3.35 | −2.64 2.00 −0.49 | 0.17 | 0.00 |
| C7 | 3.42 | 2.19 −0.75 −2.51 | 0.15 | −0.03 |
| N38 | 3.50 | −3.19 1.42 0.28 | 0.16 | 0.00 |
| F96 | 3.91 | 0.60 −3.87 −0.03 | 0.36 | 0.01 |
| C13 | 3.98 | −2.90 −0.41 −2.68 | 0.15 | 0.18 |
| F91 | 4.11 | −1.69 −3.42 −1.53 | 0.30 | 0.00 |
| N54 | 4.13 | 0.55 3.69 −1.76 | 0.35 | 0.00 |
| N49 | 4.14 | 1.66 3.57 1.28 | 0.44 | 0.00 |
| N47 | 4.26 | 0.99 3.53 2.17 | 0.36 | 0.00 |
| C1 | 6.72 | 6.15 −0.83 −2.57 | 0.09 | 0.10 |

VASP's levels round the last filled one were these, in eV.

```
 spin component 1
 k-point     1 :       0.2300   -0.2720    0.5000
  band No.  band energies     occupation
    323      -2.2084      1.00000
    324      -1.5181      1.00000
    325      -1.4460      1.00000
    326      -1.3833      1.00000
    327      -0.3671      1.00000
    328       0.2291      1.00000
    329       0.7884      0.00000
    330       0.8003      0.00000
    331       1.6489      0.00000
    332       2.0710      0.00000
    333       2.1089      0.00000
    334       2.4382      0.00000
 spin component 2
 k-point     1 :       0.2300   -0.2720    0.5000
  band No.  band energies     occupation
    322      -2.3519      1.00000
    323      -2.1290      1.00000
    324      -1.4585      1.00000
    325      -1.4378      1.00000
    326      -1.3807      1.00000
    327      -0.3113      1.00000
    328       0.7885      0.00000
    329       0.8002      0.00000
    330       1.2767      0.00000
    331       1.7090      0.00000
    332       2.0712      0.00000
    333       2.1090      0.00000
```

The mean potential at the atoms differs from the perfect cell's so that +0.012 eV is added to each, and the perfect cell's highest filled level, 0.060 eV, is taken away. The shares are from VASP's projections on the atoms.

| Spin | Band | Level (eV) | Filling | Atoms spanned | Largest shares |
|---|---|---|---|---|---|
| up | 328 | 0.18 | 1.00 | 7.6 | C11 23%, C13 16%, S110 15% |
| up | 329 | 0.74 | 0.00 | 5.7 | C8 28%, C6 22%, S107 18% |
| down | 327 | −0.36 | 1.00 | 11.1 | S110 19%, C4 13%, C17 9% |
| down | 328 | 0.74 | 0.00 | 5.7 | C8 28%, C6 22%, S107 18% |

E_defect − E_perfect = −1019.9397 − (−1021.2124) = 1.273 eV.

With the second sampling of k the same atoms gave this.

```
   1 F= -.10201706E+04 E0= -.10201706E+04  d E =-.236448E-11  mag=     1.0000
```

There the difference is −1020.1706 − (−1021.8253) = 1.655 eV. The error bar is √(0.382² + 0.006²), which is rounded to 0.38 eV.

Against the pure elements, with E_F = 0, E_f = 1.273 − (−9.865) + (−8.919) = 2.22 ± 0.38 eV. It becomes 2.22 − (0.18) + (0.18) = 2.22 eV when F-rich and 2.22 − (0.18) + (0.18) = 2.22 eV when F-poor.

#### The Se vacancy, on site Se2

##### Charge 0, from the atoms of charge −1

VASP printed this energy after each step of the relaxation, in eV, and then these last iterations.

```
   1 F= -.10038978E+04 E0= -.10038899E+04  d E =-.157690E-01
   1 F= -.10039979E+04 E0= -.10039930E+04  d E =-.100400E+04
   2 F= -.10040723E+04 E0= -.10040723E+04  d E =-.100407E+04
   3 F= -.10044728E+04 E0= -.10044728E+04  d E =-.100447E+04
   4 F= -.10047251E+04 E0= -.10047251E+04  d E =-.100473E+04
   5 F= -.10050946E+04 E0= -.10050946E+04  d E =-.100509E+04
   6 F= -.10048627E+04 E0= -.10048627E+04  d E =-.100486E+04
   7 F= -.10052765E+04 E0= -.10052765E+04  d E =-.100528E+04
   8 F= -.10045775E+04 E0= -.10045752E+04  d E =-.100458E+04
   9 F= -.10057597E+04 E0= -.10057597E+04  d E =-.100576E+04
  10 F= -.10046704E+04 E0= -.10046704E+04  d E =-.100467E+04
  11 F= -.10056430E+04 E0= -.10056430E+04  d E =-.100564E+04
  12 F= -.10056915E+04 E0= -.10056915E+04  d E =-.100569E+04
  13 F= -.10057690E+04 E0= -.10057690E+04  d E =-.100577E+04
  14 F= -.10054989E+04 E0= -.10054989E+04  d E =-.100550E+04
  15 F= -.10057908E+04 E0= -.10057908E+04  d E =-.100579E+04
  16 F= -.10057134E+04 E0= -.10057134E+04  d E =-.100571E+04
  17 F= -.10058191E+04 E0= -.10058191E+04  d E =-.100582E+04
  18 F= -.10056735E+04 E0= -.10056735E+04  d E =-.100567E+04
  19 F= -.10058471E+04 E0= -.10058471E+04  d E =-.100585E+04
  20 F= -.10057772E+04 E0= -.10057772E+04  d E =-.100578E+04
  21 F= -.10058585E+04 E0= -.10058585E+04  d E =-.100586E+04
  22 F= -.10058362E+04 E0= -.10058362E+04  d E =-.100584E+04
  23 F= -.10058698E+04 E0= -.10058698E+04  d E =-.100587E+04
  24 F= -.10058697E+04 E0= -.10058697E+04  d E =-.100587E+04
  25 F= -.10058605E+04 E0= -.10058605E+04  d E =-.100586E+04
  26 F= -.10058675E+04 E0= -.10058675E+04  d E =-.100587E+04
  27 F= -.10058488E+04 E0= -.10058488E+04  d E =-.100585E+04
  28 F= -.10058711E+04 E0= -.10058711E+04  d E =-.100587E+04
  29 F= -.10058177E+04 E0= -.10058177E+04  d E =-.100582E+04
  30 F= -.10058920E+04 E0= -.10058920E+04  d E =-.100589E+04
  31 F= -.10058804E+04 E0= -.10058804E+04  d E =-.100588E+04
  32 F= -.10058934E+04 E0= -.10058934E+04  d E =-.100589E+04
  33 F= -.10058566E+04 E0= -.10058566E+04  d E =-.100586E+04
  34 F= -.10059047E+04 E0= -.10059047E+04  d E =-.100590E+04
  35 F= -.10058906E+04 E0= -.10058906E+04  d E =-.100589E+04
  36 F= -.10059041E+04 E0= -.10059041E+04  d E =-.100590E+04
  37 F= -.10058699E+04 E0= -.10058699E+04  d E =-.100587E+04
  38 F= -.10059138E+04 E0= -.10059138E+04  d E =-.100591E+04
  39 F= -.10059036E+04 E0= -.10059036E+04  d E =-.100590E+04
  40 F= -.10059167E+04 E0= -.10059167E+04  d E =-.100592E+04
  41 F= -.10059049E+04 E0= -.10059049E+04  d E =-.100590E+04
  42 F= -.10059187E+04 E0= -.10059187E+04  d E =-.100592E+04
  43 F= -.10058932E+04 E0= -.10058932E+04  d E =-.100589E+04
  44 F= -.10059261E+04 E0= -.10059261E+04  d E =-.100593E+04
  45 F= -.10059165E+04 E0= -.10059165E+04  d E =-.100592E+04
  46 F= -.10059274E+04 E0= -.10059274E+04  d E =-.100593E+04
  47 F= -.10059093E+04 E0= -.10059093E+04  d E =-.100591E+04
  48 F= -.10059274E+04 E0= -.10059274E+04  d E =-.100593E+04
  49 F= -.10058841E+04 E0= -.10058841E+04  d E =-.100588E+04
  50 F= -.10059309E+04 E0= -.10059309E+04  d E =-.100593E+04
  51 F= -.10059245E+04 E0= -.10059245E+04  d E =-.100592E+04
   1 F= -.10059244E+04 E0= -.10059244E+04  d E =-.998075E-39

       N       E                     dE             d eps       ncg     rms          rms(c)
DAV:   1    -0.100592445113E+04   -0.10059E+04   -0.16293E-04   384   0.596E-02    0.160E-02
DAV:   2    -0.100592444716E+04    0.39727E-05   -0.77150E-05   376   0.214E-02    0.134E-02
DAV:   3    -0.100592444411E+04    0.30470E-05   -0.17901E-05   376   0.130E-02    0.755E-03
DAV:   4    -0.100592444776E+04   -0.36436E-05   -0.48651E-06   368   0.800E-03
   1 F= -.10059244E+04 E0= -.10059244E+04  d E =-.998075E-39

  free  energy   TOTEN  =     -1005.92444776 eV
  energy  without entropy=    -1005.92444776  energy(sigma->0) =    -1005.92444776
```

It has 4 holes more than the nominal charges would give. It started from an earlier relaxed structure of charge −1, whose atoms had ended in other places. In 53 steps F fell by 2.03 eV, E0 ended at −1005.9244 eV, and the largest force ended at 0.349 eV/Å. Its electrons are even in number, and this run had no unpaired spins.

Its atoms are C 1 to 20, N 21 to 60, F 61 to 100, Si 101 to 106, S 107 to 110, Ge 111 to 116 and Se 117 to 119. These are the relaxed atoms nearest to the defect, and any others that moved far.

| Atom | From the defect (Å) | Offset x, y, z (Å) | Moved (Å) |
|---|---|---|---|
| Ge116 | 1.82 | 0.97 1.54 0.10 | 0.69 |
| C5 | 1.91 | 1.64 0.07 −0.99 | 0.57 |
| F98 | 2.02 | 0.35 −1.86 −0.73 | 0.83 |
| C8 | 2.31 | 1.32 −1.25 −1.42 | 0.60 |
| F85 | 2.34 | −0.56 2.24 −0.34 | 1.16 |
| F92 | 2.54 | 0.88 1.52 1.84 | 1.14 |
| N47 | 2.61 | −1.98 0.23 1.68 | 0.62 |
| F94 | 3.12 | −1.41 −1.00 −2.59 | 0.24 |
| C6 | 3.18 | 2.68 0.77 −1.52 | 0.43 |
| N55 | 3.31 | −2.45 −2.23 −0.03 | 0.26 |
| N41 | 3.63 | −3.05 0.17 1.97 | 0.61 |
| N25 | 3.68 | 1.34 −2.86 1.89 | 0.15 |
| N51 | 3.77 | 0.33 −2.96 2.32 | 0.11 |
| N21 | 3.84 | 3.20 −0.19 2.12 | 0.39 |
| S107 | 3.93 | 2.08 −2.06 −2.63 | 0.48 |
| Se119 | 3.95 | 2.92 2.51 −0.88 | 0.41 |
| N27 | 4.60 | 4.14 0.39 1.98 | 0.30 |

VASP's levels round the last filled one were these, in eV.

```
 k-point     1 :       0.2300   -0.2720    0.5000
  band No.  band energies     occupation
    320      -2.3417      2.00000
    321      -1.7734      2.00000
    322      -1.7369      2.00000
    323      -1.5205      2.00000
    324      -1.4308      2.00000
    325      -0.0197      2.00000
    326       0.5340      0.00000
    327       0.6662      0.00000
    328       1.2074      0.00000
    329       1.7816      0.00000
    330       2.0336      0.00000
    331       2.3403      0.00000
```

The mean potential at the atoms differs from the perfect cell's so that +0.103 eV is added to each, and the perfect cell's highest filled level, 0.060 eV, is taken away. The shares are from VASP's projections on the atoms.

| Band | Level (eV) | Filling | Atoms spanned | Largest shares |
|---|---|---|---|---|
| 325 | 0.02 | 1.00 | 14.4 | C7 12%, C17 11%, C9 9% |
| 326 | 0.58 | 0.00 | 5.7 | C6 29%, C8 21%, S107 15% |

E_defect − E_perfect = −1005.9244 − (−1021.2124) = 15.288 eV.

With the second sampling of k the same atoms gave this.

```
   1 F= -.10065372E+04 E0= -.10065372E+04  d E =-.104458E-36
```

There the difference is −1006.5372 − (−1021.8253) = 15.288 eV. The error bar is √(0.000² + 0.013²), which is rounded to 0.01 eV.

Against the pure elements, with E_F = 0, E_f = 15.288 + (−14.159) = 1.13 ± 0.01 eV. It becomes 1.13 + (0.18) = 1.31 eV when F-rich and 1.13 + (0.18) = 1.31 eV when F-poor.

Another start ended at nearly the same energy.

```
1 F= -.10059048E+04 E0= -.10059048E+04  d E =-.585589E-11  mag=    -0.0000
```

##### Charge −1, from the atoms of charge 0

VASP printed this energy after each step of the relaxation, in eV, and then these last iterations.

```
   1 F= -.10050181E+04 E0= -.10050144E+04  d E =-.734908E-02  mag=     1.0000
   1 F= -.10022805E+04 E0= -.10022770E+04  d E =-.100228E+04  mag=     1.0000
   2 F= -.10050416E+04 E0= -.10050370E+04  d E =-.100504E+04  mag=     1.0000
   3 F= -.10045022E+04 E0= -.10045011E+04  d E =-.100450E+04  mag=     0.9999
   4 F= -.10050923E+04 E0= -.10050887E+04  d E =-.100509E+04  mag=     1.0000
   5 F= -.10048625E+04 E0= -.10048596E+04  d E =-.100486E+04  mag=     1.0000
   6 F= -.10050655E+04 E0= -.10050618E+04  d E =-.100507E+04  mag=     1.0000
   7 F= -.10051310E+04 E0= -.10051276E+04  d E =-.100513E+04  mag=     1.0000
   8 F= -.10051407E+04 E0= -.10051376E+04  d E =-.100514E+04  mag=     1.0000
   9 F= -.10047504E+04 E0= -.10047480E+04  d E =-.100475E+04  mag=     1.0000
  10 F= -.10026242E+04 E0= -.10026227E+04  d E =-.100262E+04  mag=     0.9997
  11 F= -.10046141E+04 E0= -.10046118E+04  d E =-.100461E+04  mag=     1.0000
  12 F= -.10047902E+04 E0= -.10047877E+04  d E =-.100479E+04  mag=     1.0000
  13 F= -.10049026E+04 E0= -.10049003E+04  d E =-.100490E+04  mag=     1.0000
  14 F= -.10046349E+04 E0= -.10046330E+04  d E =-.100463E+04  mag=     1.0000
  15 F= -.10030974E+04 E0= -.10030950E+04  d E =-.100310E+04  mag=     1.0000
   1 F= -.10046533E+04 E0= -.10046514E+04  d E =-.372927E-02  mag=     1.0000
   1 F= -.10051581E+04 E0= -.10051571E+04  d E =-.198402E-02  mag=     1.0000

       N       E                     dE             d eps       ncg     rms          rms(c)
DAV:   1    -0.100516250317E+04   -0.10052E+04   -0.45176E-02  1448   0.240E-01    0.894E-01
DAV:   2    -0.100515978759E+04    0.27156E-02   -0.33065E-03   864   0.102E-01    0.961E-01
DAV:   3    -0.100515809399E+04    0.16936E-02   -0.59136E-04   752   0.329E-02
   1 F= -.10051581E+04 E0= -.10051571E+04  d E =-.198402E-02  mag=     1.0000

  free  energy   TOTEN  =     -1005.15809399 eV
  energy  without entropy=    -1005.15610997  energy(sigma->0) =    -1005.15710198
```

It has 3 holes more than the nominal charges would give. It started from an earlier relaxed structure of charge 0, whose atoms had ended in other places. In 18 steps F fell by 0.14 eV, E0 ended at −1005.1571 eV, and the largest force ended at 0.397 eV/Å. The relaxation hadn't ended, with about 0.12 eV still to gain, so the energy is an upper bound. The cell's moment is 1.00 μB.

Its atoms are C 1 to 20, N 21 to 60, F 61 to 100, Si 101 to 106, S 107 to 110, Ge 111 to 116 and Se 117 to 119. These are the relaxed atoms nearest to the defect, and any others that moved far or hold much spin, with the moments that VASP found in their spheres.

| Atom | From the defect (Å) | Offset x, y, z (Å) | Moved (Å) | Moment (μB) |
|---|---|---|---|---|
| Ge116 | 1.83 | 0.96 1.56 0.12 | 0.67 | 0.01 |
| C5 | 1.87 | 1.61 0.07 −0.94 | 0.58 | −0.03 |
| F98 | 2.01 | 0.27 −1.85 −0.74 | 0.83 | 0.02 |
| C8 | 2.24 | 1.29 −1.22 −1.37 | 0.66 | 0.13 |
| F85 | 2.34 | −0.61 2.24 −0.26 | 1.18 | 0.00 |
| F92 | 2.55 | 0.84 1.51 1.87 | 1.15 | 0.00 |
| N47 | 2.68 | −2.06 0.19 1.70 | 0.53 | 0.00 |
| C6 | 3.17 | 2.69 0.77 −1.50 | 0.43 | 0.23 |
| F94 | 3.22 | −1.39 −1.01 −2.72 | 0.21 | 0.00 |
| N55 | 3.31 | −2.44 −2.24 0.00 | 0.24 | 0.00 |
| N25 | 3.67 | 1.35 −2.86 1.85 | 0.12 | 0.00 |
| N41 | 3.73 | −3.12 0.15 2.04 | 0.51 | 0.00 |
| N21 | 3.79 | 3.16 −0.20 2.08 | 0.37 | 0.00 |
| N51 | 3.83 | 0.38 −2.99 2.37 | 0.07 | 0.00 |
| S107 | 3.88 | 2.09 −2.02 −2.58 | 0.53 | 0.03 |
| Se119 | 3.91 | 2.86 2.54 −0.84 | 0.42 | 0.04 |
| N49 | 3.97 | −2.27 −3.23 0.47 | 0.37 | 0.00 |
| N27 | 4.64 | 4.14 0.34 2.07 | 0.32 | 0.00 |

VASP's levels round the last filled one were these, in eV.

```
 spin component 1
 k-point     1 :       0.2300   -0.2720    0.5000
  band No.  band energies     occupation
    321      -1.7171      1.00000
    322      -1.6884      1.00000
    323      -1.1963      1.00000
    324      -0.9629      1.00000
    325      -0.2899      1.00000
    326       0.8346      0.96916
    327       0.8875      0.03017
    328       0.9064      0.00066
    329       2.3317      0.00000
    330       2.4005      0.00000
    331       2.5147      0.00000
    332       2.5539      0.00000
 spin component 2
 k-point     1 :       0.2300   -0.2720    0.5000
  band No.  band energies     occupation
    320      -2.0113      1.00000
    321      -1.7048      1.00000
    322      -1.6451      1.00000
    323      -1.1309      1.00000
    324      -0.8731      1.00000
    325      -0.2731      1.00000
    326       0.9599      0.00000
    327       1.2777      0.00000
    328       1.7003      0.00000
    329       2.3406      0.00000
    330       2.4212      0.00000
    331       2.5277      0.00000
```

The mean potential at the atoms differs from the perfect cell's so that +0.090 eV is added to each, and the perfect cell's highest filled level, 0.060 eV, is taken away. The shares are from VASP's projections on the atoms.

| Spin | Band | Level (eV) | Filling | Atoms spanned | Largest shares |
|---|---|---|---|---|---|
| up | 326 | 0.87 | 0.97 | 7.9 | C6 25%, C8 16%, S107 14% |
| up | 327 | 0.92 | 0.03 | 20.7 | C18 8%, C1 7%, S110 7% |
| down | 325 | −0.24 | 1.00 | 14.6 | C7 12%, C17 11%, C9 9% |
| down | 326 | 0.99 | 0.00 | 12.9 | C1 12%, C11 11%, S110 11% |

VASP's potentials at the atoms were these, in eV.

```
       1 -58.4040       2 -57.4349       3 -57.3514       4 -58.3959       5 -56.8066
       6 -57.1813       7 -57.8826       8 -58.8480       9 -57.2194      10 -59.4408
      11 -58.3831      12 -57.4247      13 -57.3624      14 -58.4187      15 -57.8288
      16 -57.5960      17 -57.9193      18 -59.5881      19 -57.2358      20 -59.4928
      21 -74.3459      22 -72.3572      23 -73.9662      24 -73.7954      25 -74.0262
      26 -73.7320      27 -74.3476      28 -73.7192      29 -74.2588      30 -73.4419
      31 -74.3747      32 -73.4193      33 -73.8690      34 -73.8047      35 -74.2536
      36 -73.3400      37 -73.9769      38 -73.3621      39 -73.8741      40 -72.9243
      41 -74.2664      42 -72.4065      43 -73.9597      44 -73.7836      45 -74.3481
      46 -73.7698      47 -74.2669      48 -73.7593      49 -74.0915      50 -73.4298
      51 -74.0378      52 -73.4103      53 -73.8788      54 -73.8158      55 -74.0930
      56 -73.3370      57 -73.9708      58 -73.3809      59 -73.8834      60 -72.9755
      61 -85.0389      62 -85.9495      63 -85.1553      64 -85.9916      65 -84.5172
      66 -85.0322      67 -84.9844      68 -85.9699      69 -83.7068      70 -83.4497
      71 -84.9903      72 -84.8022      73 -84.9823      74 -83.7401      75 -85.0385
      76 -84.8583      77 -85.2390      78 -86.2475      79 -85.1637      80 -85.9697
      81 -85.0780      82 -85.9822      83 -85.2412      84 -86.0707      85 -84.5579
      86 -85.0929      87 -85.0092      88 -86.0889      89 -83.9135      90 -83.1929
      91 -85.0247      92 -84.7180      93 -84.9394      94 -83.8709      95 -85.1147
      96 -84.8659      97 -85.1774      98 -85.6219      99 -85.2541     100 -86.0914
     101 -93.7418     102 -94.6572     103 -93.7414     104 -93.7542     105 -94.7296
     106 -93.8020     107 -93.9856     108 -96.1387     109 -94.6372     110 -96.0835
     111 -40.9453     112 -42.1503     113 -41.9080     114 -41.1530     115 -42.1687
     116 -41.6172     117 -63.4289     118 -63.2752     119 -62.8398
```

The point-charge model gives +0.352 eV for the images. Beyond 4.85 Å the 93 far atoms' potentials differ from the model's by +0.053 V, with a scatter of 0.208 V. So E_corr = 0.352 − (−1)(0.053) = +0.405 eV.

E_defect − E_perfect = −1005.1571 − (−1021.2124) = 16.055 eV.

With the second sampling of k the same atoms gave this.

```
   1 F= -.10057696E+04 E0= -.10057694E+04  d E =-.373706E-03  mag=     1.0000
```

There the difference is −1005.7694 − (−1021.8253) = 16.056 eV. The error bar is √(0.001² + 0.208² + 0.116²), which is rounded to 0.24 eV.

Against the pure elements, with E_F = 0, E_f = 16.055 + (0.405) + (−14.159) + (−1)(−0.027) = 2.33 ± 0.24 eV. It becomes 2.33 + (0.18) = 2.51 eV when F-rich and 2.33 + (0.18) = 2.51 eV when F-poor.

##### Charge −1, another start

VASP printed this energy after each step of the relaxation, in eV, and then these last iterations.

```
   1 F= -.10025419E+04 E0= -.10025418E+04  d E =-.349926E-03  mag=     0.9995
   1 F= -.10037619E+04 E0= -.10037619E+04  d E =-.100376E+04  mag=     1.0000
   2 F= -.10040527E+04 E0= -.10040527E+04  d E =-.100405E+04  mag=     1.0000
   3 F= -.10040923E+04 E0= -.10040923E+04  d E =-.100409E+04  mag=     1.0000
   4 F= -.10041094E+04 E0= -.10041094E+04  d E =-.100411E+04  mag=     1.0000
   5 F= -.10038322E+04 E0= -.10038322E+04  d E =-.100383E+04  mag=     1.0000
   6 F= -.10042525E+04 E0= -.10042525E+04  d E =-.100425E+04  mag=     1.0000
   7 F= -.10043711E+04 E0= -.10043711E+04  d E =-.100437E+04  mag=     1.0000
   8 F= -.10034647E+04 E0= -.10034647E+04  d E =-.100346E+04  mag=     1.0000
   9 F= -.10043252E+04 E0= -.10043252E+04  d E =-.100433E+04  mag=     1.0000
  10 F= -.10044241E+04 E0= -.10044241E+04  d E =-.100442E+04  mag=     1.0000
  11 F= -.10044571E+04 E0= -.10044571E+04  d E =-.100446E+04  mag=     1.0000
  12 F= -.10042869E+04 E0= -.10042869E+04  d E =-.100429E+04  mag=     1.0000
  13 F= -.10044789E+04 E0= -.10044789E+04  d E =-.100448E+04  mag=     1.0000
  14 F= -.10044862E+04 E0= -.10044862E+04  d E =-.100449E+04  mag=     1.0000
  15 F= -.10044477E+04 E0= -.10044477E+04  d E =-.100445E+04  mag=     1.0000
  16 F= -.10045003E+04 E0= -.10045003E+04  d E =-.100450E+04  mag=     1.0000
  17 F= -.10044635E+04 E0= -.10044635E+04  d E =-.100446E+04  mag=     1.0000
  18 F= -.10045090E+04 E0= -.10045090E+04  d E =-.100451E+04  mag=     1.0000
  19 F= -.10045031E+04 E0= -.10045031E+04  d E =-.100450E+04  mag=     1.0000
  20 F= -.10045033E+04 E0= -.10045033E+04  d E =-.100450E+04  mag=     1.0000
  21 F= -.10044988E+04 E0= -.10044988E+04  d E =-.100450E+04  mag=     1.0000
  22 F= -.10044937E+04 E0= -.10044937E+04  d E =-.100449E+04  mag=     1.0000
  23 F= -.10044864E+04 E0= -.10044864E+04  d E =-.100449E+04  mag=     1.0000
  24 F= -.10044840E+04 E0= -.10044840E+04  d E =-.100448E+04  mag=     1.0000
  25 F= -.10044670E+04 E0= -.10044670E+04  d E =-.100447E+04  mag=     1.0000
   1 F= -.10044676E+04 E0= -.10044676E+04  d E =-.105231E-34  mag=     1.0000
   1 F= -.10045097E+04 E0= -.10045097E+04  d E =-.650726E-17  mag=     1.0000

       N       E                     dE             d eps       ncg     rms          rms(c)
DAV:   1    -0.100450969347E+04   -0.10045E+04   -0.26845E-04   776   0.299E-02    0.991E-03
DAV:   2    -0.100450970417E+04   -0.10699E-04   -0.48812E-05   752   0.118E-02    0.114E-02
DAV:   3    -0.100450970335E+04    0.82040E-06   -0.17187E-05   752   0.590E-03
   1 F= -.10045097E+04 E0= -.10045097E+04  d E =-.650726E-17  mag=     1.0000

  free  energy   TOTEN  =     -1004.50970335 eV
  energy  without entropy=    -1004.50970335  energy(sigma->0) =    -1004.50970335
```

It has 3 holes more than the nominal charges would give. It started from the perfect crystal's positions, with the bonds round one or two ions bent to hold the extra charge, slightly shaken. In 28 steps F fell by 1.97 eV, E0 ended at −1004.5097 eV, and the largest force ended at 0.348 eV/Å. The cell's moment is 1.00 μB.

Its atoms are C 1 to 20, N 21 to 60, F 61 to 100, Si 101 to 106, S 107 to 110, Ge 111 to 116 and Se 117 to 119. These are the relaxed atoms nearest to the defect, and any others that moved far or hold much spin, with the moments that VASP found in their spheres.

| Atom | From the defect (Å) | Offset x, y, z (Å) | Moved (Å) | Moment (μB) |
|---|---|---|---|---|
| C5 | 1.97 | 1.58 −0.35 −1.13 | 0.19 | 0.39 |
| Ge116 | 1.99 | 0.54 1.88 0.36 | 0.39 | 0.09 |
| F98 | 2.66 | 0.46 −2.39 −1.08 | 0.19 | 0.01 |
| C8 | 2.71 | 1.40 −1.62 −1.66 | 0.17 | 0.00 |
| C6 | 2.98 | 2.51 0.54 −1.50 | 0.15 | −0.04 |
| N47 | 3.17 | −2.54 0.21 1.88 | 0.07 | 0.00 |
| N55 | 3.22 | −2.28 −2.27 0.11 | 0.13 | 0.00 |
| F94 | 3.23 | −1.39 −1.18 −2.66 | 0.05 | 0.00 |
| F85 | 3.40 | −0.28 3.38 −0.26 | 0.12 | 0.03 |
| F92 | 3.45 | 1.01 2.65 1.97 | 0.15 | 0.03 |
| N25 | 3.52 | 1.33 −2.77 1.72 | 0.08 | 0.00 |
| N21 | 3.53 | 2.80 −0.02 2.16 | 0.08 | 0.00 |
| Se119 | 3.66 | 2.76 2.24 −0.87 | 0.14 | 0.01 |
| N51 | 3.71 | 0.38 −2.90 2.29 | 0.12 | 0.00 |

VASP's levels round the last filled one were these, in eV.

```
 spin component 1
 k-point     1 :       0.2300   -0.2720    0.5000
  band No.  band energies     occupation
    321      -1.7499      1.00000
    322      -1.4095      1.00000
    323      -1.3178      1.00000
    324      -0.6458      1.00000
    325      -0.3708      1.00000
    326      -0.1266      1.00000
    327       0.8109      0.00000
    328       0.8650      0.00000
    329       1.6280      0.00000
    330       2.1542      0.00000
    331       2.4656      0.00000
    332       2.4914      0.00000
 spin component 2
 k-point     1 :       0.2300   -0.2720    0.5000
  band No.  band energies     occupation
    320      -1.7748      1.00000
    321      -1.6792      1.00000
    322      -1.3852      1.00000
    323      -0.5934      1.00000
    324      -0.4803      1.00000
    325      -0.3707      1.00000
    326       0.8091      0.00000
    327       0.8652      0.00000
    328       1.2791      0.00000
    329       1.5760      0.00000
    330       2.1546      0.00000
    331       2.4661      0.00000
```

The mean potential at the atoms differs from the perfect cell's so that +0.100 eV is added to each, and the perfect cell's highest filled level, 0.060 eV, is taken away. The shares are from VASP's projections on the atoms.

| Spin | Band | Level (eV) | Filling | Atoms spanned | Largest shares |
|---|---|---|---|---|---|
| up | 326 | −0.09 | 1.00 | 5.4 | Ge116 31%, Se119 22%, C5 14% |
| up | 327 | 0.85 | 0.00 | 5.5 | C18 29%, C16 22%, S109 18% |
| down | 325 | −0.33 | 1.00 | 14.7 | C7 12%, C17 11%, C9 9% |
| down | 326 | 0.85 | 0.00 | 5.6 | C18 28%, C16 22%, S109 18% |

VASP's potentials at the atoms were these, in eV.

```
       1 -58.5283       2 -57.5258       3 -57.4661       4 -58.4704       5 -56.3646
       6 -57.2411       7 -57.9892       8 -59.1772       9 -57.3222      10 -59.5059
      11 -58.4766      12 -57.4816      13 -57.4529      14 -58.5118      15 -58.1607
      16 -58.0226      17 -58.0327      18 -60.1752      19 -57.3275      20 -59.5656
      21 -74.2097      22 -72.4154      23 -74.0279      24 -73.8675      25 -73.9624
      26 -73.8157      27 -74.2190      28 -73.8052      29 -74.3591      30 -73.5634
      31 -73.9972      32 -73.5435      33 -73.8900      34 -73.8916      35 -74.3304
      36 -73.5286      37 -74.0336      38 -73.5515      39 -73.8944      40 -72.9850
      41 -74.2690      42 -72.4747      43 -73.9779      44 -73.8742      45 -73.9881
      46 -73.8148      47 -74.2532      48 -73.8024      49 -73.8153      50 -73.5118
      51 -73.9719      52 -73.4924      53 -73.8659      54 -73.8857      55 -73.8081
      56 -73.3532      57 -73.9850      58 -73.3870      59 -73.8706      60 -73.0486
      61 -85.1246      62 -85.9241      63 -85.2722      64 -85.9826      65 -84.6085
      66 -85.1667      67 -85.0797      68 -85.9444      69 -83.7951      70 -83.7790
      71 -85.0474      72 -84.8987      73 -85.1052      74 -83.8416      75 -85.1247
      76 -84.9370      77 -85.4164      78 -86.6521      79 -85.2855      80 -85.9863
      81 -85.1700      82 -85.5989      83 -85.3662      84 -85.6880      85 -82.9506
      86 -85.2147      87 -85.0227      88 -85.5265      89 -84.2913      90 -83.3233
      91 -84.9537      92 -83.1598      93 -85.0947      94 -84.1862      95 -85.2094
      96 -84.8880      97 -85.2743      98 -85.7300      99 -85.3864     100 -85.6582
     101 -93.8814     102 -94.6467     103 -93.8626     104 -93.8652     105 -94.3376
     106 -93.9416     107 -94.1527     108 -96.2625     109 -95.0765     110 -96.1965
     111 -40.9663     112 -42.2277     113 -42.0574     114 -41.5301     115 -42.1581
     116 -39.8259     117 -63.6935     118 -63.4568     119 -62.0091
```

The point-charge model gives +0.352 eV for the images. Beyond 4.85 Å the 93 far atoms' potentials differ from the model's by +0.117 V, with a scatter of 0.157 V. So E_corr = 0.352 − (−1)(0.117) = +0.470 eV.

E_defect − E_perfect = −1004.5097 − (−1021.2124) = 16.703 eV.

With the second sampling of k the same atoms gave this.

```
   1 F= -.10051127E+04 E0= -.10051127E+04  d E =-.481440E-16  mag=     1.0000
```

There the difference is −1005.1127 − (−1021.8253) = 16.713 eV. The error bar is √(0.010² + 0.157² + 0.006²), which is rounded to 0.16 eV.

Against the pure elements, with E_F = 0, E_f = 16.703 + (0.470) + (−14.159) + (−1)(−0.027) = 3.04 ± 0.16 eV. It becomes 3.04 + (0.18) = 3.22 eV when F-rich and 3.04 + (0.18) = 3.22 eV when F-poor. The first start shown for this charge has a formation energy lower by 0.712 eV, and that one counts.

##### Charge −2

VASP printed this energy after each step of the relaxation, in eV, and then these last iterations.

```
   1 F= -.10014247E+04 E0= -.10014203E+04  d E =-.893979E-02  mag=    -0.0000
   1 F= -.10028154E+04 E0= -.10028108E+04  d E =-.100282E+04  mag=    -0.0000
   2 F= -.10029016E+04 E0= -.10028967E+04  d E =-.100290E+04  mag=     0.0000
   3 F= -.10029754E+04 E0= -.10029705E+04  d E =-.100298E+04  mag=     0.0000
   4 F= -.10022203E+04 E0= -.10022154E+04  d E =-.100222E+04  mag=     0.0000
   5 F= -.10032188E+04 E0= -.10032142E+04  d E =-.100322E+04  mag=     0.0000
   6 F= -.10017978E+04 E0= -.10017930E+04  d E =-.100180E+04  mag=     0.0000
   7 F= -.10034425E+04 E0= -.10034379E+04  d E =-.100344E+04  mag=     0.0000
   8 F= -.10024813E+04 E0= -.10024764E+04  d E =-.100248E+04  mag=    -0.0000
   9 F= -.10033618E+04 E0= -.10033571E+04  d E =-.100336E+04  mag=    -0.0000
  10 F= -.10035360E+04 E0= -.10035314E+04  d E =-.100354E+04  mag=    -0.0000
  11 F= -.10033865E+04 E0= -.10033817E+04  d E =-.100339E+04  mag=    -0.0000
  12 F= -.10035850E+04 E0= -.10035803E+04  d E =-.100359E+04  mag=    -0.0000
  13 F= -.10035723E+04 E0= -.10035676E+04  d E =-.100357E+04  mag=     0.0000
  14 F= -.10035031E+04 E0= -.10034981E+04  d E =-.100350E+04  mag=     0.0000
  15 F= -.10036188E+04 E0= -.10036141E+04  d E =-.100362E+04  mag=     0.0000
  16 F= -.10036226E+04 E0= -.10036179E+04  d E =-.100362E+04  mag=     0.0000
  17 F= -.10034497E+04 E0= -.10034448E+04  d E =-.100345E+04  mag=    -0.0000
  18 F= -.10036554E+04 E0= -.10036506E+04  d E =-.100366E+04  mag=    -0.0000
  19 F= -.10035556E+04 E0= -.10035509E+04  d E =-.100356E+04  mag=    -0.0000
  20 F= -.10036724E+04 E0= -.10036676E+04  d E =-.100367E+04  mag=    -0.0000
  21 F= -.10036232E+04 E0= -.10036184E+04  d E =-.100362E+04  mag=    -0.0000
  22 F= -.10036819E+04 E0= -.10036771E+04  d E =-.100368E+04  mag=    -0.0000
  23 F= -.10036547E+04 E0= -.10036499E+04  d E =-.100365E+04  mag=    -0.0000
  24 F= -.10033103E+04 E0= -.10033056E+04  d E =-.100331E+04  mag=    -0.0000
  25 F= -.10022260E+04 E0= -.10022214E+04  d E =-.100223E+04  mag=     0.0000
  26 F= -.10005843E+04 E0= -.10005775E+04  d E =-.100058E+04  mag=    -0.2956
  27 F= -.10027958E+04 E0= -.10027910E+04  d E =-.100280E+04  mag=     0.0000
  28 F= -.10018243E+04 E0= -.10018192E+04  d E =-.100182E+04  mag=    -0.0000
  29 F= -.10031561E+04 E0= -.10031511E+04  d E =-.100316E+04  mag=     0.0000
   1 F= -.10031590E+04 E0= -.10031541E+04  d E =-.985859E-02  mag=     0.0000
   1 F= -.10036829E+04 E0= -.10036782E+04  d E =-.940640E-02  mag=    -0.0000

       N       E                     dE             d eps       ncg     rms          rms(c)
DAV:   1    -0.100368335663E+04   -0.10037E+04   -0.44379E-03   840   0.715E-02    0.307E-01
DAV:   2    -0.100368317559E+04    0.18104E-03   -0.61309E-04   736   0.436E-02    0.374E-01
DAV:   3    -0.100368285901E+04    0.31658E-03   -0.21444E-04   752   0.196E-02
   1 F= -.10036829E+04 E0= -.10036782E+04  d E =-.940640E-02  mag=    -0.0000

  free  energy   TOTEN  =     -1003.68285901 eV
  energy  without entropy=    -1003.67345261  energy(sigma->0) =    -1003.67815581
```

It started from the perfect crystal's positions, with the bonds round one or two ions bent to hold the extra charge, slightly shaken. In 32 steps F fell by 2.26 eV, E0 ended at −1003.6782 eV, and the largest force ended at 0.270 eV/Å. The cell's moment is 0.00 μB.

Its atoms are C 1 to 20, N 21 to 60, F 61 to 100, Si 101 to 106, S 107 to 110, Ge 111 to 116 and Se 117 to 119. These are the relaxed atoms nearest to the defect, and any others that moved far or hold much spin, with the moments that VASP found in their spheres.

| Atom | From the defect (Å) | Offset x, y, z (Å) | Moved (Å) | Moment (μB) |
|---|---|---|---|---|
| C5 | 1.96 | 1.59 −0.32 −1.11 | 0.21 | 0.37 |
| Ge116 | 1.99 | 0.58 1.88 0.34 | 0.37 | 0.11 |
| F98 | 2.63 | 0.46 −2.35 −1.08 | 0.22 | 0.01 |
| C8 | 2.68 | 1.40 −1.58 −1.66 | 0.19 | 0.00 |
| C6 | 2.99 | 2.52 0.56 −1.50 | 0.18 | −0.03 |
| N47 | 3.12 | −2.52 0.19 1.83 | 0.11 | 0.00 |
| N55 | 3.16 | −2.25 −2.22 0.02 | 0.24 | 0.00 |
| F94 | 3.26 | −1.31 −1.12 −2.76 | 0.17 | 0.00 |
| F85 | 3.37 | −0.28 3.34 −0.28 | 0.13 | 0.04 |
| F92 | 3.44 | 1.02 2.65 1.94 | 0.16 | 0.03 |
| N21 | 3.48 | 2.77 −0.03 2.11 | 0.13 | 0.00 |
| N25 | 3.50 | 1.34 −2.76 1.69 | 0.10 | 0.00 |
| N51 | 3.67 | 0.38 −2.88 2.24 | 0.16 | 0.00 |
| Se119 | 3.70 | 2.79 2.27 −0.89 | 0.15 | 0.02 |
| C16 | 4.27 | −3.96 0.45 −1.54 | 0.08 | −0.11 |
| C18 | 5.61 | −5.06 −1.69 −1.74 | 0.06 | −0.12 |

VASP's levels round the last filled one were these, in eV.

```
 spin component 1
 k-point     1 :       0.2300   -0.2720    0.5000
  band No.  band energies     occupation
    321      -1.6431      1.00000
    322      -1.4821      1.00000
    323      -0.9674      1.00000
    324      -0.7484      1.00000
    325      -0.1940      1.00000
    326      -0.0627      1.00000
    327       1.1570      0.00000
    328       1.5241      0.00000
    329       1.5483      0.00000
    330       2.3857      0.00000
    331       2.5756      0.00000
    332       2.5987      0.00000
 spin component 2
 k-point     1 :       0.2300   -0.2720    0.5000
  band No.  band energies     occupation
    321      -1.7040      1.00000
    322      -1.0972      1.00000
    323      -0.7672      1.00000
    324      -0.6160      1.00000
    325      -0.1395      1.00000
    326       0.8749      0.72684
    327       0.8919      0.27316
    328       1.1788      0.00000
    329       1.4773      0.00000
    330       2.3781      0.00000
    331       2.4804      0.00000
    332       2.5881      0.00000
```

The mean potential at the atoms differs from the perfect cell's so that +0.057 eV is added to each, and the perfect cell's highest filled level, 0.060 eV, is taken away. The shares are from VASP's projections on the atoms.

| Spin | Band | Level (eV) | Filling | Atoms spanned | Largest shares |
|---|---|---|---|---|---|
| up | 326 | −0.07 | 1.00 | 14.4 | C7 11%, C17 11%, C19 10% |
| up | 327 | 1.15 | 0.00 | 12.4 | C1 12%, C11 12%, S108 11% |
| down | 326 | 0.87 | 0.73 | 18.6 | C18 9%, S108 8%, S110 8% |
| down | 327 | 0.89 | 0.27 | 10.9 | C18 19%, C16 15%, S109 13% |

The defect, or an ion beside it, has given up one or more of the electrons that its nominal charge would keep. The orbital that holds the electron, or part of it, spans 10.9 atoms and lies near the conduction band's edge, so the electron has gone to the band. From this start the defect doesn't localise that carrier, so this isn't counted as a charge state of its own. The carrier is taken as free, which leaves out any weaker binding.

##### Charge −3

VASP printed this energy after each step of the relaxation, in eV, and then these last iterations.

```
   1 F= -.10010229E+04 E0= -.10010226E+04  d E =-.720455E-03  mag=     1.0000
   1 F= -.10021617E+04 E0= -.10021617E+04  d E =-.100216E+04  mag=     1.0000
   2 F= -.10022139E+04 E0= -.10022139E+04  d E =-.100221E+04  mag=     1.0000
   3 F= -.10021739E+04 E0= -.10021730E+04  d E =-.100217E+04  mag=     0.9494
   4 F= -.10024192E+04 E0= -.10024192E+04  d E =-.100242E+04  mag=     1.0000
   5 F= -.10022002E+04 E0= -.10022001E+04  d E =-.100220E+04  mag=     1.0000
   6 F= -.10025674E+04 E0= -.10025673E+04  d E =-.100257E+04  mag=     1.0000
   7 F= -.10022680E+04 E0= -.10022664E+04  d E =-.100227E+04  mag=     0.8808
   8 F= -.10026261E+04 E0= -.10026255E+04  d E =-.100263E+04  mag=     0.9709
   9 F= -.10022820E+04 E0= -.10022813E+04  d E =-.100228E+04  mag=     0.9591
  10 F= -.10026450E+04 E0= -.10026448E+04  d E =-.100264E+04  mag=     0.9932
  11 F= -.10026502E+04 E0= -.10026498E+04  d E =-.100265E+04  mag=     0.9801
  12 F= -.10025680E+04 E0= -.10025658E+04  d E =-.100257E+04  mag=     0.8322
  13 F= -.10027046E+04 E0= -.10027034E+04  d E =-.100270E+04  mag=     0.9226
  14 F= -.10026344E+04 E0= -.10026324E+04  d E =-.100263E+04  mag=     0.8565
  15 F= -.10027289E+04 E0= -.10027269E+04  d E =-.100273E+04  mag=     0.8535
  16 F= -.10027174E+04 E0= -.10027148E+04  d E =-.100272E+04  mag=     0.7924
  17 F= -.10025963E+04 E0= -.10025929E+04  d E =-.100260E+04  mag=     0.6914
  18 F= -.10027351E+04 E0= -.10027316E+04  d E =-.100274E+04  mag=     0.6714
  19 F= -.10024589E+04 E0= -.10024558E+04  d E =-.100246E+04  mag=     0.7259
  20 F= -.10008226E+04 E0= -.10008209E+04  d E =-.100082E+04  mag=     0.8806
  21 F= -.10025671E+04 E0= -.10025646E+04  d E =-.100257E+04  mag=     0.7963
  22 F= -.10018784E+04 E0= -.10018750E+04  d E =-.100188E+04  mag=     0.6887
  23 F= -.10025673E+04 E0= -.10025640E+04  d E =-.100257E+04  mag=     0.7117
  24 F= -.10017125E+04 E0= -.10017087E+04  d E =-.100171E+04  mag=     0.6133
  25 F= -.10026934E+04 E0= -.10026905E+04  d E =-.100269E+04  mag=     0.7614
   1 F= -.10027153E+04 E0= -.10027132E+04  d E =-.430790E-02  mag=     0.7613
   1 F= -.10027473E+04 E0= -.10027454E+04  d E =-.372098E-02  mag=     0.7157

       N       E                     dE             d eps       ncg     rms          rms(c)
DAV:   1    -0.100274846365E+04   -0.10027E+04   -0.11575E-02   800   0.599E-02    0.681E-01
DAV:   2    -0.100274805357E+04    0.41008E-03   -0.30336E-03   840   0.710E-02    0.874E-01
DAV:   3    -0.100274730857E+04    0.74500E-03   -0.53141E-04   784   0.342E-02
   1 F= -.10027473E+04 E0= -.10027454E+04  d E =-.372098E-02  mag=     0.7157

  free  energy   TOTEN  =     -1002.74730857 eV
  energy  without entropy=    -1002.74358758  energy(sigma->0) =    -1002.74544808
```

It started from the perfect crystal's positions, with the bonds round one or two ions bent to hold the extra charge, slightly shaken. In 28 steps F fell by 1.72 eV, E0 ended at −1002.7455 eV, and the largest force ended at 0.593 eV/Å. The relaxation hadn't ended, with about 0.12 eV still to gain, so the energy is an upper bound. The cell's moment is 0.86 μB.

Its atoms are C 1 to 20, N 21 to 60, F 61 to 100, Si 101 to 106, S 107 to 110, Ge 111 to 116 and Se 117 to 119. These are the relaxed atoms nearest to the defect, and any others that moved far or hold much spin, with the moments that VASP found in their spheres.

| Atom | From the defect (Å) | Offset x, y, z (Å) | Moved (Å) | Moment (μB) |
|---|---|---|---|---|
| C5 | 1.89 | 1.56 −0.43 −0.98 | 0.29 | 0.22 |
| Ge116 | 2.06 | 0.51 1.92 0.55 | 0.49 | 0.06 |
| C8 | 2.70 | 1.41 −1.65 −1.61 | 0.21 | 0.01 |
| F98 | 2.76 | 0.52 −2.50 −1.04 | 0.21 | 0.01 |
| C6 | 2.87 | 2.45 0.49 −1.41 | 0.18 | −0.01 |
| N47 | 3.17 | −2.52 0.17 1.91 | 0.13 | 0.00 |
| N55 | 3.17 | −2.20 −2.28 0.16 | 0.17 | 0.00 |
| F94 | 3.27 | −1.32 −1.16 −2.76 | 0.13 | 0.00 |
| F85 | 3.43 | −0.25 3.42 −0.12 | 0.24 | 0.02 |
| N21 | 3.48 | 2.75 −0.03 2.14 | 0.13 | 0.00 |
| N25 | 3.53 | 1.34 −2.75 1.76 | 0.09 | 0.00 |
| Se119 | 3.57 | 2.70 2.20 −0.79 | 0.22 | 0.02 |
| F92 | 3.66 | 1.12 2.78 2.10 | 0.34 | 0.01 |
| N51 | 3.70 | 0.38 −2.88 2.30 | 0.13 | 0.00 |
| C16 | 4.27 | −3.97 0.43 −1.51 | 0.09 | −0.16 |
| C18 | 5.63 | −5.10 −1.71 −1.68 | 0.12 | −0.18 |

VASP's levels round the last filled one were these, in eV.

```
 spin component 1
 k-point     1 :       0.2300   -0.2720    0.5000
  band No.  band energies     occupation
    322      -0.8753      1.00000
    323      -0.6457      1.00000
    324      -0.2668      1.00000
    325      -0.0224      1.00000
    326       0.2411      1.00000
    327       0.8695      0.93224
    328       1.6707      0.00000
    329       1.9554      0.00000
    330       2.4218      0.00000
    331       2.4510      0.00000
    332       2.4657      0.00000
    333       2.6156      0.00000
 spin component 2
 k-point     1 :       0.2300   -0.2720    0.5000
  band No.  band energies     occupation
    321      -1.4554      1.00000
    322      -1.0349      1.00000
    323      -0.3951      1.00000
    324      -0.2087      1.00000
    325       0.1113      1.00000
    326       0.8412      0.99977
    327       0.9117      0.06799
    328       1.3144      0.00000
    329       1.9312      0.00000
    330       2.4366      0.00000
    331       2.4679      0.00000
    332       2.5013      0.00000
```

The mean potential at the atoms differs from the perfect cell's so that +0.031 eV is added to each, and the perfect cell's highest filled level, 0.060 eV, is taken away. The shares are from VASP's projections on the atoms.

| Spin | Band | Level (eV) | Filling | Atoms spanned | Largest shares |
|---|---|---|---|---|---|
| up | 326 | 0.21 | 1.00 | 6.4 | C5 27%, Ge116 21%, Se119 13% |
| up | 327 | 0.84 | 0.93 | 12.9 | S110 12%, S108 12%, C1 11% |
| up | 328 | 1.64 | 0.00 | 5.7 | C16 27%, C18 26%, S109 11% |
| down | 326 | 0.81 | 1.00 | 9.7 | C18 19%, C16 14%, S109 13% |
| down | 327 | 0.88 | 0.07 | 8.5 | C5 28%, Ge111 10%, Ge116 10% |

The defect, or an ion beside it, has given up one or more of the electrons that its nominal charge would keep. The orbital that holds the electron, or part of it, spans 12.9 atoms and lies near the conduction band's edge, so the electron has gone to the band. From this start the defect doesn't localise that carrier, so this isn't counted as a charge state of its own. The carrier is taken as free, which leaves out any weaker binding.

##### Charge −4

VASP printed this energy after each step of the relaxation, in eV, and then these last iterations.

```
   1 F= -.99928640E+03 E0= -.99927928E+03  d E =-.142318E-01
   1 F= -.10006553E+04 E0= -.10006490E+04  d E =-.100066E+04
   2 F= -.10010989E+04 E0= -.10010920E+04  d E =-.100110E+04
   3 F= -.10004990E+04 E0= -.10004913E+04  d E =-.100050E+04
   1 F= -.10012039E+04 E0= -.10011958E+04  d E =-.162716E-01
   1 F= -.10009855E+04 E0= -.10009777E+04  d E =-.156214E-01
   1 F= -.10013313E+04 E0= -.10013226E+04  d E =-.173381E-01
   1 F= -.10013456E+04 E0= -.10013378E+04  d E =-.156012E-01
   1 F= -.10008844E+04 E0= -.10008758E+04  d E =-.172162E-01
   1 F= -.10014810E+04 E0= -.10014724E+04  d E =-.173058E-01
   1 F= -.10016236E+04 E0= -.10016153E+04  d E =-.165030E-01
   1 F= -.10015357E+04 E0= -.10015265E+04  d E =-.182283E-01
   1 F= -.10016743E+04 E0= -.10016655E+04  d E =-.174718E-01
   1 F= -.10017474E+04 E0= -.10017381E+04  d E =-.184894E-01
   1 F= -.10001241E+04 E0= -.10001148E+04  d E =-.186782E-01
   1 F= -.10014119E+04 E0= -.10014040E+04  d E =-.158538E-01
   1 F= -.10018329E+04 E0= -.10018235E+04  d E =-.187238E-01
   1 F= -.10018722E+04 E0= -.10018632E+04  d E =-.180897E-01
   1 F= -.10015862E+04 E0= -.10015764E+04  d E =-.196393E-01
   1 F= -.10019832E+04 E0= -.10019741E+04  d E =-.182255E-01
   1 F= -.10019811E+04 E0= -.10019721E+04  d E =-.181605E-01
   1 F= -.10020480E+04 E0= -.10020384E+04  d E =-.191483E-01
   1 F= -.10022184E+04 E0= -.10022087E+04  d E =-.194169E-01
   1 F= -.10023658E+04 E0= -.10023564E+04  d E =-.188092E-01
   1 F= -.10024390E+04 E0= -.10024293E+04  d E =-.194589E-01
   1 F= -.10020537E+04 E0= -.10020448E+04  d E =-.176758E-01
   1 F= -.10025949E+04 E0= -.10025850E+04  d E =-.197238E-01
   1 F= -.10024709E+04 E0= -.10024614E+04  d E =-.189952E-01
   1 F= -.10026621E+04 E0= -.10026523E+04  d E =-.195942E-01
   1 F= -.10026156E+04 E0= -.10026061E+04  d E =-.191276E-01
   1 F= -.10027104E+04 E0= -.10027007E+04  d E =-.194785E-01
   1 F= -.10027100E+04 E0= -.10027004E+04  d E =-.190879E-01
   1 F= -.10026859E+04 E0= -.10026761E+04  d E =-.195868E-01
   1 F= -.10027530E+04 E0= -.10027435E+04  d E =-.190138E-01
   1 F= -.10027743E+04 E0= -.10027646E+04  d E =-.194820E-01
   1 F= -.10027437E+04 E0= -.10027340E+04  d E =-.195469E-01
   1 F= -.10027953E+04 E0= -.10027855E+04  d E =-.194955E-01
   1 F= -.10028073E+04 E0= -.10027976E+04  d E =-.193770E-01
   1 F= -.10027773E+04 E0= -.10027675E+04  d E =-.194677E-01
   1 F= -.10028259E+04 E0= -.10028166E+04  d E =-.185999E-01
   1 F= -.10028010E+04 E0= -.10027914E+04  d E =-.192143E-01
   1 F= -.10028432E+04 E0= -.10028335E+04  d E =-.194383E-01
   1 F= -.10028454E+04 E0= -.10028357E+04  d E =-.194041E-01
   1 F= -.10028314E+04 E0= -.10028217E+04  d E =-.192742E-01
   1 F= -.10028351E+04 E0= -.10028256E+04  d E =-.190558E-01
   1 F= -.10028072E+04 E0= -.10027975E+04  d E =-.194120E-01
   1 F= -.10028616E+04 E0= -.10028522E+04  d E =-.188895E-01
   1 F= -.10028757E+04 E0= -.10028661E+04  d E =-.192245E-01
   1 F= -.10028515E+04 E0= -.10028420E+04  d E =-.190398E-01
   1 F= -.10028799E+04 E0= -.10028703E+04  d E =-.191388E-01
   1 F= -.10028745E+04 E0= -.10028652E+04  d E =-.186604E-01
   1 F= -.10028784E+04 E0= -.10028691E+04  d E =-.186959E-01
   1 F= -.10028707E+04 E0= -.10028611E+04  d E =-.191833E-01
   1 F= -.10028809E+04 E0= -.10028715E+04  d E =-.187258E-01
   1 F= -.10028632E+04 E0= -.10028537E+04  d E =-.190887E-01
   1 F= -.10028806E+04 E0= -.10028712E+04  d E =-.186847E-01

       N       E                     dE             d eps       ncg     rms          rms(c)
...
DAV:  21    -0.100287858699E+04   -0.18304E-02   -0.42378E-03   464   0.491E-02    0.266E-01
DAV:  22    -0.100288025780E+04   -0.16708E-02   -0.28537E-03   464   0.457E-02    0.963E-02
DAV:  23    -0.100288086119E+04   -0.60339E-03   -0.52196E-04   424   0.375E-02    0.188E-01
DAV:  24    -0.100288110805E+04   -0.24685E-03   -0.13039E-03   376   0.310E-02    0.410E-01
DAV:  25    -0.100288058356E+04    0.52448E-03   -0.15366E-04   400   0.248E-02    0.370E-01
DAV:  26    -0.100288055802E+04    0.25546E-04   -0.78163E-05   376   0.958E-03
   1 F= -.10028806E+04 E0= -.10028712E+04  d E =-.186847E-01

  free  energy   TOTEN  =     -1002.88055802 eV
  energy  without entropy=    -1002.86187329  energy(sigma->0) =    -1002.87121565
```

It started from the perfect crystal's positions, slightly shaken. In 56 steps F fell by 3.59 eV, E0 ended at −1002.8712 eV, and the largest force ended at 0.416 eV/Å. Its electrons are even in number, and this run had no unpaired spins.

Its atoms are C 1 to 20, N 21 to 60, F 61 to 100, Si 101 to 106, S 107 to 110, Ge 111 to 116 and Se 117 to 119. These are the relaxed atoms nearest to the defect, and any others that moved far.

| Atom | From the defect (Å) | Offset x, y, z (Å) | Moved (Å) |
|---|---|---|---|
| Ge116 | 1.23 | 0.84 0.73 0.53 | 1.51 |
| F85 | 1.59 | −0.53 1.43 −0.45 | 2.00 |
| C5 | 1.99 | 1.63 −0.34 −1.09 | 0.28 |
| F98 | 2.68 | 0.49 −2.37 −1.15 | 0.17 |
| C8 | 2.72 | 1.44 −1.57 −1.69 | 0.20 |
| N47 | 3.01 | −2.35 0.06 1.88 | 0.34 |
| C6 | 3.06 | 2.60 0.51 −1.54 | 0.22 |
| N55 | 3.20 | −2.23 −2.29 −0.01 | 0.23 |
| F94 | 3.44 | −1.20 −0.99 −3.07 | 0.51 |
| Se119 | 3.55 | 2.77 2.12 −0.67 | 0.34 |
| N51 | 3.58 | 0.46 −2.75 2.26 | 0.24 |
| N25 | 3.67 | 1.48 −2.82 1.82 | 0.17 |
| N49 | 3.84 | −1.91 −3.32 0.30 | 0.46 |
| F97 | 4.02 | 0.80 1.12 −3.78 | 0.17 |
| N21 | 4.05 | 3.39 −0.24 2.20 | 0.61 |
| F70 | 4.08 | −1.85 1.47 −3.33 | 0.38 |
| Se117 | 4.23 | −3.45 2.25 −0.96 | 0.30 |
| F92 | 4.31 | 1.43 3.22 2.48 | 0.99 |
| N27 | 4.74 | 4.28 0.40 2.00 | 0.45 |
| F65 | 5.21 | 1.64 −4.94 −0.32 | 0.32 |
| F100 | 5.51 | −2.63 −3.30 3.53 | 0.33 |
| Si105 | 5.76 | 2.59 3.67 3.61 | 0.38 |
| F90 | 5.89 | 4.66 1.43 −3.31 | 0.35 |
| Ge113 | 5.95 | −5.48 2.31 0.14 | 0.31 |

VASP's levels round the last filled one were these, in eV.

```
 k-point     1 :       0.2300   -0.2720    0.5000
  band No.  band energies     occupation
    322      -1.4048      2.00000
    323      -0.8900      2.00000
    324      -0.5464      2.00000
    325      -0.2318      2.00000
    326       0.2382      2.00000
    327       1.2370      1.46112
    328       1.2543      0.53888
    329       1.5167      0.00000
    330       2.3910      0.00000
    331       2.4044      0.00000
    332       2.4939      0.00000
    333       2.6211      0.00000
```

The mean potential at the atoms differs from the perfect cell's so that −0.023 eV is added to each, and the perfect cell's highest filled level, 0.060 eV, is taken away. The shares are from VASP's projections on the atoms.

| Band | Level (eV) | Filling | Atoms spanned | Largest shares |
|---|---|---|---|---|
| 326 | 0.15 | 1.00 | 15.1 | C7 10%, C17 10%, C19 9% |
| 327 | 1.15 | 0.73 | 18.1 | C1 9%, C16 8%, C18 8% |
| 328 | 1.17 | 0.27 | 11.1 | C18 18%, C16 17%, S109 10% |

The defect, or an ion beside it, has given up one or more of the electrons that its nominal charge would keep. The orbital that holds the electron, or part of it, spans 11.1 atoms and lies near the conduction band's edge, so the electron has gone to the band. From this start the defect doesn't localise that carrier, so this isn't counted as a charge state of its own. The carrier is taken as free, which leaves out any weaker binding.

##### Its transition levels

Of these states, that at 0 is lowest for every Fermi level in the gap.

#### The Se interstitial, from void 3

##### Charge +4

VASP printed this energy after each step of the relaxation, in eV, and then these last iterations.

```
   1 F= -.10287679E+04 E0= -.10287635E+04  d E =-.885979E-02
   1 F= -.10267136E+04 E0= -.10267107E+04  d E =-.102671E+04
   2 F= -.10297814E+04 E0= -.10297762E+04  d E =-.102978E+04
   3 F= -.10297792E+04 E0= -.10297755E+04  d E =-.102978E+04
   4 F= -.10269760E+04 E0= -.10269707E+04  d E =-.102698E+04
   5 F= -.10299219E+04 E0= -.10299219E+04  d E =-.102992E+04
   6 F= -.10299867E+04 E0= -.10299818E+04  d E =-.102999E+04
   1 F= -.10294187E+04 E0= -.10294159E+04  d E =-.560988E-02
   1 F= -.10304476E+04 E0= -.10304427E+04  d E =-.966985E-02
   1 F= -.10298898E+04 E0= -.10298867E+04  d E =-.617577E-02
   1 F= -.10306879E+04 E0= -.10306831E+04  d E =-.953162E-02
   1 F= -.10301102E+04 E0= -.10301048E+04  d E =-.107704E-01
   1 F= -.10309025E+04 E0= -.10308977E+04  d E =-.965743E-02
   1 F= -.10305980E+04 E0= -.10305943E+04  d E =-.743137E-02
   1 F= -.10310197E+04 E0= -.10310171E+04  d E =-.515347E-02
   1 F= -.10305550E+04 E0= -.10305517E+04  d E =-.674789E-02
   1 F= -.10310322E+04 E0= -.10310287E+04  d E =-.705684E-02
   1 F= -.10309261E+04 E0= -.10309223E+04  d E =-.749315E-02
   1 F= -.10310961E+04 E0= -.10310924E+04  d E =-.721919E-02
   1 F= -.10310266E+04 E0= -.10310234E+04  d E =-.641596E-02
   1 F= -.10311234E+04 E0= -.10311200E+04  d E =-.679211E-02
   1 F= -.10310750E+04 E0= -.10310715E+04  d E =-.695694E-02
   1 F= -.10311412E+04 E0= -.10311372E+04  d E =-.801134E-02
   1 F= -.10311338E+04 E0= -.10311303E+04  d E =-.699832E-02
   1 F= -.10311361E+04 E0= -.10311330E+04  d E =-.618827E-02
   1 F= -.10311222E+04 E0= -.10311187E+04  d E =-.708814E-02
   1 F= -.10311378E+04 E0= -.10311341E+04  d E =-.741544E-02
   1 F= -.10310905E+04 E0= -.10310871E+04  d E =-.672859E-02
   1 F= -.10311641E+04 E0= -.10311617E+04  d E =-.471226E-02
   1 F= -.10311245E+04 E0= -.10311218E+04  d E =-.535342E-02
   1 F= -.10311736E+04 E0= -.10311710E+04  d E =-.508659E-02
   1 F= -.10311582E+04 E0= -.10311559E+04  d E =-.460071E-02
   1 F= -.10311690E+04 E0= -.10311670E+04  d E =-.405430E-02
   1 F= -.10311397E+04 E0= -.10311368E+04  d E =-.578002E-02
   1 F= -.10311744E+04 E0= -.10311711E+04  d E =-.674023E-02
   1 F= -.10311744E+04 E0= -.10311715E+04  d E =-.563448E-02
   1 F= -.10307958E+04 E0= -.10307926E+04  d E =-.103080E+04
   2 F= -.10311504E+04 E0= -.10311484E+04  d E =-.103115E+04
   3 F= -.10311826E+04 E0= -.10311797E+04  d E =-.103118E+04
   4 F= -.10311572E+04 E0= -.10311551E+04  d E =-.103116E+04
   5 F= -.10311830E+04 E0= -.10311794E+04  d E =-.103118E+04
   6 F= -.10311653E+04 E0= -.10311628E+04  d E =-.103117E+04
   7 F= -.10311692E+04 E0= -.10311668E+04  d E =-.103117E+04
   8 F= -.10310460E+04 E0= -.10310439E+04  d E =-.103105E+04
   9 F= -.10311749E+04 E0= -.10311721E+04  d E =-.103117E+04
  10 F= -.10310494E+04 E0= -.10310471E+04  d E =-.103105E+04
  11 F= -.10311844E+04 E0= -.10311810E+04  d E =-.103118E+04
  12 F= -.10311496E+04 E0= -.10311462E+04  d E =-.103115E+04
   1 F= -.10311843E+04 E0= -.10311812E+04  d E =-.620446E-02

       N       E                     dE             d eps       ncg     rms          rms(c)
...
DAV:  11    -0.103119485055E+04    0.60408E-03   -0.23027E-01   765   0.294E-01    0.106E+00
DAV:  12    -0.103118603095E+04    0.88196E-02   -0.56454E-02   705   0.223E-01    0.530E-01
DAV:  13    -0.103118536138E+04    0.66957E-03   -0.91023E-03   660   0.133E-01    0.463E-01
DAV:  14    -0.103118330089E+04    0.20605E-02   -0.16675E-02   480   0.116E-01    0.997E-02
DAV:  15    -0.103118423068E+04   -0.92979E-03   -0.95952E-04   585   0.726E-02    0.701E-02
DAV:  16    -0.103118427947E+04   -0.48791E-04   -0.25655E-04   390   0.220E-02
   1 F= -.10311843E+04 E0= -.10311812E+04  d E =-.620446E-02

  free  energy   TOTEN  =     -1031.18427947 eV
  energy  without entropy=    -1031.17807501  energy(sigma->0) =    -1031.18117724
```

It started from PET-MAD's structure, slightly shaken. In 49 steps F fell by 2.42 eV, E0 ended at −1031.1812 eV, and the largest force ended at 0.399 eV/Å. Its electrons are even in number, and this run had no unpaired spins.

Its atoms are C 1 to 20, N 21 to 60, F 61 to 100, Si 101 to 106, S 107 to 110, Ge 111 to 116 and Se 117 to 121. These are the relaxed atoms nearest to the defect, and any others that moved far.

| Atom | From the defect (Å) | Offset x, y, z (Å) | Moved (Å) |
|---|---|---|---|
| Se121 (the defect's) | 0.00 | 0.00 0.00 0.00 |  |
| C9 | 1.91 | 0.58 −1.40 1.16 | 0.52 |
| C3 | 1.94 | −0.78 −1.36 1.14 | 0.48 |
| F82 | 2.99 | −0.32 2.45 −1.69 | 0.59 |
| C1 | 3.01 | 1.88 −1.82 1.48 | 0.30 |
| C7 | 3.05 | −2.08 −1.72 1.43 | 0.23 |
| N21 | 3.12 | −0.93 −1.63 −2.49 | 0.82 |
| N27 | 3.31 | −0.01 −1.32 −3.03 | 1.01 |
| F84 | 3.34 | −2.08 2.61 0.14 | 1.41 |
| S108 | 3.41 | 3.18 −1.11 0.52 | 0.38 |
| Si105 | 3.49 | −0.87 3.34 −0.51 | 0.86 |
| F88 | 3.59 | 0.28 3.54 0.53 | 0.58 |
| S110 | 3.61 | −3.40 −1.13 0.46 | 0.33 |
| N43 | 3.64 | −0.34 0.72 3.55 | 0.33 |
| F92 | 3.83 | −2.77 1.30 −2.31 | 0.30 |
| N39 | 3.89 | 2.62 1.42 2.50 | 0.42 |
| N33 | 4.12 | 2.48 2.47 2.18 | 0.46 |
| F72 | 4.57 | 3.79 1.26 −2.22 | 0.30 |
| F100 | 5.03 | −1.32 4.74 −1.06 | 1.10 |
| N53 | 5.06 | −3.75 2.29 2.51 | 0.36 |
| N25 | 5.37 | −2.08 −4.31 −2.43 | 0.39 |
| N35 | 5.80 | 0.62 −3.84 −4.31 | 0.50 |
| N49 | 5.91 | −1.45 3.93 −4.17 | 0.38 |
| N29 | 6.33 | 0.65 −4.89 −3.97 | 0.31 |

VASP's levels round the last filled one were these, in eV.

```
 k-point     1 :       0.2300   -0.2720    0.5000
  band No.  band energies     occupation
    324      -2.5331      2.00000
    325      -2.4536      2.00000
    326      -2.4024      2.00000
    327      -1.8903      2.00000
    328      -1.6507      2.00000
    329      -1.6066      1.89195
    330      -1.5612      0.10805
    331      -0.5033      0.00000
    332      -0.0001      0.00000
    333       0.6456      0.00000
    334       0.7016      0.00000
    335       1.6513      0.00000
```

The mean potential at the atoms differs from the perfect cell's so that +0.028 eV is added to each, and the perfect cell's highest filled level, 0.060 eV, is taken away. The shares are from VASP's projections on the atoms.

| Band | Level (eV) | Filling | Atoms spanned | Largest shares |
|---|---|---|---|---|
| 329 | −1.64 | 0.95 | 8.7 | Se121 25%, N60 16%, N42 11% |
| 330 | −1.59 | 0.05 | 13.4 | Se118 12%, Se120 12%, Se117 11% |

The defect, or an ion beside it, has taken one or more electrons from the host, each of which leaves a hole. The orbital that holds the hole, or part of it, spans 13.4 atoms and lies near the valence band's edge, so the hole has gone to the band. From this start the defect doesn't localise that carrier, so this isn't counted as a charge state of its own. The carrier is taken as free, which leaves out any weaker binding.

##### Charge +2

VASP printed this energy after each step of the relaxation, in eV, and then these last iterations.

```
   1 F= -.10317311E+04 E0= -.10317253E+04  d E =-.115479E-01
   1 F= -.10281516E+04 E0= -.10281516E+04  d E =-.102815E+04
   2 F= -.10323973E+04 E0= -.10323926E+04  d E =-.103240E+04
   3 F= -.10326304E+04 E0= -.10326283E+04  d E =-.103263E+04
   4 F= -.10295335E+04 E0= -.10295335E+04  d E =-.102953E+04
   1 F= -.10329557E+04 E0= -.10329543E+04  d E =-.280665E-02
   1 F= -.10325486E+04 E0= -.10325440E+04  d E =-.919991E-02
   1 F= -.10332522E+04 E0= -.10332495E+04  d E =-.537309E-02
   1 F= -.10330674E+04 E0= -.10330628E+04  d E =-.923031E-02
   1 F= -.10333626E+04 E0= -.10333600E+04  d E =-.520951E-02
   1 F= -.10332945E+04 E0= -.10332906E+04  d E =-.783062E-02
   1 F= -.10334075E+04 E0= -.10334067E+04  d E =-.155091E-02
   1 F= -.10331956E+04 E0= -.10331932E+04  d E =-.483382E-02
   1 F= -.10334626E+04 E0= -.10334592E+04  d E =-.680820E-02
   1 F= -.10333071E+04 E0= -.10333039E+04  d E =-.637566E-02
   1 F= -.10334820E+04 E0= -.10334815E+04  d E =-.863225E-03
   1 F= -.10334388E+04 E0= -.10334360E+04  d E =-.557619E-02
   1 F= -.10335162E+04 E0= -.10335135E+04  d E =-.545066E-02
   1 F= -.10334719E+04 E0= -.10334688E+04  d E =-.616352E-02
   1 F= -.10335365E+04 E0= -.10335344E+04  d E =-.421261E-02
   1 F= -.10335348E+04 E0= -.10335328E+04  d E =-.390746E-02
   1 F= -.10335190E+04 E0= -.10335174E+04  d E =-.304563E-02
   1 F= -.10335167E+04 E0= -.10335147E+04  d E =-.389138E-02
   1 F= -.10335101E+04 E0= -.10335078E+04  d E =-.465097E-02
   1 F= -.10334985E+04 E0= -.10334984E+04  d E =-.733275E-04
   1 F= -.10334915E+04 E0= -.10334895E+04  d E =-.395690E-02
   1 F= -.10334469E+04 E0= -.10334459E+04  d E =-.195774E-02
   1 F= -.10335362E+04 E0= -.10335335E+04  d E =-.539534E-02

       N       E                     dE             d eps       ncg     rms          rms(c)
...
DAV:   9    -0.103351770973E+04    0.78047E-01   -0.82889E-01   720   0.699E-01    0.841E-01
DAV:  10    -0.103354168272E+04   -0.23973E-01   -0.44636E-02   768   0.666E-01    0.391E-01
DAV:  11    -0.103353787964E+04    0.38031E-02   -0.26316E-02   896   0.621E-01    0.381E-01
DAV:  12    -0.103353601706E+04    0.18626E-02   -0.17011E-02   792   0.382E-01    0.184E-01
DAV:  13    -0.103353621755E+04   -0.20050E-03   -0.67563E-03   816   0.242E-01    0.997E-02
DAV:  14    -0.103353622451E+04   -0.69623E-05   -0.18833E-03   608   0.121E-01
   1 F= -.10335362E+04 E0= -.10335335E+04  d E =-.539534E-02

  free  energy   TOTEN  =     -1033.53622451 eV
  energy  without entropy=    -1033.53082917  energy(sigma->0) =    -1033.53352684
```

It started from PET-MAD's structure, slightly shaken. In 28 steps F fell by 1.81 eV, E0 ended at −1033.5335 eV, and the largest force ended at 0.250 eV/Å. Its electrons are even in number, and this run had no unpaired spins.

Its atoms are C 1 to 20, N 21 to 60, F 61 to 100, Si 101 to 106, S 107 to 110, Ge 111 to 116 and Se 117 to 121. These are the relaxed atoms nearest to the defect, and any others that moved far.

| Atom | From the defect (Å) | Offset x, y, z (Å) | Moved (Å) |
|---|---|---|---|
| Se121 (the defect's) | 0.00 | 0.00 0.00 0.00 |  |
| C9 | 1.91 | 0.61 −1.42 1.12 | 0.49 |
| C3 | 1.93 | −0.74 −1.39 1.10 | 0.44 |
| F82 | 2.93 | −0.27 2.40 −1.66 | 0.53 |
| C1 | 3.03 | 1.91 −1.86 1.43 | 0.24 |
| C7 | 3.04 | −2.04 −1.77 1.38 | 0.16 |
| N21 | 3.08 | −0.86 −1.77 −2.37 | 0.83 |
| N27 | 3.24 | 0.02 −1.37 −2.93 | 0.96 |
| F84 | 3.38 | −2.08 2.66 0.13 | 1.47 |
| S108 | 3.44 | 3.19 −1.19 0.44 | 0.28 |
| Si105 | 3.49 | −0.85 3.34 −0.53 | 0.87 |
| F88 | 3.59 | 0.28 3.54 0.54 | 0.58 |
| S110 | 3.61 | −3.37 −1.21 0.41 | 0.22 |
| N43 | 3.67 | −0.32 0.68 3.59 | 0.36 |
| N33 | 4.02 | 2.50 2.31 2.13 | 0.34 |
| F100 | 5.03 | −1.27 4.74 −1.11 | 1.13 |
| N25 | 5.36 | −2.09 −4.29 −2.45 | 0.36 |
| N35 | 5.80 | 0.66 −3.75 −4.38 | 0.51 |
| N49 | 5.90 | −1.27 3.96 −4.19 | 0.31 |

VASP's levels round the last filled one were these, in eV.

```
 k-point     1 :       0.2300   -0.2720    0.5000
  band No.  band energies     occupation
    325      -1.8725      2.00000
    326      -1.8348      2.00000
    327      -1.8110      2.00000
    328      -1.7970      2.00000
    329      -0.8454      2.00000
    330      -0.7866      1.90930
    331      -0.7387      0.09070
    332      -0.2653      0.00000
    333       1.4014      0.00000
    334       1.4343      0.00000
    335       1.6266      0.00000
    336       1.8427      0.00000
```

The mean potential at the atoms differs from the perfect cell's so that −0.003 eV is added to each, and the perfect cell's highest filled level, 0.060 eV, is taken away. The shares are from VASP's projections on the atoms.

| Band | Level (eV) | Filling | Atoms spanned | Largest shares |
|---|---|---|---|---|
| 330 | −0.85 | 0.95 | 9.9 | Se118 17%, Se117 16%, Se119 11% |
| 331 | −0.80 | 0.05 | 11.5 | Se121 18%, C9 14%, C17 12% |

The defect, or an ion beside it, has taken one or more electrons from the host, each of which leaves a hole. The orbital that holds the hole, or part of it, spans 11.5 atoms and lies near the valence band's edge, so the hole has gone to the band. From this start the defect doesn't localise that carrier, so this isn't counted as a charge state of its own. The carrier is taken as free, which leaves out any weaker binding.

##### Charge 0

VASP printed this energy after each step of the relaxation, in eV, and then these last iterations.

```
   1 F= -.10326099E+04 E0= -.10326099E+04  d E =-.981054E-18
   1 F= -.10277143E+04 E0= -.10277143E+04  d E =-.102771E+04
   2 F= -.10331093E+04 E0= -.10331093E+04  d E =-.103311E+04
   3 F= -.10326908E+04 E0= -.10326908E+04  d E =-.103269E+04
   4 F= -.10335978E+04 E0= -.10335978E+04  d E =-.103360E+04
   5 F= -.10330297E+04 E0= -.10330297E+04  d E =-.103303E+04
   6 F= -.10337509E+04 E0= -.10337509E+04  d E =-.103375E+04
   7 F= -.10335632E+04 E0= -.10335632E+04  d E =-.103356E+04
   8 F= -.10338013E+04 E0= -.10338013E+04  d E =-.103380E+04
   9 F= -.10334796E+04 E0= -.10334796E+04  d E =-.103348E+04
  10 F= -.10339133E+04 E0= -.10339133E+04  d E =-.103391E+04
  11 F= -.10339278E+04 E0= -.10339278E+04  d E =-.103393E+04
  12 F= -.10337851E+04 E0= -.10337851E+04  d E =-.103379E+04
  13 F= -.10339982E+04 E0= -.10339982E+04  d E =-.103400E+04
  14 F= -.10338869E+04 E0= -.10338869E+04  d E =-.103389E+04
  15 F= -.10340181E+04 E0= -.10340181E+04  d E =-.103402E+04
  16 F= -.10339634E+04 E0= -.10339634E+04  d E =-.103396E+04
  17 F= -.10340439E+04 E0= -.10340439E+04  d E =-.103404E+04
  18 F= -.10340143E+04 E0= -.10340143E+04  d E =-.103401E+04
  19 F= -.10340610E+04 E0= -.10340610E+04  d E =-.103406E+04
  20 F= -.10340273E+04 E0= -.10340273E+04  d E =-.103403E+04
  21 F= -.10340700E+04 E0= -.10340700E+04  d E =-.103407E+04
  22 F= -.10340625E+04 E0= -.10340625E+04  d E =-.103406E+04
  23 F= -.10340610E+04 E0= -.10340610E+04  d E =-.103406E+04
  24 F= -.10340571E+04 E0= -.10340571E+04  d E =-.103406E+04
  25 F= -.10340551E+04 E0= -.10340551E+04  d E =-.103406E+04
  26 F= -.10340392E+04 E0= -.10340392E+04  d E =-.103404E+04
  27 F= -.10340494E+04 E0= -.10340494E+04  d E =-.103405E+04
  28 F= -.10339967E+04 E0= -.10339967E+04  d E =-.103400E+04
   1 F= -.10340498E+04 E0= -.10340498E+04  d E =-.121285E-37
   1 F= -.10340699E+04 E0= -.10340699E+04  d E =-.294584E-33

       N       E                     dE             d eps       ncg     rms          rms(c)
...
DAV:   8    -0.103408000236E+04    0.10917E-01   -0.76631E-02   792   0.924E-01    0.482E-01
DAV:   9    -0.103407387789E+04    0.61245E-02   -0.17680E-02   816   0.616E-01    0.253E-01
DAV:  10    -0.103407087762E+04    0.30003E-02   -0.11790E-02   864   0.513E-01    0.111E-01
DAV:  11    -0.103407004825E+04    0.82937E-03   -0.94096E-03   824   0.394E-01    0.931E-02
DAV:  12    -0.103407003053E+04    0.17715E-04   -0.33652E-03   664   0.151E-01    0.832E-02
DAV:  13    -0.103406989326E+04    0.13727E-03   -0.44397E-04   408   0.854E-02
   1 F= -.10340699E+04 E0= -.10340699E+04  d E =-.294584E-33

  free  energy   TOTEN  =     -1034.06989326 eV
  energy  without entropy=    -1034.06989326  energy(sigma->0) =    -1034.06989326
```

It has 4 electrons more than the nominal charges would give. It started from PET-MAD's structure, slightly shaken. In 31 steps F fell by 1.46 eV, E0 ended at −1034.0699 eV, and the largest force ended at 0.195 eV/Å. Its electrons are even in number, and this run had no unpaired spins.

Its atoms are C 1 to 20, N 21 to 60, F 61 to 100, Si 101 to 106, S 107 to 110, Ge 111 to 116 and Se 117 to 121. These are the relaxed atoms nearest to the defect, and any others that moved far.

| Atom | From the defect (Å) | Offset x, y, z (Å) | Moved (Å) |
|---|---|---|---|
| Se121 (the defect's) | 0.00 | 0.00 0.00 0.00 |  |
| C3 | 1.99 | −0.73 −1.58 0.96 | 0.42 |
| C9 | 2.00 | 0.57 −1.64 0.98 | 0.44 |
| F82 | 2.93 | −0.40 2.29 −1.78 | 0.67 |
| C1 | 3.08 | 1.88 −2.06 1.31 | 0.20 |
| C7 | 3.11 | −2.05 −1.96 1.28 | 0.14 |
| N21 | 3.22 | −0.77 −2.09 −2.32 | 0.87 |
| N27 | 3.30 | 0.10 −1.66 −2.85 | 0.89 |
| Si105 | 3.42 | −0.91 3.24 −0.62 | 0.95 |
| F84 | 3.44 | −2.19 2.64 0.03 | 1.66 |
| F88 | 3.45 | 0.24 3.42 0.42 | 0.66 |
| S108 | 3.47 | 3.16 −1.39 0.35 | 0.25 |
| N43 | 3.56 | −0.28 0.51 3.51 | 0.38 |
| S110 | 3.67 | −3.37 −1.43 0.28 | 0.17 |
| N39 | 3.85 | 2.70 1.15 2.49 | 0.32 |
| N33 | 3.89 | 2.50 2.16 2.05 | 0.35 |
| F100 | 4.96 | −1.26 4.63 −1.26 | 1.23 |
| N25 | 5.41 | 2.57 3.99 −2.60 | 0.43 |
| N49 | 5.87 | −1.30 3.80 −4.29 | 0.34 |
| N35 | 6.01 | 0.66 −3.94 −4.49 | 0.54 |

VASP's levels round the last filled one were these, in eV.

```
 k-point     1 :       0.2300   -0.2720    0.5000
  band No.  band energies     occupation
    326      -1.6256      2.00000
    327      -1.3245      2.00000
    328      -1.2916      2.00000
    329      -1.2350      2.00000
    330      -0.5277      2.00000
    331       0.4355      2.00000
    332       0.9145      0.00000
    333       0.9223      0.00000
    334       1.1657      0.00000
    335       2.2573      0.00000
    336       2.2907      0.00000
    337       2.6317      0.00000
```

The mean potential at the atoms differs from the perfect cell's so that −0.082 eV is added to each, and the perfect cell's highest filled level, 0.060 eV, is taken away. The shares are from VASP's projections on the atoms.

| Band | Level (eV) | Filling | Atoms spanned | Largest shares |
|---|---|---|---|---|
| 331 | 0.29 | 1.00 | 4.5 | Se121 44%, C9 11%, C3 7% |
| 332 | 0.77 | 0.00 | 8.6 | C8 22%, C6 17%, S107 14% |

E_defect − E_perfect = −1034.0699 − (−1021.2124) = −12.857 eV.

With the second sampling of k the same atoms gave this.

```
   1 F= -.10346896E+04 E0= -.10346896E+04  d E =-.950405E-42
```

There the difference is −1034.6896 − (−1021.8253) = −12.864 eV. The error bar is √(0.007² + 0.006²), which is rounded to 0.01 eV.

Against the pure elements, with E_F = 0, E_f = −12.857 − (−14.159) = 1.30 ± 0.01 eV. It becomes 1.30 − (0.18) = 1.12 eV when F-rich and 1.30 − (0.18) = 1.12 eV when F-poor.

##### Its transition levels

Only charge 0 counts as a state of its own, so no level is found.

#### The Se-on-Si antisite, on site Si3

##### Charge 0

VASP printed this energy after each step of the relaxation, in eV, and then these last iterations.

```
   1 F= -.10175603E+04 E0= -.10175603E+04  d E =-.827859E-28
   1 F= -.10181663E+04 E0= -.10181663E+04  d E =-.101817E+04
   2 F= -.10178990E+04 E0= -.10178990E+04  d E =-.101790E+04
   3 F= -.10187363E+04 E0= -.10187363E+04  d E =-.101874E+04
   4 F= -.10162045E+04 E0= -.10162045E+04  d E =-.101620E+04
   5 F= -.10187443E+04 E0= -.10187443E+04  d E =-.101874E+04
   6 F= -.10182548E+04 E0= -.10182548E+04  d E =-.101825E+04
   7 F= -.10188006E+04 E0= -.10188006E+04  d E =-.101880E+04
   8 F= -.10181024E+04 E0= -.10181024E+04  d E =-.101810E+04
   9 F= -.10188536E+04 E0= -.10188536E+04  d E =-.101885E+04
  10 F= -.10185614E+04 E0= -.10185614E+04  d E =-.101856E+04
  11 F= -.10188568E+04 E0= -.10188568E+04  d E =-.101886E+04
  12 F= -.10187382E+04 E0= -.10187382E+04  d E =-.101874E+04
  13 F= -.10189510E+04 E0= -.10189510E+04  d E =-.101895E+04
  14 F= -.10189180E+04 E0= -.10189180E+04  d E =-.101892E+04
  15 F= -.10189836E+04 E0= -.10189836E+04  d E =-.101898E+04
  16 F= -.10189430E+04 E0= -.10189430E+04  d E =-.101894E+04
  17 F= -.10190079E+04 E0= -.10190079E+04  d E =-.101901E+04
  18 F= -.10189430E+04 E0= -.10189430E+04  d E =-.101894E+04
  19 F= -.10190211E+04 E0= -.10190211E+04  d E =-.101902E+04
  20 F= -.10190219E+04 E0= -.10190219E+04  d E =-.101902E+04
  21 F= -.10190255E+04 E0= -.10190255E+04  d E =-.101903E+04
  22 F= -.10190162E+04 E0= -.10190162E+04  d E =-.101902E+04
  23 F= -.10190174E+04 E0= -.10190174E+04  d E =-.101902E+04
  24 F= -.10189681E+04 E0= -.10189681E+04  d E =-.101897E+04
  25 F= -.10190332E+04 E0= -.10190332E+04  d E =-.101903E+04
  26 F= -.10190321E+04 E0= -.10190321E+04  d E =-.101903E+04
  27 F= -.10190347E+04 E0= -.10190347E+04  d E =-.101903E+04
  28 F= -.10190293E+04 E0= -.10190293E+04  d E =-.101903E+04
  29 F= -.10190320E+04 E0= -.10190320E+04  d E =-.101903E+04
  30 F= -.10190250E+04 E0= -.10190250E+04  d E =-.101903E+04
  31 F= -.10190274E+04 E0= -.10190274E+04  d E =-.101903E+04
  32 F= -.10190118E+04 E0= -.10190118E+04  d E =-.101901E+04
   1 F= -.10190119E+04 E0= -.10190119E+04  d E =-.166811E-23
   1 F= -.10190347E+04 E0= -.10190347E+04  d E =-.516006E-31

       N       E                     dE             d eps       ncg     rms          rms(c)
...
DAV:   7    -0.101903603829E+04    0.62048E-02   -0.25390E-02   904   0.582E-01    0.209E-01
DAV:   8    -0.101903585811E+04    0.18017E-03   -0.12730E-02   728   0.326E-01    0.156E-01
DAV:   9    -0.101903532403E+04    0.53408E-03   -0.18158E-03   696   0.131E-01    0.112E-01
DAV:  10    -0.101903475944E+04    0.56459E-03   -0.15985E-03   704   0.181E-01    0.491E-02
DAV:  11    -0.101903450003E+04    0.25941E-03   -0.17441E-03   664   0.175E-01    0.487E-02
DAV:  12    -0.101903465133E+04   -0.15131E-03   -0.14646E-03   616   0.950E-02
   1 F= -.10190347E+04 E0= -.10190347E+04  d E =-.516006E-31

  free  energy   TOTEN  =     -1019.03465133 eV
  energy  without entropy=    -1019.03465133  energy(sigma->0) =    -1019.03465133
```

At this charge every ion could keep its nominal one. It started from PET-MAD's structure, slightly shaken. In 35 steps F fell by 1.47 eV, E0 ended at −1019.0347 eV, and the largest force ended at 0.508 eV/Å. Its electrons are even in number, and this run had no unpaired spins.

Its atoms are C 1 to 20, N 21 to 60, F 61 to 100, Si 101 to 105, S 106 to 109, Ge 110 to 115 and Se 116 to 120. These are the relaxed atoms nearest to the defect, and any others that moved far.

| Atom | From the defect (Å) | Offset x, y, z (Å) | Moved (Å) |
|---|---|---|---|
| Se118 (the defect's) | 0.00 | 0.00 0.00 0.00 | 0.33 |
| F95 | 1.72 | 0.91 1.34 −0.56 | 0.29 |
| N42 | 1.81 | −0.51 −0.75 −1.57 | 0.33 |
| F83 | 1.82 | 1.54 −0.97 −0.06 | 0.91 |
| F99 | 1.85 | −1.46 1.13 −0.03 | 0.91 |
| F89 | 2.72 | 1.04 1.28 2.16 | 0.11 |
| C20 | 2.78 | −0.38 −0.39 −2.73 | 0.17 |
| N30 | 3.39 | −2.47 −2.33 0.08 | 0.19 |
| F87 | 3.62 | 2.35 −0.57 −2.69 | 0.11 |
| F61 | 3.81 | −0.69 3.66 0.80 | 0.22 |
| N46 | 3.90 | 0.41 −3.55 −1.54 | 0.21 |
| F77 | 3.91 | −1.48 2.29 2.81 | 0.48 |
| N60 | 3.93 | −0.19 −0.24 −3.92 | 0.17 |
| N34 | 4.01 | −2.51 1.86 −2.51 | 0.24 |
| F93 | 4.51 | −3.21 3.01 1.00 | 0.46 |
| F66 | 5.79 | −2.16 4.72 2.57 | 0.48 |

VASP's levels round the last filled one were these, in eV.

```
 k-point     1 :       0.2300   -0.2720    0.5000
  band No.  band energies     occupation
    324      -2.2422      2.00000
    325      -1.6823      2.00000
    326      -1.5382      2.00000
    327      -1.4546      2.00000
    328      -1.3596      2.00000
    329       0.0260      2.00000
    330       0.6318      0.00000
    331       0.7217      0.00000
    332       1.2754      0.00000
    333       1.9895      0.00000
    334       2.0547      0.00000
    335       2.4996      0.00000
```

The mean potential at the atoms differs from the perfect cell's so that −0.018 eV is added to each, and the perfect cell's highest filled level, 0.060 eV, is taken away. The shares are from VASP's projections on the atoms.

| Band | Level (eV) | Filling | Atoms spanned | Largest shares |
|---|---|---|---|---|
| 329 | −0.05 | 1.00 | 15.1 | C7 12%, C17 10%, C9 10% |
| 330 | 0.55 | 0.00 | 5.4 | C18 29%, C16 22%, S108 18% |

E_defect − E_perfect = −1019.0347 − (−1021.2124) = 2.178 eV.

With the second sampling of k the same atoms gave this.

```
   1 F= -.10196211E+04 E0= -.10196211E+04  d E =-.753493E-18
```

There the difference is −1019.6211 − (−1021.8253) = 2.204 eV. The error bar is √(0.026² + 0.006²), which is rounded to 0.03 eV.

Against the pure elements, with E_F = 0, E_f = 2.178 + (−8.703) − (−14.159) = 7.63 ± 0.03 eV. It becomes 7.63 + (−5.81) − (0.18) = 1.65 eV when F-rich and 7.63 + (−5.00) − (0.18) = 2.45 eV when F-poor.

##### Charge −1

VASP printed this energy after each step of the relaxation, in eV, and then these last iterations.

```
   1 F= -.10135445E+04 E0= -.10135390E+04  d E =-.111836E-01  mag=     1.0000
   1 F= -.10160291E+04 E0= -.10160236E+04  d E =-.101603E+04  mag=     1.0000
   2 F= -.10157078E+04 E0= -.10157033E+04  d E =-.101571E+04  mag=     1.0000
   3 F= -.10162544E+04 E0= -.10162499E+04  d E =-.101625E+04  mag=     1.0000
   4 F= -.10153730E+04 E0= -.10153688E+04  d E =-.101537E+04  mag=     1.0000
   5 F= -.10166832E+04 E0= -.10166792E+04  d E =-.101668E+04  mag=     1.0000
   6 F= -.10161427E+04 E0= -.10161377E+04  d E =-.101614E+04  mag=     1.0000
   7 F= -.10167362E+04 E0= -.10167318E+04  d E =-.101674E+04  mag=     1.0000
   8 F= -.10167254E+04 E0= -.10167201E+04  d E =-.101673E+04  mag=     1.0000
   9 F= -.10152365E+04 E0= -.10152311E+04  d E =-.101524E+04  mag=     1.0000
  10 F= -.10169536E+04 E0= -.10169484E+04  d E =-.101695E+04  mag=     1.0000
  11 F= -.10160018E+04 E0= -.10159984E+04  d E =-.101600E+04  mag=     1.0000
  12 F= -.10171141E+04 E0= -.10171090E+04  d E =-.101711E+04  mag=     1.0000
  13 F= -.10170587E+04 E0= -.10170537E+04  d E =-.101706E+04  mag=     1.0000
  14 F= -.10172969E+04 E0= -.10172922E+04  d E =-.101730E+04  mag=     1.0000
  15 F= -.10171779E+04 E0= -.10171728E+04  d E =-.101718E+04  mag=     1.0000
  16 F= -.10173990E+04 E0= -.10173946E+04  d E =-.101740E+04  mag=     1.0000
  17 F= -.10165180E+04 E0= -.10165134E+04  d E =-.101652E+04  mag=     1.0000
  18 F= -.10131289E+04 E0= -.10131263E+04  d E =-.101313E+04  mag=     1.0000
  19 F= -.10171309E+04 E0= -.10171261E+04  d E =-.101713E+04  mag=     1.0000
  20 F= -.10157417E+04 E0= -.10157393E+04  d E =-.101574E+04  mag=     1.0000
  21 F= -.10173913E+04 E0= -.10173872E+04  d E =-.101739E+04  mag=     1.0000
  22 F= -.10175284E+04 E0= -.10175254E+04  d E =-.101753E+04  mag=     1.0000
  23 F= -.10169537E+04 E0= -.10169503E+04  d E =-.101695E+04  mag=     1.0000
  24 F= -.10175002E+04 E0= -.10174965E+04  d E =-.101750E+04  mag=     1.0000
  25 F= -.10176955E+04 E0= -.10176920E+04  d E =-.101770E+04  mag=     1.0000
  26 F= -.10178038E+04 E0= -.10178001E+04  d E =-.101780E+04  mag=     1.0000
  27 F= -.10174833E+04 E0= -.10174795E+04  d E =-.101748E+04  mag=     1.0000
  28 F= -.10178767E+04 E0= -.10178730E+04  d E =-.101788E+04  mag=     1.0000
  29 F= -.10178135E+04 E0= -.10178098E+04  d E =-.101781E+04  mag=     1.0000
  30 F= -.10179252E+04 E0= -.10179214E+04  d E =-.101793E+04  mag=     1.0000
  31 F= -.10179516E+04 E0= -.10179478E+04  d E =-.101795E+04  mag=     1.0000
  32 F= -.10175835E+04 E0= -.10175797E+04  d E =-.101758E+04  mag=     1.0000
  33 F= -.10179604E+04 E0= -.10179565E+04  d E =-.101796E+04  mag=     1.0000
  34 F= -.10177918E+04 E0= -.10177879E+04  d E =-.101779E+04  mag=     1.0000
  35 F= -.10179418E+04 E0= -.10179380E+04  d E =-.101794E+04  mag=     1.0000
  36 F= -.10178761E+04 E0= -.10178719E+04  d E =-.101788E+04  mag=     1.0000
   1 F= -.10179928E+04 E0= -.10179895E+04  d E =-.655296E-02  mag=     1.0000
   1 F= -.10179920E+04 E0= -.10179879E+04  d E =-.815520E-02  mag=     1.0000
   1 F= -.10164524E+04 E0= -.10164489E+04  d E =-.101645E+04  mag=     1.0000
   2 F= -.10179712E+04 E0= -.10179670E+04  d E =-.101797E+04  mag=     1.0000
   3 F= -.10180310E+04 E0= -.10180269E+04  d E =-.101803E+04  mag=     1.0000
   4 F= -.10180540E+04 E0= -.10180498E+04  d E =-.101805E+04  mag=     1.0000
   5 F= -.10179425E+04 E0= -.10179388E+04  d E =-.101794E+04  mag=     1.0000
   6 F= -.10180712E+04 E0= -.10180667E+04  d E =-.101807E+04  mag=     1.0000
   7 F= -.10178636E+04 E0= -.10178598E+04  d E =-.101786E+04  mag=     1.0000
   8 F= -.10180678E+04 E0= -.10180637E+04  d E =-.101807E+04  mag=     1.0000
   9 F= -.10179290E+04 E0= -.10179253E+04  d E =-.101793E+04  mag=     1.0000
  10 F= -.10180974E+04 E0= -.10180934E+04  d E =-.101810E+04  mag=     1.0000
  11 F= -.10179341E+04 E0= -.10179294E+04  d E =-.101793E+04  mag=     1.0000
  12 F= -.10181039E+04 E0= -.10180998E+04  d E =-.101810E+04  mag=     1.0000
  13 F= -.10180238E+04 E0= -.10180196E+04  d E =-.101802E+04  mag=     1.0000
  14 F= -.10180932E+04 E0= -.10180891E+04  d E =-.101809E+04  mag=     1.0000
  15 F= -.10180747E+04 E0= -.10180704E+04  d E =-.101807E+04  mag=     1.0000
  16 F= -.10177342E+04 E0= -.10177296E+04  d E =-.101773E+04  mag=     1.0000
  17 F= -.10180877E+04 E0= -.10180834E+04  d E =-.101809E+04  mag=     1.0000
  18 F= -.10179779E+04 E0= -.10179736E+04  d E =-.101798E+04  mag=     1.0000
  19 F= -.10180948E+04 E0= -.10180903E+04  d E =-.101809E+04  mag=     1.0000
   1 F= -.10180952E+04 E0= -.10180907E+04  d E =-.893110E-02  mag=     1.0000

       N       E                     dE             d eps       ncg     rms          rms(c)
DAV:   1    -0.101809785983E+04   -0.10181E+04   -0.11668E-03   810   0.683E-02    0.608E-01
DAV:   2    -0.101809647952E+04    0.13803E-02   -0.12417E-03   855   0.616E-02    0.742E-01
DAV:   3    -0.101809515994E+04    0.13196E-02   -0.20155E-04   780   0.253E-02
   1 F= -.10180952E+04 E0= -.10180907E+04  d E =-.893110E-02  mag=     1.0000

  free  energy   TOTEN  =     -1018.09515994 eV
  energy  without entropy=    -1018.08622884  energy(sigma->0) =    -1018.09069439
```

It started from the perfect crystal's positions, with the bonds round one or two ions bent to hold the extra charge, slightly shaken. In 59 steps F fell by 4.55 eV, E0 ended at −1018.0907 eV, and the largest force ended at 0.377 eV/Å. The cell's moment is 1.00 μB.

Its atoms are C 1 to 20, N 21 to 60, F 61 to 100, Si 101 to 105, S 106 to 109, Ge 110 to 115 and Se 116 to 120. These are the relaxed atoms nearest to the defect, and any others that moved far or hold much spin, with the moments that VASP found in their spheres.

| Atom | From the defect (Å) | Offset x, y, z (Å) | Moved (Å) | Moment (μB) |
|---|---|---|---|---|
| Se118 (the defect's) | 0.00 | 0.00 0.00 0.00 | 0.48 | 0.00 |
| F83 | 1.72 | 0.91 −1.28 0.70 | 0.33 | 0.00 |
| F99 | 1.82 | −1.45 −0.57 0.93 | 0.76 | 0.00 |
| F95 | 1.83 | 1.51 0.44 −0.93 | 0.81 | 0.00 |
| N42 | 1.84 | −0.55 −1.06 −1.39 | 0.17 | 0.00 |
| F89 | 2.72 | 0.95 0.86 2.40 | 0.17 | 0.00 |
| C20 | 2.74 | −0.35 −0.84 −2.58 | 0.10 | 0.00 |
| F61 | 3.03 | −0.89 2.73 0.95 | 0.26 | 0.00 |
| N34 | 3.51 | −2.52 1.41 −2.00 | 0.14 | 0.00 |
| F87 | 3.71 | 2.43 −1.43 −2.41 | 0.22 | 0.00 |
| N60 | 3.86 | −0.12 −0.79 −3.78 | 0.12 | 0.00 |
| Si101 | 4.00 | −2.04 2.77 2.03 | 0.21 | 0.00 |
| F73 | 4.07 | 3.34 1.96 1.27 | 0.14 | 0.00 |
| F77 | 4.13 | −1.53 1.98 3.28 | 0.24 | 0.00 |
| N30 | 4.17 | −2.43 −3.39 0.13 | 0.62 | 0.00 |
| N37 | 4.22 | 0.59 2.29 −3.50 | 0.30 | 0.00 |
| N32 | 4.57 | 1.68 4.24 −0.28 | 0.59 | 0.00 |
| C18 | 5.54 | −0.82 −0.82 5.42 | 0.09 | 0.10 |
| C8 | 7.84 | 5.58 −0.86 5.44 | 0.08 | 0.14 |
| C6 | 8.48 | −6.23 1.30 5.60 | 0.03 | 0.12 |

VASP's levels round the last filled one were these, in eV.

```
 spin component 1
 k-point     1 :       0.2300   -0.2720    0.5000
  band No.  band energies     occupation
    325      -1.9140      1.00000
    326      -1.6141      1.00000
    327      -1.0841      1.00000
    328      -0.9973      1.00000
    329      -0.1966      1.00000
    330       0.9333      0.75468
    331       0.9529      0.24445
    332       0.9874      0.00087
    333       2.1371      0.00000
    334       2.3525      0.00000
    335       2.4780      0.00000
    336       2.5159      0.00000
 spin component 2
 k-point     1 :       0.2300   -0.2720    0.5000
  band No.  band energies     occupation
    324      -2.0009      1.00000
    325      -1.8999      1.00000
    326      -1.5986      1.00000
    327      -0.9689      1.00000
    328      -0.8867      1.00000
    329      -0.1739      1.00000
    330       1.0560      0.00000
    331       1.5160      0.00000
    332       1.5458      0.00000
    333       2.1582      0.00000
    334       2.3608      0.00000
    335       2.4893      0.00000
```

The mean potential at the atoms differs from the perfect cell's so that −0.032 eV is added to each, and the perfect cell's highest filled level, 0.060 eV, is taken away. The shares are from VASP's projections on the atoms.

| Spin | Band | Level (eV) | Filling | Atoms spanned | Largest shares |
|---|---|---|---|---|---|
| up | 330 | 0.84 | 0.75 | 11.4 | C8 18%, C6 14%, S106 12% |
| up | 331 | 0.86 | 0.24 | 11.5 | C18 17%, C16 13%, S108 12% |
| down | 329 | −0.27 | 1.00 | 15.1 | C7 12%, C17 10%, C9 10% |
| down | 330 | 0.96 | 0.00 | 13.4 | S107 11%, C1 11%, C11 11% |

The orbital that holds the electron, or part of it, spans 11.5 atoms and lies near the conduction band's edge, so the electron has gone to the band. From this start the defect doesn't localise that carrier, so this isn't counted as a charge state of its own. The carrier is taken as free, which leaves out any weaker binding.

##### Its transition levels

Only charge 0 counts as a state of its own, so no level is found.

#### The Se-on-Ge antisite, on site Ge3

##### Charge 0

VASP printed this energy after each step of the relaxation, in eV, and then these last iterations.

```
   1 F= -.10179532E+04 E0= -.10179532E+04  d E =-.424987E-14
   1 F= -.10171115E+04 E0= -.10171115E+04  d E =-.101711E+04
   2 F= -.10183861E+04 E0= -.10183861E+04  d E =-.101839E+04
   3 F= -.10176596E+04 E0= -.10176596E+04  d E =-.101766E+04
   4 F= -.10185046E+04 E0= -.10185046E+04  d E =-.101850E+04
   5 F= -.10182869E+04 E0= -.10182869E+04  d E =-.101829E+04
   6 F= -.10185960E+04 E0= -.10185960E+04  d E =-.101860E+04
   7 F= -.10183267E+04 E0= -.10183267E+04  d E =-.101833E+04
   8 F= -.10186470E+04 E0= -.10186470E+04  d E =-.101865E+04
   9 F= -.10185489E+04 E0= -.10185489E+04  d E =-.101855E+04
  10 F= -.10186648E+04 E0= -.10186648E+04  d E =-.101866E+04
  11 F= -.10185824E+04 E0= -.10185824E+04  d E =-.101858E+04
  12 F= -.10186693E+04 E0= -.10186693E+04  d E =-.101867E+04
  13 F= -.10186486E+04 E0= -.10186486E+04  d E =-.101865E+04
  14 F= -.10186886E+04 E0= -.10186886E+04  d E =-.101869E+04
  15 F= -.10186403E+04 E0= -.10186403E+04  d E =-.101864E+04
  16 F= -.10186934E+04 E0= -.10186934E+04  d E =-.101869E+04
  17 F= -.10186719E+04 E0= -.10186719E+04  d E =-.101867E+04
  18 F= -.10187017E+04 E0= -.10187017E+04  d E =-.101870E+04
  19 F= -.10186854E+04 E0= -.10186854E+04  d E =-.101869E+04
  20 F= -.10186879E+04 E0= -.10186879E+04  d E =-.101869E+04
  21 F= -.10186333E+04 E0= -.10186333E+04  d E =-.101863E+04
  22 F= -.10186884E+04 E0= -.10186884E+04  d E =-.101869E+04
  23 F= -.10186812E+04 E0= -.10186812E+04  d E =-.101868E+04
  24 F= -.10186843E+04 E0= -.10186843E+04  d E =-.101868E+04
  25 F= -.10186680E+04 E0= -.10186680E+04  d E =-.101867E+04
   1 F= -.10186680E+04 E0= -.10186680E+04  d E =-.157070E-21
   1 F= -.10187016E+04 E0= -.10187016E+04  d E =-.126982E-27

       N       E                     dE             d eps       ncg     rms          rms(c)
...
DAV:   6    -0.101870764520E+04    0.68320E-02   -0.41264E-02   736   0.560E-01    0.527E-01
DAV:   7    -0.101870284122E+04    0.48040E-02   -0.14869E-02   896   0.471E-01    0.182E-01
DAV:   8    -0.101870257022E+04    0.27100E-03   -0.97746E-03   744   0.315E-01    0.136E-01
DAV:   9    -0.101870195617E+04    0.61405E-03   -0.15044E-03   688   0.162E-01    0.814E-02
DAV:  10    -0.101870158526E+04    0.37091E-03   -0.14446E-03   632   0.184E-01    0.530E-02
DAV:  11    -0.101870156798E+04    0.17282E-04   -0.20026E-03   728   0.192E-01
   1 F= -.10187016E+04 E0= -.10187016E+04  d E =-.126982E-27

  free  energy   TOTEN  =     -1018.70156798 eV
  energy  without entropy=    -1018.70156798  energy(sigma->0) =    -1018.70156798
```

At this charge every ion could keep its nominal one. It started from PET-MAD's structure, slightly shaken. In 28 steps F fell by 0.75 eV, E0 ended at −1018.7016 eV, and the largest force ended at 0.212 eV/Å. Its electrons are even in number, and this run had no unpaired spins.

Its atoms are C 1 to 20, N 21 to 60, F 61 to 100, Si 101 to 106, S 107 to 110, Ge 111 to 115 and Se 116 to 120. These are the relaxed atoms nearest to the defect, and any others that moved far.

| Atom | From the defect (Å) | Offset x, y, z (Å) | Moved (Å) |
|---|---|---|---|
| Se118 (the defect's) | 0.00 | 0.00 0.00 0.00 | 0.27 |
| F85 | 1.85 | −0.77 0.50 −1.61 | 1.19 |
| F92 | 1.91 | 0.87 −0.40 1.66 | 0.90 |
| Se120 | 2.36 | −0.66 −2.26 −0.25 | 0.19 |
| Se119 | 2.42 | 2.09 −0.25 −1.19 | 0.05 |
| C6 | 3.19 | 1.77 −1.95 −1.79 | 0.06 |
| N49 | 3.19 | 1.72 2.68 −0.16 | 0.17 |
| C5 | 3.19 | 0.74 −2.75 −1.45 | 0.09 |
| N45 | 3.57 | −1.10 3.09 1.42 | 0.16 |
| F100 | 3.87 | 1.34 2.11 2.95 | 0.45 |
| N21 | 4.08 | 2.41 −2.76 1.80 | 0.40 |
| F82 | 4.09 | 3.32 0.55 2.33 | 0.41 |
| N55 | 4.19 | 1.79 3.79 −0.06 | 0.16 |
| N47 | 4.22 | −3.25 −2.12 1.65 | 0.06 |
| F84 | 4.57 | 1.70 −0.11 4.24 | 0.30 |

These pairs are much closer than any of their kind in the perfect crystal: Se–Se at 2.36 Å and Se–Se at 2.42 Å.

VASP's levels round the last filled one were these, in eV.

```
 k-point     1 :       0.2300   -0.2720    0.5000
  band No.  band energies     occupation
    324      -2.1818      2.00000
    325      -1.5831      2.00000
    326      -1.4675      2.00000
    327      -1.3123      2.00000
    328      -1.2608      2.00000
    329       0.1350      2.00000
    330       0.6889      0.00000
    331       0.7393      0.00000
    332       1.0231      0.00000
    333       1.3331      0.00000
    334       1.3630      0.00000
    335       2.0722      0.00000
```

The mean potential at the atoms differs from the perfect cell's so that −0.027 eV is added to each, and the perfect cell's highest filled level, 0.060 eV, is taken away. The shares are from VASP's projections on the atoms.

| Band | Level (eV) | Filling | Atoms spanned | Largest shares |
|---|---|---|---|---|
| 329 | 0.05 | 1.00 | 14.6 | C7 11%, C17 11%, C9 9% |
| 330 | 0.60 | 0.00 | 6.6 | C8 25%, C6 20%, S107 16% |

E_defect − E_perfect = −1018.7016 − (−1021.2124) = 2.511 eV.

With the second sampling of k the same atoms gave this.

```
   1 F= -.10193116E+04 E0= -.10193116E+04  d E =-.455997E-20
```

There the difference is −1019.3116 − (−1021.8253) = 2.514 eV. The error bar is √(0.003² + 0.006²), which is rounded to 0.01 eV.

Against the pure elements, with E_F = 0, E_f = 2.511 + (−13.785) − (−14.159) = 2.88 ± 0.01 eV. It becomes 2.88 + (−1.50) − (0.18) = 1.20 eV when F-rich and 2.88 + (−0.97) − (0.18) = 1.74 eV when F-poor.

##### Charge −1

VASP printed this energy after each step of the relaxation, in eV, and then these last iterations.

```
   1 F= -.10159064E+04 E0= -.10159019E+04  d E =-.894967E-02  mag=     1.0000
   1 F= -.10164645E+04 E0= -.10164617E+04  d E =-.101646E+04  mag=     1.0000
   2 F= -.10168808E+04 E0= -.10168808E+04  d E =-.101688E+04  mag=     1.0000
   3 F= -.10160923E+04 E0= -.10160923E+04  d E =-.101609E+04  mag=     1.0000
   4 F= -.10171299E+04 E0= -.10171299E+04  d E =-.101713E+04  mag=     1.0000
   5 F= -.10173923E+04 E0= -.10173923E+04  d E =-.101739E+04  mag=     1.0000
   6 F= -.10177433E+04 E0= -.10177433E+04  d E =-.101774E+04  mag=     1.0000
   7 F= -.10174775E+04 E0= -.10174775E+04  d E =-.101748E+04  mag=     1.0000
   8 F= -.10179477E+04 E0= -.10179477E+04  d E =-.101795E+04  mag=     1.0000
   9 F= -.10180237E+04 E0= -.10180237E+04  d E =-.101802E+04  mag=     1.0000
  10 F= -.10169377E+04 E0= -.10169377E+04  d E =-.101694E+04  mag=     1.0000
  11 F= -.10180265E+04 E0= -.10180265E+04  d E =-.101803E+04  mag=     1.0000
  12 F= -.10177451E+04 E0= -.10177451E+04  d E =-.101775E+04  mag=     1.0000
  13 F= -.10181813E+04 E0= -.10181813E+04  d E =-.101818E+04  mag=     1.0000
  14 F= -.10176255E+04 E0= -.10176255E+04  d E =-.101763E+04  mag=     1.0000
  15 F= -.10182790E+04 E0= -.10182790E+04  d E =-.101828E+04  mag=     1.0000
  16 F= -.10181834E+04 E0= -.10181834E+04  d E =-.101818E+04  mag=     1.0000
  17 F= -.10183273E+04 E0= -.10183273E+04  d E =-.101833E+04  mag=     1.0000
  18 F= -.10182222E+04 E0= -.10182222E+04  d E =-.101822E+04  mag=     1.0000
  19 F= -.10183601E+04 E0= -.10183601E+04  d E =-.101836E+04  mag=     1.0000
  20 F= -.10183480E+04 E0= -.10183480E+04  d E =-.101835E+04  mag=     1.0000
  21 F= -.10183106E+04 E0= -.10183106E+04  d E =-.101831E+04  mag=     1.0000
  22 F= -.10183767E+04 E0= -.10183767E+04  d E =-.101838E+04  mag=     1.0000
  23 F= -.10183760E+04 E0= -.10183760E+04  d E =-.101838E+04  mag=     1.0000
  24 F= -.10183303E+04 E0= -.10183303E+04  d E =-.101833E+04  mag=     1.0000
  25 F= -.10183973E+04 E0= -.10183973E+04  d E =-.101840E+04  mag=     1.0000
  26 F= -.10183976E+04 E0= -.10183976E+04  d E =-.101840E+04  mag=     1.0000
  27 F= -.10183748E+04 E0= -.10183748E+04  d E =-.101837E+04  mag=     1.0000
  28 F= -.10184036E+04 E0= -.10184036E+04  d E =-.101840E+04  mag=     1.0000
  29 F= -.10183823E+04 E0= -.10183823E+04  d E =-.101838E+04  mag=     1.0000
  30 F= -.10184045E+04 E0= -.10184045E+04  d E =-.101840E+04  mag=     1.0000
  31 F= -.10183983E+04 E0= -.10183983E+04  d E =-.101840E+04  mag=     1.0000
  32 F= -.10183925E+04 E0= -.10183925E+04  d E =-.101839E+04  mag=     1.0000
  33 F= -.10183754E+04 E0= -.10183754E+04  d E =-.101838E+04  mag=     1.0000
  34 F= -.10183766E+04 E0= -.10183766E+04  d E =-.101838E+04  mag=     1.0000
  35 F= -.10183350E+04 E0= -.10183350E+04  d E =-.101834E+04  mag=     1.0000
   1 F= -.10183770E+04 E0= -.10183770E+04  d E =-.634644E-42  mag=     1.0000
   1 F= -.10184049E+04 E0= -.10184049E+04  d E =-.224660E-38  mag=     1.0000

       N       E                     dE             d eps       ncg     rms          rms(c)
DAV:   1    -0.101840485833E+04   -0.10184E+04   -0.37273E-04   784   0.396E-02    0.133E-02
DAV:   2    -0.101840486805E+04   -0.97154E-05   -0.70309E-05   768   0.152E-02    0.168E-02
DAV:   3    -0.101840486842E+04   -0.37260E-06   -0.24362E-05   736   0.745E-03
   1 F= -.10184049E+04 E0= -.10184049E+04  d E =-.224660E-38  mag=     1.0000

  free  energy   TOTEN  =     -1018.40486842 eV
  energy  without entropy=    -1018.40486842  energy(sigma->0) =    -1018.40486842
```

It has 1 electron more than the nominal charges would give. It started from the perfect crystal's positions, with the bonds round one or two ions bent to hold the extra charge, slightly shaken. In 38 steps F fell by 2.50 eV, E0 ended at −1018.4049 eV, and the largest force ended at 0.325 eV/Å. The cell's moment is 1.00 μB.

Its atoms are C 1 to 20, N 21 to 60, F 61 to 100, Si 101 to 106, S 107 to 110, Ge 111 to 115 and Se 116 to 120. These are the relaxed atoms nearest to the defect, and any others that moved far or hold much spin, with the moments that VASP found in their spheres.

| Atom | From the defect (Å) | Offset x, y, z (Å) | Moved (Å) | Moment (μB) |
|---|---|---|---|---|
| Se118 (the defect's) | 0.00 | 0.00 0.00 0.00 | 0.56 | 0.24 |
| F85 | 1.81 | −1.05 0.33 −1.44 | 0.95 | 0.01 |
| Se119 | 2.32 | 1.96 −0.53 −1.11 | 0.15 | −0.01 |
| F92 | 2.42 | 1.00 −0.17 2.20 | 0.97 | 0.00 |
| Se120 | 2.84 | −0.66 −2.76 −0.09 | 0.16 | 0.38 |
| N49 | 3.21 | 2.06 2.45 0.00 | 0.43 | 0.01 |
| C6 | 3.32 | 1.71 −2.28 −1.71 | 0.12 | 0.01 |
| N45 | 3.44 | −1.06 2.95 1.44 | 0.07 | 0.00 |
| C5 | 3.47 | 0.69 −3.12 −1.35 | 0.11 | −0.01 |
| N55 | 3.88 | 1.68 3.50 −0.07 | 0.13 | 0.01 |
| F100 | 3.89 | 1.23 1.97 3.11 | 0.22 | 0.00 |
| Si105 | 3.98 | 2.07 0.61 3.34 | 0.43 | 0.00 |
| N31 | 4.02 | −1.95 2.82 2.09 | 0.09 | 0.00 |
| F82 | 4.05 | 3.30 0.25 2.34 | 0.42 | 0.00 |
| F84 | 4.72 | 1.61 −0.50 4.41 | 0.33 | 0.00 |
| F88 | 5.55 | 3.08 1.35 4.41 | 0.33 | 0.00 |

These pairs are much closer than any of their kind in the perfect crystal: Se–Se at 2.32 Å and Se–Se at 2.84 Å.

VASP's levels round the last filled one were these, in eV.

```
 spin component 1
 k-point     1 :       0.2300   -0.2720    0.5000
  band No.  band energies     occupation
    325      -1.7111      1.00000
    326      -1.4941      1.00000
    327      -1.4228      1.00000
    328      -0.8083      1.00000
    329      -0.0823      1.00000
    330       0.0301      1.00000
    331       0.6437      0.00000
    332       0.9195      0.00000
    333       1.2863      0.00000
    334       2.0473      0.00000
    335       2.1310      0.00000
    336       2.5155      0.00000
 spin component 2
 k-point     1 :       0.2300   -0.2720    0.5000
  band No.  band energies     occupation
    324      -1.8826      1.00000
    325      -1.7109      1.00000
    326      -1.4929      1.00000
    327      -1.4225      1.00000
    328      -0.6588      1.00000
    329       0.0301      1.00000
    330       0.6409      0.00000
    331       0.8904      0.00000
    332       1.1956      0.00000
    333       1.2871      0.00000
    334       2.0533      0.00000
    335       2.2370      0.00000
```

The mean potential at the atoms differs from the perfect cell's so that −0.041 eV is added to each, and the perfect cell's highest filled level, 0.060 eV, is taken away. The shares are from VASP's projections on the atoms.

| Spin | Band | Level (eV) | Filling | Atoms spanned | Largest shares |
|---|---|---|---|---|---|
| up | 330 | −0.07 | 1.00 | 14.6 | C7 11%, C17 11%, C9 9% |
| up | 331 | 0.54 | 0.00 | 5.4 | C18 29%, C16 22%, S109 18% |
| down | 329 | −0.07 | 1.00 | 14.6 | C7 11%, C17 11%, C9 9% |
| down | 330 | 0.54 | 0.00 | 5.5 | C18 29%, C16 22%, S109 18% |

VASP's potentials at the atoms were these, in eV.

```
       1 -58.1614       2 -57.1747       3 -57.0414       4 -58.0502       5 -57.7285
       6 -57.5692       7 -57.5598       8 -60.0530       9 -56.8684      10 -59.2370
      11 -57.9895      12 -57.0113      13 -57.0149      14 -58.1546      15 -58.2996
      16 -58.1874      17 -57.6790      18 -60.3185      19 -56.9219      20 -59.2742
      21 -73.8744      22 -72.1420      23 -73.6959      24 -73.5500      25 -73.4527
      26 -73.6083      27 -73.8758      28 -73.5940      29 -74.5339      30 -73.4617
      31 -74.1864      32 -73.4406      33 -73.3108      34 -73.6633      35 -74.5023
      36 -73.7216      37 -73.7028      38 -73.7441      39 -73.3153      40 -72.7093
      41 -74.2644      42 -72.1834      43 -73.4266      44 -73.6449      45 -74.1822
      46 -73.5031      47 -74.2611      48 -73.4838      49 -73.9383      50 -73.4088
      51 -73.4514      52 -73.3888      53 -73.3533      54 -73.5669      55 -73.9298
      56 -73.6307      57 -73.4415      58 -73.6540      59 -73.3585      60 -72.7557
      61 -85.2705      62 -85.8679      63 -85.1897      64 -85.7779      65 -84.7406
      66 -85.3359      67 -84.7697      68 -85.7378      69 -84.1229      70 -83.8803
      71 -84.7215      72 -84.9572      73 -85.1244      74 -84.3093      75 -85.0041
      76 -84.5943      77 -85.5451      78 -86.8284      79 -85.1744      80 -85.7659
      81 -85.1415      82 -83.6855      83 -85.1881      84 -83.7149      85 -84.4835
      86 -85.2468      87 -84.4272      88 -82.8253      89 -84.3342      90 -83.7603
      91 -84.3333      92 -83.3193      93 -85.2219      94 -84.3347      95 -85.0059
      96 -84.3648      97 -85.3278      98 -86.5460      99 -85.2055     100 -83.6718
     101 -94.0103     102 -94.4676     103 -93.6909     104 -93.8880     105 -92.5804
     106 -93.7092     107 -95.0134     108 -95.9036     109 -95.2431     110 -95.7351
     111 -41.4375     112 -41.9063     113 -42.1489     114 -41.6718     115 -41.6051
     116 -63.8239     117 -63.5498     118 -64.5203     119 -63.6847     120 -62.3835
```

F88, 5.5 Å away, lies 2.8 V from the far atoms' median. So the alignment leaves out F88.

The point-charge model gives +0.352 eV for the images. Beyond 4.85 Å the 94 remaining far atoms' potentials differ from the model's by −0.055 V, with a scatter of 0.206 V. So E_corr = 0.352 − (−1)(−0.055) = +0.297 eV.

E_defect − E_perfect = −1018.4049 − (−1021.2124) = 2.808 eV.

With the second sampling of k the same atoms gave this.

```
   1 F= -.10189905E+04 E0= -.10189905E+04  d E =-.248121E-33  mag=     1.0000
```

There the difference is −1018.9905 − (−1021.8253) = 2.835 eV. The error bar is √(0.027² + 0.206² + 0.006²), which is rounded to 0.21 eV.

Against the pure elements, with E_F = 0, E_f = 2.808 + (0.297) + (−13.785) − (−14.159) + (−1)(−0.027) = 3.50 ± 0.21 eV. It becomes 3.50 + (−1.50) − (0.18) = 1.82 eV when F-rich and 3.50 + (−0.97) − (0.18) = 2.36 eV when F-poor.

##### Charge −2

VASP printed this energy after each step of the relaxation, in eV, and then these last iterations.

```
   1 F= -.10136231E+04 E0= -.10136154E+04  d E =-.153558E-01
   1 F= -.10147961E+04 E0= -.10147882E+04  d E =-.101480E+04
   2 F= -.10155327E+04 E0= -.10155323E+04  d E =-.101553E+04
   3 F= -.10151137E+04 E0= -.10151137E+04  d E =-.101511E+04
   4 F= -.10156969E+04 E0= -.10156896E+04  d E =-.101570E+04
   5 F= -.10160640E+04 E0= -.10160591E+04  d E =-.101606E+04
   6 F= -.10165380E+04 E0= -.10165380E+04  d E =-.101654E+04
   7 F= -.10158031E+04 E0= -.10158031E+04  d E =-.101580E+04
   8 F= -.10167977E+04 E0= -.10167962E+04  d E =-.101680E+04
   9 F= -.10169664E+04 E0= -.10169664E+04  d E =-.101697E+04
  10 F= -.10172589E+04 E0= -.10172589E+04  d E =-.101726E+04
  11 F= -.10166553E+04 E0= -.10166553E+04  d E =-.101666E+04
  12 F= -.10175637E+04 E0= -.10175637E+04  d E =-.101756E+04
  13 F= -.10173963E+04 E0= -.10173963E+04  d E =-.101740E+04
  14 F= -.10177378E+04 E0= -.10177378E+04  d E =-.101774E+04
  15 F= -.10177743E+04 E0= -.10177743E+04  d E =-.101777E+04
  16 F= -.10172918E+04 E0= -.10172918E+04  d E =-.101729E+04
  17 F= -.10178001E+04 E0= -.10178001E+04  d E =-.101780E+04
  18 F= -.10174553E+04 E0= -.10174553E+04  d E =-.101746E+04
  19 F= -.10177422E+04 E0= -.10177422E+04  d E =-.101774E+04
  20 F= -.10179142E+04 E0= -.10179142E+04  d E =-.101791E+04
  21 F= -.10179389E+04 E0= -.10179389E+04  d E =-.101794E+04
  22 F= -.10178345E+04 E0= -.10178345E+04  d E =-.101783E+04
  23 F= -.10179801E+04 E0= -.10179801E+04  d E =-.101798E+04
  24 F= -.10179203E+04 E0= -.10179203E+04  d E =-.101792E+04
  25 F= -.10180076E+04 E0= -.10180076E+04  d E =-.101801E+04
  26 F= -.10180013E+04 E0= -.10180013E+04  d E =-.101800E+04
  27 F= -.10179704E+04 E0= -.10179704E+04  d E =-.101797E+04
  28 F= -.10180234E+04 E0= -.10180234E+04  d E =-.101802E+04
  29 F= -.10179705E+04 E0= -.10179705E+04  d E =-.101797E+04
  30 F= -.10180411E+04 E0= -.10180411E+04  d E =-.101804E+04
  31 F= -.10180393E+04 E0= -.10180393E+04  d E =-.101804E+04
  32 F= -.10180258E+04 E0= -.10180258E+04  d E =-.101803E+04
  33 F= -.10180374E+04 E0= -.10180374E+04  d E =-.101804E+04
  34 F= -.10179952E+04 E0= -.10179952E+04  d E =-.101800E+04
  35 F= -.10180582E+04 E0= -.10180582E+04  d E =-.101806E+04
  36 F= -.10180663E+04 E0= -.10180663E+04  d E =-.101807E+04
  37 F= -.10180484E+04 E0= -.10180484E+04  d E =-.101805E+04
  38 F= -.10180709E+04 E0= -.10180709E+04  d E =-.101807E+04
  39 F= -.10180045E+04 E0= -.10180045E+04  d E =-.101800E+04
  40 F= -.10180839E+04 E0= -.10180839E+04  d E =-.101808E+04
  41 F= -.10180865E+04 E0= -.10180865E+04  d E =-.101809E+04
  42 F= -.10180789E+04 E0= -.10180789E+04  d E =-.101808E+04
  43 F= -.10180817E+04 E0= -.10180817E+04  d E =-.101808E+04
  44 F= -.10180614E+04 E0= -.10180614E+04  d E =-.101806E+04
  45 F= -.10181023E+04 E0= -.10181023E+04  d E =-.101810E+04
  46 F= -.10181194E+04 E0= -.10181194E+04  d E =-.101812E+04
  47 F= -.10181306E+04 E0= -.10181306E+04  d E =-.101813E+04
  48 F= -.10181268E+04 E0= -.10181268E+04  d E =-.101813E+04
  49 F= -.10181397E+04 E0= -.10181397E+04  d E =-.101814E+04
  50 F= -.10181308E+04 E0= -.10181308E+04  d E =-.101813E+04
  51 F= -.10181308E+04 E0= -.10181308E+04  d E =-.101813E+04
  52 F= -.10180964E+04 E0= -.10180964E+04  d E =-.101810E+04
  53 F= -.10181655E+04 E0= -.10181655E+04  d E =-.101817E+04
  54 F= -.10181343E+04 E0= -.10181343E+04  d E =-.101813E+04
  55 F= -.10181778E+04 E0= -.10181778E+04  d E =-.101818E+04
  56 F= -.10181674E+04 E0= -.10181674E+04  d E =-.101817E+04
  57 F= -.10181722E+04 E0= -.10181722E+04  d E =-.101817E+04
  58 F= -.10181516E+04 E0= -.10181516E+04  d E =-.101815E+04
  59 F= -.10181846E+04 E0= -.10181846E+04  d E =-.101818E+04
   1 F= -.10181845E+04 E0= -.10181845E+04  d E =-.126483E-24

       N       E                     dE             d eps       ncg     rms          rms(c)
DAV:   1    -0.101818455087E+04   -0.10182E+04   -0.18674E-03   672   0.143E-01    0.700E-02
DAV:   2    -0.101818443572E+04    0.11515E-03   -0.50180E-04   448   0.787E-02    0.342E-02
DAV:   3    -0.101818446266E+04   -0.26933E-04   -0.71975E-04   528   0.655E-02    0.314E-02
DAV:   4    -0.101818446182E+04    0.83477E-06   -0.10317E-04   368   0.368E-02
   1 F= -.10181845E+04 E0= -.10181845E+04  d E =-.126483E-24

  free  energy   TOTEN  =     -1018.18446182 eV
  energy  without entropy=    -1018.18446182  energy(sigma->0) =    -1018.18446182
```

It started from the perfect crystal's positions, slightly shaken. In 61 steps F fell by 4.56 eV, E0 ended at −1018.1845 eV, and the largest force ended at 0.465 eV/Å. The relaxation hadn't ended, with about 0.12 eV still to gain, so the energy is an upper bound. Its electrons are even in number, and this run had no unpaired spins.

Its atoms are C 1 to 20, N 21 to 60, F 61 to 100, Si 101 to 106, S 107 to 110, Ge 111 to 115 and Se 116 to 120. These are the relaxed atoms nearest to the defect, and any others that moved far.

| Atom | From the defect (Å) | Offset x, y, z (Å) | Moved (Å) |
|---|---|---|---|
| Se118 (the defect's) | 0.00 | 0.00 0.00 0.00 | 0.61 |
| F85 | 1.83 | −1.15 0.56 −1.31 | 0.71 |
| Se120 | 2.25 | 0.01 −2.24 −0.17 | 0.65 |
| F92 | 2.85 | 1.58 0.04 2.38 | 1.43 |
| N45 | 3.35 | −0.72 3.06 1.17 | 0.18 |
| Se119 | 3.36 | 3.15 −0.54 −1.06 | 0.91 |
| C5 | 3.42 | 1.38 −2.76 −1.47 | 0.50 |
| N49 | 3.57 | 2.46 2.59 −0.07 | 0.58 |
| C6 | 3.68 | 2.47 −1.99 −1.87 | 0.52 |
| F62 | 3.79 | −3.10 0.49 2.13 | 0.19 |
| N31 | 3.86 | −1.55 2.98 1.90 | 0.23 |
| N47 | 4.00 | −2.81 −2.43 1.48 | 0.17 |
| N55 | 4.13 | 2.05 3.55 −0.44 | 0.23 |
| F78 | 4.25 | −1.77 3.47 −1.68 | 0.14 |
| C8 | 4.66 | 1.17 −4.03 −2.02 | 0.45 |
| F82 | 4.89 | 3.84 0.40 3.00 | 1.10 |
| F98 | 4.95 | 0.14 −4.72 −1.47 | 0.49 |
| F84 | 5.03 | 1.78 −0.23 4.70 | 0.61 |
| F90 | 5.95 | 4.33 −1.20 −3.91 | 0.54 |
| F88 | 6.10 | 3.24 1.60 4.92 | 0.67 |
| F65 | 6.11 | 5.98 1.04 −0.68 | 0.45 |
| N53 | 6.11 | −0.85 0.29 6.04 | 0.34 |
| S107 | 6.12 | 2.05 −4.80 −3.20 | 0.30 |
| F91 | 6.73 | 1.17 2.15 6.27 | 0.50 |

These pairs are much closer than any of their kind in the perfect crystal: Se–Se at 2.25 Å.

VASP's levels round the last filled one were these, in eV.

```
 k-point     1 :       0.2300   -0.2720    0.5000
  band No.  band energies     occupation
    325      -1.5579      2.00000
    326      -1.3073      2.00000
    327      -1.0210      2.00000
    328      -0.2277      2.00000
    329      -0.1801      2.00000
    330       0.4961      2.00000
    331       0.8017      0.00000
    332       1.0773      0.00000
    333       1.7376      0.00000
    334       2.2087      0.00000
    335       2.4431      0.00000
    336       2.5605      0.00000
```

The mean potential at the atoms differs from the perfect cell's so that −0.041 eV is added to each, and the perfect cell's highest filled level, 0.060 eV, is taken away. The shares are from VASP's projections on the atoms.

| Band | Level (eV) | Filling | Atoms spanned | Largest shares |
|---|---|---|---|---|
| 330 | 0.39 | 1.00 | 2.9 | Se119 56%, Se118 16%, Ge111 7% |
| 331 | 0.70 | 0.00 | 5.8 | C18 29%, C16 21%, S109 17% |

The orbital that holds the electron, or part of it, spans 2.9 atoms and lies near the conduction band's edge, so the electron has gone to the band. From this start the defect doesn't localise that carrier, so this isn't counted as a charge state of its own. The carrier is taken as free, which leaves out any weaker binding.

##### Its transition levels

Its lowest states cross where E_F = (3.50 − (2.88))/1 = 0.62 eV, from 0 to −1.

#### The Se-on-C antisite, on site C6

##### Charge 0

VASP printed this energy after each step of the relaxation, in eV, and then these last iterations.

```
   1 F= -.10199517E+04 E0= -.10199517E+04  d E =-.565659E-32
   1 F= -.10237453E+04 E0= -.10237442E+04  d E =-.102375E+04
   2 F= -.10240416E+04 E0= -.10240416E+04  d E =-.102404E+04
   3 F= -.10232299E+04 E0= -.10232299E+04  d E =-.102323E+04
   4 F= -.10245958E+04 E0= -.10245958E+04  d E =-.102460E+04
   5 F= -.10246104E+04 E0= -.10246104E+04  d E =-.102461E+04
   6 F= -.10244394E+04 E0= -.10244394E+04  d E =-.102444E+04
   7 F= -.10250399E+04 E0= -.10250399E+04  d E =-.102504E+04
   8 F= -.10240499E+04 E0= -.10240499E+04  d E =-.102405E+04
   9 F= -.10252377E+04 E0= -.10252377E+04  d E =-.102524E+04
  10 F= -.10243516E+04 E0= -.10243516E+04  d E =-.102435E+04
  11 F= -.10251100E+04 E0= -.10251100E+04  d E =-.102511E+04
  12 F= -.10253502E+04 E0= -.10253502E+04  d E =-.102535E+04
  13 F= -.10253439E+04 E0= -.10253439E+04  d E =-.102534E+04
  14 F= -.10250607E+04 E0= -.10250607E+04  d E =-.102506E+04
  15 F= -.10254197E+04 E0= -.10254197E+04  d E =-.102542E+04
  16 F= -.10252728E+04 E0= -.10252728E+04  d E =-.102527E+04
  17 F= -.10254546E+04 E0= -.10254546E+04  d E =-.102545E+04
  18 F= -.10254095E+04 E0= -.10254095E+04  d E =-.102541E+04
  19 F= -.10254728E+04 E0= -.10254728E+04  d E =-.102547E+04
  20 F= -.10254790E+04 E0= -.10254790E+04  d E =-.102548E+04
  21 F= -.10254316E+04 E0= -.10254316E+04  d E =-.102543E+04
  22 F= -.10255002E+04 E0= -.10255002E+04  d E =-.102550E+04
  23 F= -.10254770E+04 E0= -.10254770E+04  d E =-.102548E+04
  24 F= -.10255170E+04 E0= -.10255170E+04  d E =-.102552E+04
  25 F= -.10255341E+04 E0= -.10255341E+04  d E =-.102553E+04
  26 F= -.10255253E+04 E0= -.10255253E+04  d E =-.102553E+04
  27 F= -.10255367E+04 E0= -.10255367E+04  d E =-.102554E+04
  28 F= -.10254460E+04 E0= -.10254460E+04  d E =-.102545E+04
  29 F= -.10255242E+04 E0= -.10255242E+04  d E =-.102552E+04
  30 F= -.10255160E+04 E0= -.10255160E+04  d E =-.102552E+04
  31 F= -.10255091E+04 E0= -.10255091E+04  d E =-.102551E+04
  32 F= -.10254989E+04 E0= -.10254989E+04  d E =-.102550E+04
   1 F= -.10254988E+04 E0= -.10254988E+04  d E =-.773056E-22
   1 F= -.10255367E+04 E0= -.10255367E+04  d E =-.132308E-18

       N       E                     dE             d eps       ncg     rms          rms(c)
...
DAV:   8    -0.102553807924E+04    0.15204E-02   -0.22262E-02   928   0.511E-01    0.189E-01
DAV:   9    -0.102553768941E+04    0.38983E-03   -0.50814E-03   768   0.210E-01    0.127E-01
DAV:  10    -0.102553728523E+04    0.40418E-03   -0.22499E-03   736   0.160E-01    0.932E-02
DAV:  11    -0.102553664357E+04    0.64165E-03   -0.29635E-03   792   0.237E-01    0.505E-02
DAV:  12    -0.102553676736E+04   -0.12379E-03   -0.30474E-03   664   0.139E-01    0.643E-02
DAV:  13    -0.102553673751E+04    0.29848E-04   -0.14828E-04   408   0.332E-02
   1 F= -.10255367E+04 E0= -.10255367E+04  d E =-.132308E-18

  free  energy   TOTEN  =     -1025.53673751 eV
  energy  without entropy=    -1025.53673751  energy(sigma->0) =    -1025.53673751
```

At this charge every ion could keep its nominal one. It started from PET-MAD's structure, slightly shaken. In 35 steps F fell by 5.59 eV, E0 ended at −1025.5367 eV, and the largest force ended at 0.823 eV/Å. Its electrons are even in number, and this run had no unpaired spins.

Its atoms are C 1 to 19, N 20 to 59, F 60 to 99, Si 100 to 105, S 106 to 109, Ge 110 to 115 and Se 116 to 120. These are the relaxed atoms nearest to the defect, and any others that moved far.

| Atom | From the defect (Å) | Offset x, y, z (Å) | Moved (Å) |
|---|---|---|---|
| Se118 (the defect's) | 0.00 | 0.00 0.00 0.00 | 0.90 |
| C15 | 1.88 | −1.49 −1.14 0.13 | 0.36 |
| Se116 | 2.39 | −1.11 2.06 −0.51 | 1.22 |
| Ge113 | 2.73 | 0.73 −1.09 −2.39 | 0.43 |
| C17 | 2.82 | −1.60 −2.23 −0.66 | 0.34 |
| F69 | 3.01 | 0.79 0.58 −2.85 | 1.22 |
| F93 | 3.09 | 2.24 −1.44 −1.57 | 0.65 |
| Ge112 | 3.26 | −2.60 1.54 1.21 | 0.38 |
| Se117 | 3.28 | −2.85 −0.78 1.42 | 0.44 |
| N46 | 3.42 | 1.20 −0.47 3.17 | 0.43 |
| N40 | 3.44 | 0.17 −0.86 3.33 | 0.32 |
| S108 | 3.50 | −0.70 −2.78 −2.02 | 0.36 |
| F76 | 3.52 | −1.99 0.03 −2.90 | 0.38 |
| N54 | 3.57 | 1.11 −3.16 1.24 | 0.09 |
| F71 | 4.14 | −2.16 2.15 2.80 | 0.34 |
| F88 | 4.50 | 1.17 −1.76 −3.97 | 1.25 |
| N37 | 4.74 | 0.00 3.45 −3.25 | 0.47 |
| F64 | 4.86 | −4.07 2.45 1.00 | 0.74 |
| N35 | 4.96 | 0.95 3.91 −2.90 | 0.34 |
| N28 | 4.99 | −0.19 4.70 1.68 | 0.83 |
| F96 | 5.03 | 4.06 0.55 −2.92 | 0.34 |
| F65 | 5.23 | −3.02 2.27 −3.62 | 0.34 |
| F98 | 5.65 | −1.48 −1.82 −5.13 | 0.43 |
| F72 | 5.79 | 2.67 0.74 −5.08 | 0.53 |

These pairs are much closer than any of their kind in the perfect crystal: Se–Se at 2.39 Å.

VASP's levels round the last filled one were these, in eV.

```
 k-point     1 :       0.2300   -0.2720    0.5000
  band No.  band energies     occupation
    324      -1.6341      2.00000
    325      -1.5558      2.00000
    326      -1.3667      2.00000
    327      -1.2420      2.00000
    328      -0.9904      2.00000
    329       0.1619      2.00000
    330       0.7544      0.00000
    331       1.3124      0.00000
    332       1.3848      0.00000
    333       1.9228      0.00000
    334       2.1272      0.00000
    335       2.1901      0.00000
```

The mean potential at the atoms differs from the perfect cell's so that −0.077 eV is added to each, and the perfect cell's highest filled level, 0.060 eV, is taken away. The shares are from VASP's projections on the atoms.

| Band | Level (eV) | Filling | Atoms spanned | Largest shares |
|---|---|---|---|---|
| 329 | 0.03 | 1.00 | 14.5 | C16 12%, C7 11%, C18 9% |
| 330 | 0.62 | 0.00 | 5.8 | C8 28%, C6 21%, S106 17% |

E_defect − E_perfect = −1025.5367 − (−1021.2124) = −4.324 eV.

With the second sampling of k the same atoms gave this.

```
   1 F= -.10261371E+04 E0= -.10261371E+04  d E =-.137636E-14
```

There the difference is −1026.1372 − (−1021.8253) = −4.312 eV. The error bar is √(0.013² + 0.006²), which is rounded to 0.02 eV.

Against the pure elements, with E_F = 0, E_f = −4.324 + (−9.865) − (−14.159) = −0.03 ± 0.02 eV. It becomes −0.03 + (0.18) − (0.18) = −0.03 eV when F-rich and −0.03 + (0.18) − (0.18) = −0.03 eV when F-poor.

#### The Se-on-S antisite, on site S2

##### Charge +2, started with one Se oxidised by two

VASP printed this energy after each step of the relaxation, in eV, and then these last iterations.

```
   1 F= -.99231196E+03 E0= -.99230668E+03  d E =-.105571E-01
   1 F= -.10053962E+04 E0= -.10053889E+04  d E =-.100540E+04
   2 F= -.10183367E+04 E0= -.10183302E+04  d E =-.101834E+04
   3 F= -.10194191E+04 E0= -.10194115E+04  d E =-.101942E+04
   4 F= -.10183237E+04 E0= -.10183237E+04  d E =-.101832E+04
   1 F= -.10221627E+04 E0= -.10221555E+04  d E =-.143774E-01
   1 F= -.10237498E+04 E0= -.10237429E+04  d E =-.137710E-01
   1 F= -.10216797E+04 E0= -.10216724E+04  d E =-.146775E-01
   1 F= -.10245372E+04 E0= -.10245298E+04  d E =-.147429E-01
   1 F= -.10253876E+04 E0= -.10253829E+04  d E =-.931029E-02
   1 F= -.10247415E+04 E0= -.10247365E+04  d E =-.998023E-02
   1 F= -.10256786E+04 E0= -.10256746E+04  d E =-.816603E-02
   1 F= -.10254231E+04 E0= -.10254204E+04  d E =-.528514E-02
   1 F= -.10258375E+04 E0= -.10258325E+04  d E =-.988984E-02
   1 F= -.10254401E+04 E0= -.10254358E+04  d E =-.846814E-02
   1 F= -.10259270E+04 E0= -.10259270E+04  d E =-.133776E-04
   1 F= -.10258673E+04 E0= -.10258628E+04  d E =-.898237E-02
   1 F= -.10259597E+04 E0= -.10259560E+04  d E =-.748324E-02
   1 F= -.10259049E+04 E0= -.10258974E+04  d E =-.148743E-01
   1 F= -.10259865E+04 E0= -.10259833E+04  d E =-.640115E-02
   1 F= -.10259543E+04 E0= -.10259505E+04  d E =-.753469E-02
   1 F= -.10260220E+04 E0= -.10260183E+04  d E =-.741095E-02
   1 F= -.10259627E+04 E0= -.10259597E+04  d E =-.600038E-02
   1 F= -.10260298E+04 E0= -.10260258E+04  d E =-.800341E-02
   1 F= -.10260201E+04 E0= -.10260164E+04  d E =-.750820E-02
   1 F= -.10260203E+04 E0= -.10260162E+04  d E =-.819388E-02
   1 F= -.10259369E+04 E0= -.10259325E+04  d E =-.890505E-02
   1 F= -.10260464E+04 E0= -.10260406E+04  d E =-.116083E-01
   1 F= -.10260384E+04 E0= -.10260344E+04  d E =-.791625E-02
   1 F= -.10260449E+04 E0= -.10260393E+04  d E =-.111043E-01
   1 F= -.10260227E+04 E0= -.10260177E+04  d E =-.994860E-02
   1 F= -.10260618E+04 E0= -.10260600E+04  d E =-.352825E-02
   1 F= -.10260535E+04 E0= -.10260503E+04  d E =-.626672E-02
   1 F= -.10260687E+04 E0= -.10260685E+04  d E =-.479434E-03
   1 F= -.10260435E+04 E0= -.10260396E+04  d E =-.763300E-02
   1 F= -.10260710E+04 E0= -.10260660E+04  d E =-.990853E-02
   1 F= -.10260598E+04 E0= -.10260557E+04  d E =-.813962E-02
   1 F= -.10260741E+04 E0= -.10260719E+04  d E =-.438101E-02

       N       E                     dE             d eps       ncg     rms          rms(c)
DAV:   1    -0.102607459361E+04   -0.10261E+04   -0.35806E-03   392   0.841E-02    0.212E-01
DAV:   2    -0.102607417911E+04    0.41450E-03   -0.44606E-04   376   0.395E-02    0.199E-01
DAV:   3    -0.102607409215E+04    0.86958E-04   -0.14354E-04   376   0.187E-02
   1 F= -.10260741E+04 E0= -.10260719E+04  d E =-.438101E-02

  free  energy   TOTEN  =     -1026.07409215 eV
  energy  without entropy=    -1026.06971114  energy(sigma->0) =    -1026.07190164
```

It started from the atoms of charge 0, with that cation's neighbours drawn in. In 38 steps F fell by 33.76 eV, E0 ended at −1026.0719 eV, and the largest force ended at 0.864 eV/Å. Its electrons are even in number, and this run had no unpaired spins.

Its atoms are C 1 to 20, N 21 to 60, F 61 to 100, Si 101 to 106, S 107 to 109, Ge 110 to 115 and Se 116 to 120. These are the relaxed atoms nearest to the defect, and any others that moved far.

| Atom | From the defect (Å) | Offset x, y, z (Å) | Moved (Å) |
|---|---|---|---|
| Se118 (the defect's) | 0.00 | 0.00 0.00 0.00 | 0.19 |
| C7 | 1.86 | 1.30 −0.62 1.18 | 0.07 |
| C11 | 1.91 | −1.27 −0.76 1.21 | 0.03 |
| C4 | 2.77 | 0.72 −1.23 2.38 | 0.04 |
| C12 | 2.78 | −0.67 −1.38 2.32 | 0.03 |
| C19 | 2.90 | −2.63 −0.65 1.04 | 0.06 |
| C3 | 2.90 | 2.65 −0.57 1.03 | 0.05 |
| N47 | 3.27 | −2.64 0.26 −1.92 | 0.46 |
| N51 | 3.28 | 0.35 −2.74 −1.78 | 0.16 |
| F84 | 3.30 | 1.98 2.62 0.33 | 0.11 |
| N21 | 3.32 | 2.68 −0.01 −1.96 | 0.18 |
| N59 | 3.40 | −0.43 2.35 2.42 | 0.11 |
| F92 | 3.58 | 0.83 2.68 −2.23 | 0.24 |
| N25 | 4.00 | 1.16 −2.89 −2.51 | 0.24 |
| N41 | 4.37 | −3.64 0.35 −2.39 | 0.47 |

VASP's levels round the last filled one were these, in eV.

```
 k-point     1 :       0.2300   -0.2720    0.5000
  band No.  band energies     occupation
    322      -2.1212      2.00000
    323      -2.0598      2.00000
    324      -2.0134      2.00000
    325      -1.9927      2.00000
    326      -1.0287      2.00000
    327      -0.9385      1.92981
    328      -0.8873      0.07019
    329      -0.1738      0.00000
    330       1.2338      0.00000
    331       1.2570      0.00000
    332       1.6952      0.00000
    333       1.9362      0.00000
```

The mean potential at the atoms differs from the perfect cell's so that +0.101 eV is added to each, and the perfect cell's highest filled level, 0.060 eV, is taken away. The shares are from VASP's projections on the atoms.

| Band | Level (eV) | Filling | Atoms spanned | Largest shares |
|---|---|---|---|---|
| 327 | −0.90 | 0.96 | 8.5 | Se117 22%, Se116 18%, S109 11% |
| 328 | −0.85 | 0.04 | 13.5 | C7 14%, C17 13%, C9 10% |

The orbital that holds the hole, or part of it, spans 13.5 atoms and lies near the valence band's edge, so the hole has gone to the band. From this start the defect doesn't localise that carrier, so this isn't counted as a charge state of its own. The carrier is taken as free, which leaves out any weaker binding.

##### Charge 0

VASP printed this energy after each step of the relaxation, in eV, and then these last iterations.

```
   1 F= -.10266952E+04 E0= -.10266952E+04  d E =-.353799E-24
   1 F= -.10251059E+04 E0= -.10251059E+04  d E =-.102511E+04
   2 F= -.10266820E+04 E0= -.10266820E+04  d E =-.102668E+04
   3 F= -.10255047E+04 E0= -.10255047E+04  d E =-.102550E+04
   4 F= -.10268277E+04 E0= -.10268277E+04  d E =-.102683E+04
   5 F= -.10266147E+04 E0= -.10266147E+04  d E =-.102661E+04
   6 F= -.10269143E+04 E0= -.10269143E+04  d E =-.102691E+04
   7 F= -.10268448E+04 E0= -.10268448E+04  d E =-.102684E+04
   8 F= -.10269667E+04 E0= -.10269667E+04  d E =-.102697E+04
   9 F= -.10268893E+04 E0= -.10268893E+04  d E =-.102689E+04
  10 F= -.10269817E+04 E0= -.10269817E+04  d E =-.102698E+04
  11 F= -.10268946E+04 E0= -.10268946E+04  d E =-.102689E+04
  12 F= -.10269943E+04 E0= -.10269943E+04  d E =-.102699E+04
  13 F= -.10269822E+04 E0= -.10269822E+04  d E =-.102698E+04
  14 F= -.10269201E+04 E0= -.10269201E+04  d E =-.102692E+04
  15 F= -.10269962E+04 E0= -.10269962E+04  d E =-.102700E+04
  16 F= -.10269487E+04 E0= -.10269487E+04  d E =-.102695E+04
  17 F= -.10269960E+04 E0= -.10269960E+04  d E =-.102700E+04
  18 F= -.10269626E+04 E0= -.10269626E+04  d E =-.102696E+04
  19 F= -.10270024E+04 E0= -.10270024E+04  d E =-.102700E+04
  20 F= -.10269931E+04 E0= -.10269931E+04  d E =-.102699E+04
  21 F= -.10269969E+04 E0= -.10269969E+04  d E =-.102700E+04
  22 F= -.10269742E+04 E0= -.10269742E+04  d E =-.102697E+04
  23 F= -.10269811E+04 E0= -.10269811E+04  d E =-.102698E+04
  24 F= -.10269946E+04 E0= -.10269946E+04  d E =-.102699E+04
  25 F= -.10269223E+04 E0= -.10269223E+04  d E =-.102692E+04
  26 F= -.10269981E+04 E0= -.10269981E+04  d E =-.102700E+04
   1 F= -.10269981E+04 E0= -.10269981E+04  d E =-.291296E-20

       N       E                     dE             d eps       ncg     rms          rms(c)
DAV:   1    -0.102699812325E+04   -0.10270E+04   -0.81666E-04   536   0.986E-02    0.436E-02
DAV:   2    -0.102699805737E+04    0.65871E-04   -0.22633E-04   392   0.492E-02    0.244E-02
DAV:   3    -0.102699808184E+04   -0.24462E-04   -0.33300E-04   424   0.459E-02    0.193E-02
DAV:   4    -0.102699807798E+04    0.38570E-05   -0.52453E-05   376   0.251E-02
   1 F= -.10269981E+04 E0= -.10269981E+04  d E =-.291296E-20

  free  energy   TOTEN  =     -1026.99807798 eV
  energy  without entropy=    -1026.99807798  energy(sigma->0) =    -1026.99807798
```

At this charge every ion could keep its nominal one. It started from PET-MAD's structure, slightly shaken. In 28 steps F fell by 0.30 eV, E0 ended at −1026.9981 eV, and the largest force ended at 0.378 eV/Å. Its electrons are even in number, and this run had no unpaired spins.

Its atoms are C 1 to 20, N 21 to 60, F 61 to 100, Si 101 to 106, S 107 to 109, Ge 110 to 115 and Se 116 to 120. These are the relaxed atoms nearest to the defect, and any others that moved far.

| Atom | From the defect (Å) | Offset x, y, z (Å) | Moved (Å) |
|---|---|---|---|
| Se118 (the defect's) | 0.00 | 0.00 0.00 0.00 | 0.18 |
| C11 | 1.88 | −1.25 −0.79 1.16 | 0.06 |
| C7 | 1.89 | 1.33 −0.63 1.18 | 0.04 |
| C12 | 2.72 | −0.64 −1.40 2.25 | 0.03 |
| C4 | 2.72 | 0.78 −1.26 2.29 | 0.04 |
| C19 | 2.86 | −2.61 −0.66 0.97 | 0.06 |
| C3 | 2.92 | 2.69 −0.56 0.97 | 0.02 |
| F84 | 3.33 | 1.94 2.68 0.34 | 0.05 |
| N21 | 3.41 | 2.74 0.15 −2.03 | 0.03 |
| N59 | 3.43 | −0.34 2.31 2.52 | 0.06 |
| N51 | 3.47 | 0.30 −2.87 −1.93 | 0.06 |
| N47 | 3.60 | −2.72 0.43 −2.33 | 0.02 |
| F92 | 3.71 | 0.71 2.82 −2.31 | 0.00 |
| N25 | 3.89 | 1.23 −2.70 −2.51 | 0.04 |

VASP's levels round the last filled one were these, in eV.

```
 k-point     1 :       0.2300   -0.2720    0.5000
  band No.  band energies     occupation
    323      -2.1528      2.00000
    324      -1.5614      2.00000
    325      -1.4685      2.00000
    326      -1.4166      2.00000
    327      -1.2550      2.00000
    328       0.1614      2.00000
    329       0.7241      0.00000
    330       0.7477      0.00000
    331       1.2860      0.00000
    332       2.0463      0.00000
    333       2.0959      0.00000
    334       2.5079      0.00000
```

The mean potential at the atoms differs from the perfect cell's so that −0.012 eV is added to each, and the perfect cell's highest filled level, 0.060 eV, is taken away. The shares are from VASP's projections on the atoms.

| Band | Level (eV) | Filling | Atoms spanned | Largest shares |
|---|---|---|---|---|
| 328 | 0.09 | 1.00 | 14.8 | C7 12%, C17 11%, C9 9% |
| 329 | 0.65 | 0.00 | 5.6 | C8 28%, C6 22%, S107 18% |

E_defect − E_perfect = −1026.9981 − (−1021.2124) = −5.786 eV.

With the second sampling of k the same atoms gave this.

```
   1 F= -.10276319E+04 E0= -.10276319E+04  d E =-.418416E-42
```

There the difference is −1027.6319 − (−1021.8253) = −5.807 eV. The error bar is √(0.021² + 0.010²), which is rounded to 0.03 eV.

Against the pure elements, with E_F = 0, E_f = −5.786 − (−14.159) + (−7.878) = 0.50 ± 0.03 eV. It becomes 0.50 − (0.18) + (0.18) = 0.50 eV when F-rich and 0.50 − (0.18) + (0.18) = 0.50 eV when F-poor.

##### Its transition levels

Only charge 0 counts as a state of its own, so no level is found.

#### The Se-on-N antisite, on site N20

##### Charge +1

VASP printed this energy after each step of the relaxation, in eV, and then these last iterations.

```
   1 F= -.10036429E+04 E0= -.10036429E+04  d E =-.710664E-17
   1 F= -.10207121E+04 E0= -.10207121E+04  d E =-.102071E+04
   2 F= -.10228998E+04 E0= -.10228998E+04  d E =-.102290E+04
   3 F= -.10224243E+04 E0= -.10224243E+04  d E =-.102242E+04
   4 F= -.10233578E+04 E0= -.10233578E+04  d E =-.102336E+04
   5 F= -.10234323E+04 E0= -.10234323E+04  d E =-.102343E+04
   6 F= -.10218388E+04 E0= -.10218388E+04  d E =-.102184E+04
   7 F= -.10237023E+04 E0= -.10237023E+04  d E =-.102370E+04
   8 F= -.10230366E+04 E0= -.10230366E+04  d E =-.102304E+04
   9 F= -.10240397E+04 E0= -.10240397E+04  d E =-.102404E+04
  10 F= -.10230908E+04 E0= -.10230908E+04  d E =-.102309E+04
  11 F= -.10243200E+04 E0= -.10243200E+04  d E =-.102432E+04
  12 F= -.10242160E+04 E0= -.10242160E+04  d E =-.102422E+04
  13 F= -.10244675E+04 E0= -.10244675E+04  d E =-.102447E+04
  14 F= -.10238761E+04 E0= -.10238761E+04  d E =-.102388E+04
  15 F= -.10246046E+04 E0= -.10246046E+04  d E =-.102460E+04
  16 F= -.10243823E+04 E0= -.10243823E+04  d E =-.102438E+04
  17 F= -.10246908E+04 E0= -.10246908E+04  d E =-.102469E+04
  18 F= -.10247137E+04 E0= -.10247137E+04  d E =-.102471E+04
  19 F= -.10246456E+04 E0= -.10246456E+04  d E =-.102465E+04
  20 F= -.10247859E+04 E0= -.10247859E+04  d E =-.102479E+04
  21 F= -.10247449E+04 E0= -.10247449E+04  d E =-.102474E+04
  22 F= -.10248151E+04 E0= -.10248151E+04  d E =-.102482E+04
  23 F= -.10248243E+04 E0= -.10248243E+04  d E =-.102482E+04
  24 F= -.10247857E+04 E0= -.10247857E+04  d E =-.102479E+04
  25 F= -.10248411E+04 E0= -.10248411E+04  d E =-.102484E+04
  26 F= -.10248094E+04 E0= -.10248094E+04  d E =-.102481E+04
  27 F= -.10248555E+04 E0= -.10248555E+04  d E =-.102486E+04
  28 F= -.10248621E+04 E0= -.10248621E+04  d E =-.102486E+04
  29 F= -.10248412E+04 E0= -.10248412E+04  d E =-.102484E+04
  30 F= -.10248749E+04 E0= -.10248749E+04  d E =-.102487E+04
  31 F= -.10248770E+04 E0= -.10248770E+04  d E =-.102488E+04
  32 F= -.10248768E+04 E0= -.10248768E+04  d E =-.102488E+04
  33 F= -.10248794E+04 E0= -.10248794E+04  d E =-.102488E+04
  34 F= -.10248657E+04 E0= -.10248657E+04  d E =-.102487E+04
  35 F= -.10248773E+04 E0= -.10248773E+04  d E =-.102488E+04
  36 F= -.10248239E+04 E0= -.10248239E+04  d E =-.102482E+04
  37 F= -.10248962E+04 E0= -.10248962E+04  d E =-.102490E+04
  38 F= -.10248614E+04 E0= -.10248614E+04  d E =-.102486E+04
  39 F= -.10249128E+04 E0= -.10249128E+04  d E =-.102491E+04
  40 F= -.10248947E+04 E0= -.10248947E+04  d E =-.102489E+04
  41 F= -.10249023E+04 E0= -.10249023E+04  d E =-.102490E+04
  42 F= -.10248567E+04 E0= -.10248567E+04  d E =-.102486E+04
  43 F= -.10249099E+04 E0= -.10249099E+04  d E =-.102491E+04
  44 F= -.10249153E+04 E0= -.10249153E+04  d E =-.102492E+04
  45 F= -.10248970E+04 E0= -.10248970E+04  d E =-.102490E+04
  46 F= -.10249120E+04 E0= -.10249120E+04  d E =-.102491E+04
   1 F= -.10249119E+04 E0= -.10249119E+04  d E =-.132217E-15

       N       E                     dE             d eps       ncg     rms          rms(c)
DAV:   1    -0.102491190361E+04   -0.10249E+04   -0.33970E-04   392   0.883E-02    0.218E-02
DAV:   2    -0.102491191014E+04   -0.65353E-05   -0.23773E-04   376   0.337E-02    0.204E-02
DAV:   3    -0.102491190212E+04    0.80235E-05   -0.40072E-05   352   0.157E-02    0.137E-02
DAV:   4    -0.102491189375E+04    0.83719E-05   -0.20653E-05   352   0.166E-02
   1 F= -.10249119E+04 E0= -.10249119E+04  d E =-.132217E-15

  free  energy   TOTEN  =     -1024.91189375 eV
  energy  without entropy=    -1024.91189375  energy(sigma->0) =    -1024.91189375
```

It started from the perfect crystal's positions, slightly shaken. In 48 steps F fell by 21.27 eV, E0 ended at −1024.9119 eV, and the largest force ended at 0.692 eV/Å. Its electrons are even in number, and this run had no unpaired spins.

Its atoms are C 1 to 20, N 21 to 59, F 60 to 99, Si 100 to 105, S 106 to 109, Ge 110 to 115 and Se 116 to 120. These are the relaxed atoms nearest to the defect, and any others that moved far.

| Atom | From the defect (Å) | Offset x, y, z (Å) | Moved (Å) |
|---|---|---|---|
| Se118 (the defect's) | 0.00 | 0.00 0.00 0.00 | 0.92 |
| C20 | 1.84 | −0.21 0.83 1.63 | 0.48 |
| C14 | 1.90 | −1.07 1.05 −1.17 | 0.30 |
| F90 | 2.84 | 2.37 −1.30 −0.86 | 0.58 |
| C17 | 2.86 | −0.47 1.79 −2.18 | 0.16 |
| C2 | 2.95 | −2.48 1.01 −1.23 | 0.22 |
| N42 | 2.98 | −0.15 1.12 2.75 | 0.62 |
| F86 | 2.98 | 2.58 0.19 1.49 | 0.43 |
| F75 | 3.06 | −2.59 −1.61 0.26 | 0.58 |
| N53 | 3.10 | −0.21 −2.75 −1.43 | 0.28 |
| C13 | 3.17 | 0.92 1.86 −2.39 | 0.18 |
| N48 | 3.18 | 0.95 −2.20 2.08 | 0.36 |
| Ge114 | 3.43 | 3.42 −0.25 0.04 | 0.38 |
| Ge111 | 3.53 | −3.51 −0.24 −0.22 | 0.33 |
| N46 | 3.68 | 0.37 −2.06 3.02 | 0.47 |
| Si105 | 4.75 | 0.37 1.79 4.38 | 0.75 |
| F95 | 4.85 | 4.62 −1.32 0.66 | 0.46 |
| F94 | 4.88 | 1.14 2.97 3.70 | 0.48 |
| F82 | 4.93 | 1.13 0.45 4.78 | 0.39 |
| F70 | 5.03 | −4.81 −0.89 −1.17 | 0.37 |
| F69 | 8.87 | 2.13 3.95 7.65 | 0.40 |

VASP's levels round the last filled one were these, in eV.

```
 k-point     1 :       0.2300   -0.2720    0.5000
  band No.  band energies     occupation
    323      -2.2418      2.00000
    324      -1.9066      2.00000
    325      -1.4541      2.00000
    326      -1.4135      2.00000
    327      -1.1682      2.00000
    328      -0.1212      2.00000
    329       0.6033      0.00000
    330       0.9960      0.00000
    331       1.1382      0.00000
    332       1.9237      0.00000
    333       2.1002      0.00000
    334       2.3304      0.00000
```

The mean potential at the atoms differs from the perfect cell's so that −0.045 eV is added to each, and the perfect cell's highest filled level, 0.060 eV, is taken away. The shares are from VASP's projections on the atoms.

| Band | Level (eV) | Filling | Atoms spanned | Largest shares |
|---|---|---|---|---|
| 328 | −0.23 | 1.00 | 13.7 | C7 13%, C9 12%, C4 8% |
| 329 | 0.50 | 0.00 | 5.4 | C18 30%, C16 22%, S108 15% |

VASP's potentials at the atoms were these, in eV.

```
       1 -58.1170       2 -57.2126       3 -56.9741       4 -58.0186       5 -57.9443
       6 -57.8172       7 -57.5714       8 -59.9557       9 -56.8211      10 -58.9752
      11 -58.0823      12 -57.1408      13 -57.1939      14 -57.7991      15 -58.2252
      16 -58.1475      17 -58.1496      18 -60.4317      19 -57.1955      20 -59.2693
      21 -74.0732      22 -71.8875      23 -73.4016      24 -73.3036      25 -73.7609
      26 -73.0147      27 -74.0842      28 -73.0131      29 -74.2182      30 -73.0030
      31 -73.8473      32 -72.9885      33 -73.1339      34 -73.1288      35 -74.1894
      36 -73.2827      37 -73.4050      38 -73.2996      39 -73.1441      40 -72.4513
      41 -74.1407      42 -73.3837      43 -73.2501      44 -73.1128      45 -73.8392
      46 -73.4434      47 -74.1420      48 -73.4462      49 -74.2237      50 -72.9503
      51 -73.7742      52 -72.9275      53 -73.5516      54 -73.3225      55 -74.1999
      56 -73.2536      57 -73.2604      58 -73.2726      59 -73.5337      60 -84.9093
      61 -85.4376      62 -84.7193      63 -85.4618      64 -84.6119      65 -84.9269
      66 -84.3896      67 -85.5294      68 -83.9676      69 -83.9762      70 -84.4807
      71 -84.7901      72 -84.8028      73 -84.1464      74 -84.5093      75 -84.3625
      76 -85.2761      77 -86.8801      78 -84.7897      79 -85.4460      80 -84.8072
      81 -85.4449      82 -85.1691      83 -85.4325      84 -84.5100      85 -84.8627
      86 -84.6395      87 -85.3325      88 -85.9311      89 -83.5503      90 -84.7714
      91 -84.6062      92 -84.7846      93 -84.4629      94 -84.9689      95 -84.4123
      96 -85.0419      97 -86.4712      98 -85.2710      99 -85.4686     100 -93.6151
     101 -94.1543     102 -93.2798     103 -93.5488     104 -94.0800     105 -94.2735
     106 -94.8655     107 -96.0309     108 -95.4600     109 -95.8115     110 -41.3065
     111 -41.6561     112 -42.0002     113 -42.0376     114 -41.7850     115 -41.8292
     116 -63.7281     117 -63.4099     118 -64.0876     119 -63.4806     120 -63.2241
```

F88, 6.6 Å away, lies 1.9 V from the far atoms' median. So the alignment leaves out F88 and Ge113.

The point-charge model gives +0.352 eV for the images. Beyond 4.85 Å the 89 remaining far atoms' potentials differ from the model's by +0.011 V, with a scatter of 0.263 V. So E_corr = 0.352 − (+1)(0.011) = +0.342 eV.

E_defect − E_perfect = −1024.9119 − (−1021.2124) = −3.699 eV.

With the second sampling of k the same atoms gave this.

```
   1 F= -.10254809E+04 E0= -.10254809E+04  d E =-.388597E-17
```

There the difference is −1025.4809 − (−1021.8253) = −3.656 eV. The error bar is √(0.044² + 0.263² + 0.009²), which is rounded to 0.27 eV.

Against the pure elements, with E_F = 0, E_f = −3.699 + (0.342) − (−14.159) + (−8.919) + (+1)(−0.027) = 1.86 ± 0.27 eV. It becomes 1.86 − (0.18) + (0.18) = 1.86 eV when F-rich and 1.86 − (0.18) + (0.18) = 1.86 eV when F-poor.

##### Charge 0

VASP printed this energy after each step of the relaxation, in eV, and then these last iterations.

```
   1 F= -.10220392E+04 E0= -.10220354E+04  d E =-.768017E-02  mag=     1.0000
   1 F= -.10201424E+04 E0= -.10201391E+04  d E =-.102014E+04  mag=     1.0000
   2 F= -.10228647E+04 E0= -.10228600E+04  d E =-.102286E+04  mag=     1.0000
   3 F= -.10227909E+04 E0= -.10227874E+04  d E =-.102279E+04  mag=     1.0000
   4 F= -.10232085E+04 E0= -.10232037E+04  d E =-.102321E+04  mag=     1.0000
   5 F= -.10228599E+04 E0= -.10228556E+04  d E =-.102286E+04  mag=     1.0000
   6 F= -.10236614E+04 E0= -.10236571E+04  d E =-.102366E+04  mag=     1.0000
   7 F= -.10227887E+04 E0= -.10227854E+04  d E =-.102279E+04  mag=     1.0000
   8 F= -.10236825E+04 E0= -.10236791E+04  d E =-.102368E+04  mag=     1.0000
   9 F= -.10236089E+04 E0= -.10236064E+04  d E =-.102361E+04  mag=     1.0000
  10 F= -.10238574E+04 E0= -.10238543E+04  d E =-.102386E+04  mag=     1.0000
  11 F= -.10236961E+04 E0= -.10236939E+04  d E =-.102370E+04  mag=     1.0000
  12 F= -.10239797E+04 E0= -.10239768E+04  d E =-.102398E+04  mag=     1.0000
  13 F= -.10239628E+04 E0= -.10239612E+04  d E =-.102396E+04  mag=     1.0000
  14 F= -.10238323E+04 E0= -.10238314E+04  d E =-.102383E+04  mag=     1.0000
  15 F= -.10239989E+04 E0= -.10239971E+04  d E =-.102400E+04  mag=     1.0000
  16 F= -.10239425E+04 E0= -.10239405E+04  d E =-.102394E+04  mag=     1.0000
  17 F= -.10240748E+04 E0= -.10240730E+04  d E =-.102407E+04  mag=     1.0000
  18 F= -.10240692E+04 E0= -.10240680E+04  d E =-.102407E+04  mag=     1.0000
  19 F= -.10238870E+04 E0= -.10238859E+04  d E =-.102389E+04  mag=     1.0000
  20 F= -.10240973E+04 E0= -.10240959E+04  d E =-.102410E+04  mag=     1.0000
  21 F= -.10240272E+04 E0= -.10240260E+04  d E =-.102403E+04  mag=     1.0000
  22 F= -.10241283E+04 E0= -.10241271E+04  d E =-.102413E+04  mag=     1.0000
  23 F= -.10240462E+04 E0= -.10240448E+04  d E =-.102405E+04  mag=     1.0000
  24 F= -.10241418E+04 E0= -.10241405E+04  d E =-.102414E+04  mag=     1.0000
  25 F= -.10239830E+04 E0= -.10239812E+04  d E =-.102398E+04  mag=     1.0000
  26 F= -.10241451E+04 E0= -.10241442E+04  d E =-.102415E+04  mag=     1.0000
  27 F= -.10241134E+04 E0= -.10241126E+04  d E =-.102411E+04  mag=     1.0000
  28 F= -.10241622E+04 E0= -.10241612E+04  d E =-.102416E+04  mag=     1.0000
  29 F= -.10241598E+04 E0= -.10241587E+04  d E =-.102416E+04  mag=     1.0000
  30 F= -.10241433E+04 E0= -.10241422E+04  d E =-.102414E+04  mag=     1.0000
  31 F= -.10241231E+04 E0= -.10241221E+04  d E =-.102412E+04  mag=     1.0000
  32 F= -.10241678E+04 E0= -.10241670E+04  d E =-.102417E+04  mag=     1.0000
  33 F= -.10240966E+04 E0= -.10240955E+04  d E =-.102410E+04  mag=     1.0000
  34 F= -.10241877E+04 E0= -.10241867E+04  d E =-.102419E+04  mag=     1.0000
  35 F= -.10241427E+04 E0= -.10241419E+04  d E =-.102414E+04  mag=     1.0000
  36 F= -.10241948E+04 E0= -.10241939E+04  d E =-.102419E+04  mag=     1.0000
  37 F= -.10241920E+04 E0= -.10241914E+04  d E =-.102419E+04  mag=     1.0000
  38 F= -.10241129E+04 E0= -.10241127E+04  d E =-.102411E+04  mag=     1.0000
  39 F= -.10241770E+04 E0= -.10241761E+04  d E =-.102418E+04  mag=     0.9999
  40 F= -.10240245E+04 E0= -.10240235E+04  d E =-.102402E+04  mag=     0.9999
  41 F= -.10241892E+04 E0= -.10241883E+04  d E =-.102419E+04  mag=     1.0000
  42 F= -.10241285E+04 E0= -.10241278E+04  d E =-.102413E+04  mag=     0.9999
  43 F= -.10241978E+04 E0= -.10241970E+04  d E =-.102420E+04  mag=     1.0000
   1 F= -.10241988E+04 E0= -.10241977E+04  d E =-.212317E-02  mag=     1.0000

       N       E                     dE             d eps       ncg     rms          rms(c)
DAV:   1    -0.102419878973E+04   -0.10242E+04   -0.48152E-04   776   0.542E-02    0.646E-02
DAV:   2    -0.102419881057E+04   -0.20837E-04   -0.15782E-04   736   0.194E-02    0.690E-02
DAV:   3    -0.102419880832E+04    0.22508E-05   -0.39567E-05   736   0.822E-03
   1 F= -.10241988E+04 E0= -.10241977E+04  d E =-.212317E-02  mag=     1.0000

  free  energy   TOTEN  =     -1024.19880832 eV
  energy  without entropy=    -1024.19668514  energy(sigma->0) =    -1024.19774673
```

It started from PET-MAD's structure, slightly shaken. In 45 steps F fell by 2.16 eV, E0 ended at −1024.1978 eV, and the largest force ended at 0.271 eV/Å. The cell's moment is 1.00 μB.

Its atoms are C 1 to 20, N 21 to 59, F 60 to 99, Si 100 to 105, S 106 to 109, Ge 110 to 115 and Se 116 to 120. These are the relaxed atoms nearest to the defect, and any others that moved far or hold much spin, with the moments that VASP found in their spheres.

| Atom | From the defect (Å) | Offset x, y, z (Å) | Moved (Å) | Moment (μB) |
|---|---|---|---|---|
| Se118 (the defect's) | 0.00 | 0.00 0.00 0.00 | 0.85 | 0.00 |
| C20 | 1.83 | −0.16 0.84 1.62 | 0.49 | 0.00 |
| C14 | 1.89 | −1.07 1.05 −1.16 | 0.25 | 0.00 |
| C17 | 2.86 | −0.48 1.78 −2.19 | 0.12 | 0.00 |
| F90 | 2.88 | 2.33 −1.40 −0.94 | 0.55 | 0.00 |
| C2 | 2.93 | −2.48 0.99 −1.22 | 0.19 | 0.00 |
| N42 | 2.96 | −0.07 1.13 2.73 | 0.69 | 0.00 |
| F86 | 2.98 | 2.61 0.01 1.44 | 0.52 | 0.00 |
| F75 | 3.08 | −2.59 −1.65 0.28 | 0.56 | 0.00 |
| N53 | 3.16 | −0.22 −2.81 −1.43 | 0.25 | 0.00 |
| C13 | 3.17 | 0.90 1.84 −2.41 | 0.14 | 0.01 |
| N48 | 3.19 | 0.94 −2.32 1.98 | 0.32 | 0.00 |
| Ge114 | 3.43 | 3.41 −0.36 −0.05 | 0.37 | 0.00 |
| Ge111 | 3.52 | −3.50 −0.27 −0.22 | 0.30 | 0.00 |
| N46 | 3.59 | 0.41 −2.05 2.92 | 0.41 | 0.00 |
| N30 | 4.58 | −2.47 −0.92 3.74 | 0.33 | 0.00 |
| Si105 | 4.83 | 0.51 1.79 4.45 | 0.89 | 0.00 |
| F82 | 4.84 | 1.26 0.40 4.66 | 0.45 | 0.00 |
| F94 | 4.86 | 1.22 2.95 3.67 | 0.52 | 0.00 |
| F95 | 4.89 | 4.64 −1.45 0.49 | 0.47 | 0.00 |
| F70 | 5.01 | −4.78 −0.96 −1.15 | 0.35 | 0.00 |
| N33 | 6.07 | −2.11 5.53 −1.34 | 0.34 | 0.00 |
| F69 | 8.82 | 2.15 3.90 7.61 | 0.43 | 0.01 |
| C18 | 9.26 | −0.85 0.90 9.18 | 0.07 | 0.23 |
| C16 | 9.63 | 0.60 3.13 −9.09 | 0.13 | 0.20 |

VASP's levels round the last filled one were these, in eV.

```
 spin component 1
 k-point     1 :       0.2300   -0.2720    0.5000
  band No.  band energies     occupation
    324      -1.8210      1.00000
    325      -1.7302      1.00000
    326      -1.1143      1.00000
    327      -0.7769      1.00000
    328      -0.3605      1.00000
    329       0.8277      0.96622
    330       0.8794      0.03378
    331       1.0786      0.00000
    332       2.0969      0.00000
    333       2.3826      0.00000
    334       2.5116      0.00000
    335       2.6290      0.00000
 spin component 2
 k-point     1 :       0.2300   -0.2720    0.5000
  band No.  band energies     occupation
    323      -2.0006      1.00000
    324      -1.7285      1.00000
    325      -1.7196      1.00000
    326      -1.1096      1.00000
    327      -0.5697      1.00000
    328      -0.3477      1.00000
    329       0.9158      0.00001
    330       1.0814      0.00000
    331       1.9172      0.00000
    332       2.0996      0.00000
    333       2.3856      0.00000
    334       2.5250      0.00000
```

The mean potential at the atoms differs from the perfect cell's so that −0.071 eV is added to each, and the perfect cell's highest filled level, 0.060 eV, is taken away. The shares are from VASP's projections on the atoms.

| Spin | Band | Level (eV) | Filling | Atoms spanned | Largest shares |
|---|---|---|---|---|---|
| up | 329 | 0.70 | 0.97 | 7 | C18 26%, C16 18%, S108 14% |
| up | 330 | 0.75 | 0.03 | 14.7 | S107 12%, S109 10%, C1 9% |
| down | 328 | −0.48 | 1.00 | 13.8 | C7 13%, C9 11%, C4 8% |
| down | 329 | 0.78 | 0.00 | 12.9 | S107 13%, S109 11%, C1 10% |

The orbital that holds the electron, or part of it, spans 7 atoms and lies near the conduction band's edge, so the electron has gone to the band. From this start the defect doesn't localise that carrier, so this isn't counted as a charge state of its own. The carrier is taken as free, which leaves out any weaker binding.

#### The S vacancy, on site S1

##### Charge 0

VASP printed this energy after each step of the relaxation, in eV, and then these last iterations.

```
   1 F= -.10090846E+04 E0= -.10090846E+04  d E =-.360144E-24  mag=    -0.0000
   1 F= -.10088741E+04 E0= -.10088741E+04  d E =-.100887E+04  mag=     0.0000
   2 F= -.10101933E+04 E0= -.10101933E+04  d E =-.101019E+04  mag=     0.0000
   3 F= -.10101533E+04 E0= -.10101533E+04  d E =-.101015E+04  mag=    -0.0000
   4 F= -.10108469E+04 E0= -.10108469E+04  d E =-.101085E+04  mag=    -0.0000
   5 F= -.10106767E+04 E0= -.10106767E+04  d E =-.101068E+04  mag=    -0.0000
   6 F= -.10110961E+04 E0= -.10110961E+04  d E =-.101110E+04  mag=    -0.0000
   7 F= -.10109937E+04 E0= -.10109937E+04  d E =-.101099E+04  mag=     0.0000
   8 F= -.10112903E+04 E0= -.10112903E+04  d E =-.101129E+04  mag=    -0.0000
   9 F= -.10110193E+04 E0= -.10110193E+04  d E =-.101102E+04  mag=     0.0000
  10 F= -.10114104E+04 E0= -.10114104E+04  d E =-.101141E+04  mag=     0.0000
  11 F= -.10113334E+04 E0= -.10113334E+04  d E =-.101133E+04  mag=    -0.0000
  12 F= -.10114562E+04 E0= -.10114562E+04  d E =-.101146E+04  mag=    -0.0000
  13 F= -.10112935E+04 E0= -.10112935E+04  d E =-.101129E+04  mag=     0.0000
  14 F= -.10115001E+04 E0= -.10115001E+04  d E =-.101150E+04  mag=    -0.0000
  15 F= -.10112514E+04 E0= -.10112514E+04  d E =-.101125E+04  mag=     0.0000
  16 F= -.10115110E+04 E0= -.10115110E+04  d E =-.101151E+04  mag=     0.0000
  17 F= -.10114550E+04 E0= -.10114550E+04  d E =-.101145E+04  mag=     0.0000
  18 F= -.10115249E+04 E0= -.10115249E+04  d E =-.101152E+04  mag=     0.0000
  19 F= -.10114998E+04 E0= -.10114998E+04  d E =-.101150E+04  mag=     0.0000
  20 F= -.10115319E+04 E0= -.10115319E+04  d E =-.101153E+04  mag=     0.0000
  21 F= -.10115176E+04 E0= -.10115176E+04  d E =-.101152E+04  mag=     0.0000
  22 F= -.10115200E+04 E0= -.10115200E+04  d E =-.101152E+04  mag=     0.0000
  23 F= -.10114716E+04 E0= -.10114716E+04  d E =-.101147E+04  mag=     0.0000
  24 F= -.10115285E+04 E0= -.10115285E+04  d E =-.101153E+04  mag=     0.0000
  25 F= -.10115128E+04 E0= -.10115128E+04  d E =-.101151E+04  mag=     0.0000
  26 F= -.10115248E+04 E0= -.10115248E+04  d E =-.101152E+04  mag=     0.0000
  27 F= -.10114939E+04 E0= -.10114939E+04  d E =-.101149E+04  mag=     0.0000
   1 F= -.10115253E+04 E0= -.10115253E+04  d E =-.598907E-36  mag=     0.0000

       N       E                     dE             d eps       ncg     rms          rms(c)
DAV:   1    -0.101152532001E+04   -0.10115E+04   -0.31717E-04   784   0.268E-02    0.113E-02
DAV:   2    -0.101152532792E+04   -0.79144E-05   -0.49382E-05   752   0.112E-02    0.141E-02
DAV:   3    -0.101152532982E+04   -0.19030E-05   -0.17079E-05   752   0.573E-03
   1 F= -.10115253E+04 E0= -.10115253E+04  d E =-.598907E-36  mag=     0.0000

  free  energy   TOTEN  =     -1011.52532982 eV
  energy  without entropy=    -1011.52532982  energy(sigma->0) =    -1011.52532982
```

It has 4 holes more than the nominal charges would give. It started from PET-MAD's structure, with the bonds round one or two ions bent to hold the extra charge, slightly shaken. In 29 steps F fell by 2.44 eV, E0 ended at −1011.5253 eV, and the largest force ended at 0.552 eV/Å. The cell's moment is 0.00 μB.

Its atoms are C 1 to 20, N 21 to 60, F 61 to 100, Si 101 to 106, S 107 to 109, Ge 110 to 115 and Se 116 to 119. These are the relaxed atoms nearest to the defect, and any others that moved far or hold much spin, with the moments that VASP found in their spheres.

| Atom | From the defect (Å) | Offset x, y, z (Å) | Moved (Å) | Moment (μB) |
|---|---|---|---|---|
| F78 | 1.27 | −0.97 −0.04 0.82 | 1.31 | 0.00 |
| C18 | 1.42 | −0.30 1.08 0.87 | 0.88 | 0.00 |
| Ge113 | 2.50 | 1.38 2.09 0.10 | 0.12 | 0.00 |
| F89 | 2.69 | 0.96 1.95 −1.58 | 0.29 | 0.00 |
| F94 | 2.76 | 2.57 0.87 0.51 | 0.33 | 0.00 |
| C15 | 2.82 | −0.70 2.15 1.68 | 0.33 | 0.00 |
| C16 | 3.44 | 0.30 3.10 1.46 | 0.41 | 0.00 |
| F83 | 3.46 | 0.79 −0.26 −3.36 | 0.13 | 0.00 |
| F86 | 3.49 | −0.65 −2.94 −1.75 | 0.14 | 0.00 |
| N58 | 3.53 | 2.38 −2.35 −1.11 | 0.05 | 0.00 |
| N55 | 3.68 | 1.78 −0.13 3.21 | 0.09 | 0.00 |
| F99 | 3.71 | −1.13 1.44 −3.23 | 0.10 | 0.00 |
| N36 | 3.72 | −3.18 −1.74 −0.82 | 0.08 | 0.00 |
| N56 | 3.77 | 3.25 −1.74 −0.80 | 0.06 | 0.00 |
| F70 | 4.26 | 2.56 3.41 −0.08 | 0.33 | 0.00 |
| Se116 | 5.25 | 0.47 4.75 2.17 | 0.34 | 0.00 |

VASP's levels round the last filled one were these, in eV. The second spin's were the same.

```
 spin component 1
 k-point     1 :       0.2300   -0.2720    0.5000
  band No.  band energies     occupation
    320      -2.3079      1.00000
    321      -2.0391      1.00000
    322      -1.7197      1.00000
    323      -1.5303      1.00000
    324      -1.3901      1.00000
    325      -0.0096      1.00000
    326       0.5407      0.00000
    327       0.6843      0.00000
    328       1.2059      0.00000
    329       1.5968      0.00000
    330       1.9956      0.00000
    331       2.3088      0.00000
```

The mean potential at the atoms differs from the perfect cell's so that +0.087 eV is added to each, and the perfect cell's highest filled level, 0.060 eV, is taken away. The shares are from VASP's projections on the atoms.

| Band | Level (eV) | Filling | Atoms spanned | Largest shares |
|---|---|---|---|---|
| 325 | 0.02 | 1.00 | 14.5 | C17 12%, C7 12%, C19 9% |
| 326 | 0.57 | 0.00 | 4 | C16 33%, C18 32%, Se116 15% |

E_defect − E_perfect = −1011.5253 − (−1021.2124) = 9.687 eV.

With the second sampling of k the same atoms gave this.

```
   1 F= -.10121370E+04 E0= -.10121370E+04  d E =-.762970E-29  mag=    -0.0000
```

There the difference is −1012.1370 − (−1021.8253) = 9.688 eV. The error bar is √(0.001² + 0.013²), which is rounded to 0.01 eV.

Against the pure elements, with E_F = 0, E_f = 9.687 + (−7.878) = 1.81 ± 0.01 eV. It becomes 1.81 + (0.18) = 1.99 eV when F-rich and 1.81 + (0.18) = 1.99 eV when F-poor.

##### Charge −1

VASP printed this energy after each step of the relaxation, in eV, and then these last iterations.

```
   1 F= -.10084069E+04 E0= -.10084025E+04  d E =-.867570E-02  mag=     1.0000
   1 F= -.10085009E+04 E0= -.10084989E+04  d E =-.100850E+04  mag=     1.0000
   2 F= -.10087404E+04 E0= -.10087390E+04  d E =-.100874E+04  mag=     1.0000
   3 F= -.10088016E+04 E0= -.10087995E+04  d E =-.100880E+04  mag=     1.0000
   4 F= -.10080520E+04 E0= -.10080501E+04  d E =-.100805E+04  mag=     1.0000
   5 F= -.10092762E+04 E0= -.10092734E+04  d E =-.100928E+04  mag=     1.0000
   6 F= -.10090166E+04 E0= -.10090136E+04  d E =-.100902E+04  mag=     1.0000
   7 F= -.10098144E+04 E0= -.10098120E+04  d E =-.100981E+04  mag=     1.0000
   8 F= -.10094891E+04 E0= -.10094869E+04  d E =-.100949E+04  mag=     1.0000
   9 F= -.10100558E+04 E0= -.10100533E+04  d E =-.101006E+04  mag=     1.0000
  10 F= -.10102965E+04 E0= -.10102937E+04  d E =-.101030E+04  mag=     1.0000
  11 F= -.10101284E+04 E0= -.10101261E+04  d E =-.101013E+04  mag=     1.0000
  12 F= -.10103804E+04 E0= -.10103776E+04  d E =-.101038E+04  mag=     1.0000
  13 F= -.10105183E+04 E0= -.10105161E+04  d E =-.101052E+04  mag=     1.0000
  14 F= -.10104129E+04 E0= -.10104099E+04  d E =-.101041E+04  mag=     1.0000
  15 F= -.10105474E+04 E0= -.10105448E+04  d E =-.101055E+04  mag=     1.0000
  16 F= -.10093925E+04 E0= -.10093907E+04  d E =-.100939E+04  mag=     1.0000
  17 F= -.10105462E+04 E0= -.10105439E+04  d E =-.101055E+04  mag=     1.0000
  18 F= -.10098959E+04 E0= -.10098941E+04  d E =-.100990E+04  mag=     1.0000
  19 F= -.10105019E+04 E0= -.10105002E+04  d E =-.101050E+04  mag=     1.0000
  20 F= -.10105832E+04 E0= -.10105809E+04  d E =-.101058E+04  mag=     1.0000
  21 F= -.10103986E+04 E0= -.10103965E+04  d E =-.101040E+04  mag=     1.0000
  22 F= -.10106114E+04 E0= -.10106090E+04  d E =-.101061E+04  mag=     1.0000
  23 F= -.10105363E+04 E0= -.10105345E+04  d E =-.101054E+04  mag=     1.0000
  24 F= -.10097815E+04 E0= -.10097805E+04  d E =-.100978E+04  mag=     0.9999
  25 F= -.10105804E+04 E0= -.10105787E+04  d E =-.101058E+04  mag=     1.0000
  26 F= -.10104129E+04 E0= -.10104101E+04  d E =-.101041E+04  mag=     1.0000
  27 F= -.10087488E+04 E0= -.10087453E+04  d E =-.100875E+04  mag=     1.0000
  28 F= -.10104377E+04 E0= -.10104356E+04  d E =-.101044E+04  mag=     1.0000
  29 F= -.10101957E+04 E0= -.10101932E+04  d E =-.101020E+04  mag=     1.0000
   1 F= -.10104618E+04 E0= -.10104588E+04  d E =-.593883E-02  mag=     1.0000
   1 F= -.10106256E+04 E0= -.10106218E+04  d E =-.758382E-02  mag=     1.0000

       N       E                     dE             d eps       ncg     rms          rms(c)
DAV:   1    -0.101062696541E+04   -0.10106E+04   -0.12047E-02   976   0.120E-01    0.521E-01
DAV:   2    -0.101062609812E+04    0.86729E-03   -0.11481E-03   800   0.662E-02    0.547E-01
DAV:   3    -0.101062558509E+04    0.51303E-03   -0.26422E-04   752   0.238E-02
   1 F= -.10106256E+04 E0= -.10106218E+04  d E =-.758382E-02  mag=     1.0000

  free  energy   TOTEN  =     -1010.62558509 eV
  energy  without entropy=    -1010.61800127  energy(sigma->0) =    -1010.62179318
```

It started from the perfect crystal's positions, with the bonds round one or two ions bent to hold the extra charge, slightly shaken. In 32 steps F fell by 2.22 eV, E0 ended at −1010.6218 eV, and the largest force ended at 0.411 eV/Å. The relaxation hadn't ended, with about 0.10 eV still to gain, so the energy is an upper bound. The cell's moment is 1.00 μB.

Its atoms are C 1 to 20, N 21 to 60, F 61 to 100, Si 101 to 106, S 107 to 109, Ge 110 to 115 and Se 116 to 119. These are the relaxed atoms nearest to the defect, and any others that moved far or hold much spin, with the moments that VASP found in their spheres.

| Atom | From the defect (Å) | Offset x, y, z (Å) | Moved (Å) | Moment (μB) |
|---|---|---|---|---|
| C18 | 1.47 | −0.44 0.95 1.04 | 0.66 | 0.16 |
| F78 | 1.72 | −1.20 −0.14 1.22 | 0.87 | 0.02 |
| Ge113 | 2.45 | 1.29 2.09 0.09 | 0.12 | −0.01 |
| F89 | 2.67 | 0.84 1.96 −1.60 | 0.31 | 0.00 |
| F94 | 2.80 | 2.61 0.96 0.33 | 0.16 | 0.00 |
| C15 | 2.84 | −0.73 2.10 1.76 | 0.26 | −0.06 |
| C16 | 3.39 | 0.26 3.04 1.48 | 0.34 | 0.15 |
| F86 | 3.46 | −0.65 −2.86 −1.84 | 0.08 | 0.00 |
| F83 | 3.48 | 0.82 −0.17 −3.38 | 0.08 | 0.00 |
| N58 | 3.56 | 2.39 −2.38 −1.14 | 0.07 | 0.00 |
| N55 | 3.69 | 1.82 −0.11 3.21 | 0.07 | 0.00 |
| N36 | 3.75 | −3.22 −1.73 −0.84 | 0.11 | 0.00 |
| N56 | 3.75 | 3.23 −1.72 −0.81 | 0.08 | 0.00 |
| F99 | 3.84 | −1.17 1.51 −3.33 | 0.05 | 0.00 |

VASP's levels round the last filled one were these, in eV.

```
 spin component 1
 k-point     1 :       0.2300   -0.2720    0.5000
  band No.  band energies     occupation
    321      -1.7246      1.00000
    322      -1.6788      1.00000
    323      -1.4521      1.00000
    324      -1.1558      1.00000
    325      -0.2582      1.00000
    326       0.8744      0.81371
    327       0.8996      0.18626
    328       0.9441      0.00003
    329       2.2102      0.00000
    330       2.3199      0.00000
    331       2.4162      0.00000
    332       2.5179      0.00000
 spin component 2
 k-point     1 :       0.2300   -0.2720    0.5000
  band No.  band energies     occupation
    320      -1.9810      1.00000
    321      -1.6683      1.00000
    322      -1.5575      1.00000
    323      -1.2832      1.00000
    324      -1.0615      1.00000
    325      -0.2413      1.00000
    326       0.9654      0.00000
    327       1.4300      0.00000
    328       1.9671      0.00000
    329       2.2235      0.00000
    330       2.3287      0.00000
    331       2.4244      0.00000
```

The mean potential at the atoms differs from the perfect cell's so that +0.074 eV is added to each, and the perfect cell's highest filled level, 0.060 eV, is taken away. The shares are from VASP's projections on the atoms.

| Spin | Band | Level (eV) | Filling | Atoms spanned | Largest shares |
|---|---|---|---|---|---|
| up | 326 | 0.89 | 0.81 | 9.3 | C18 20%, C16 19%, Se116 9% |
| up | 327 | 0.91 | 0.19 | 16.5 | C1 10%, C11 10%, S108 10% |
| down | 325 | −0.23 | 1.00 | 14.5 | C17 12%, C7 12%, C19 10% |
| down | 326 | 0.98 | 0.00 | 13 | C1 12%, C11 11%, S108 11% |

The defect, or an ion beside it, has given up one or more of the electrons that its nominal charge would keep. The orbital that holds the electron, or part of it, spans 16.5 atoms and lies near the conduction band's edge, so the electron has gone to the band. From this start the defect doesn't localise that carrier, so this isn't counted as a charge state of its own. The carrier is taken as free, which leaves out any weaker binding.

##### Charge −2

VASP printed this energy after each step of the relaxation, in eV, and then these last iterations.

```
   1 F= -.10075125E+04 E0= -.10075094E+04  d E =-.629871E-02  mag=     0.4993
   1 F= -.10072350E+04 E0= -.10072293E+04  d E =-.100723E+04  mag=     0.9679
   2 F= -.10083695E+04 E0= -.10083647E+04  d E =-.100837E+04  mag=     0.5574
   3 F= -.10086093E+04 E0= -.10086043E+04  d E =-.100861E+04  mag=     0.6171
   4 F= -.10080298E+04 E0= -.10080257E+04  d E =-.100803E+04  mag=     0.4048
   5 F= -.10088957E+04 E0= -.10088907E+04  d E =-.100890E+04  mag=     0.6321
   6 F= -.10083664E+04 E0= -.10083611E+04  d E =-.100837E+04  mag=     0.7020
   7 F= -.10092022E+04 E0= -.10091971E+04  d E =-.100920E+04  mag=     0.6478
   8 F= -.10090672E+04 E0= -.10090619E+04  d E =-.100907E+04  mag=     0.7100
   9 F= -.10093154E+04 E0= -.10093103E+04  d E =-.100932E+04  mag=     0.6544
  10 F= -.10094193E+04 E0= -.10094141E+04  d E =-.100942E+04  mag=     0.6922
  11 F= -.10091922E+04 E0= -.10091870E+04  d E =-.100919E+04  mag=     0.6725
  12 F= -.10092483E+04 E0= -.10092428E+04  d E =-.100925E+04  mag=     0.7982
  13 F= -.10090919E+04 E0= -.10090865E+04  d E =-.100909E+04  mag=     0.7919
  14 F= -.10094428E+04 E0= -.10094376E+04  d E =-.100944E+04  mag=     0.7086
  15 F= -.10094966E+04 E0= -.10094914E+04  d E =-.100950E+04  mag=     0.6754
  16 F= -.10092217E+04 E0= -.10092162E+04  d E =-.100922E+04  mag=     0.8226
  17 F= -.10078067E+04 E0= -.10078012E+04  d E =-.100781E+04  mag=     0.8076
  18 F= -.10090898E+04 E0= -.10090847E+04  d E =-.100909E+04  mag=     0.6687
  19 F= -.10093223E+04 E0= -.10093169E+04  d E =-.100932E+04  mag=     0.7653
  20 F= -.10093521E+04 E0= -.10093468E+04  d E =-.100935E+04  mag=     0.7304
  21 F= -.10092325E+04 E0= -.10092271E+04  d E =-.100923E+04  mag=     0.8104
  22 F= -.10095054E+04 E0= -.10095000E+04  d E =-.100951E+04  mag=     0.7476
  23 F= -.10096306E+04 E0= -.10096252E+04  d E =-.100963E+04  mag=     0.7605
  24 F= -.10091194E+04 E0= -.10091143E+04  d E =-.100912E+04  mag=     0.6463
  25 F= -.10096067E+04 E0= -.10096014E+04  d E =-.100961E+04  mag=     0.7215
  26 F= -.10096790E+04 E0= -.10096736E+04  d E =-.100968E+04  mag=     0.7679
  27 F= -.10096369E+04 E0= -.10096315E+04  d E =-.100964E+04  mag=     0.7440
  28 F= -.10097217E+04 E0= -.10097164E+04  d E =-.100972E+04  mag=     0.7458
  29 F= -.10097260E+04 E0= -.10097206E+04  d E =-.100973E+04  mag=     0.7565
  30 F= -.10096558E+04 E0= -.10096503E+04  d E =-.100966E+04  mag=     0.8082
  31 F= -.10097428E+04 E0= -.10097374E+04  d E =-.100974E+04  mag=     0.7624
  32 F= -.10096012E+04 E0= -.10095958E+04  d E =-.100960E+04  mag=     0.7972
  33 F= -.10097638E+04 E0= -.10097584E+04  d E =-.100976E+04  mag=     0.7966
  34 F= -.10097279E+04 E0= -.10097224E+04  d E =-.100973E+04  mag=     0.7856
  35 F= -.10097752E+04 E0= -.10097698E+04  d E =-.100978E+04  mag=     0.7786
  36 F= -.10096932E+04 E0= -.10096878E+04  d E =-.100969E+04  mag=     0.8048
  37 F= -.10097862E+04 E0= -.10097808E+04  d E =-.100979E+04  mag=     0.7443
  38 F= -.10097272E+04 E0= -.10097218E+04  d E =-.100973E+04  mag=     0.7715
  39 F= -.10097951E+04 E0= -.10097897E+04  d E =-.100980E+04  mag=     0.7553
  40 F= -.10097589E+04 E0= -.10097535E+04  d E =-.100976E+04  mag=     0.7609
   1 F= -.10097955E+04 E0= -.10097900E+04  d E =-.111010E-01  mag=     0.7770
   1 F= -.10097836E+04 E0= -.10097780E+04  d E =-.112041E-01  mag=     0.6175
   1 F= -.10094891E+04 E0= -.10094817E+04  d E =-.100949E+04  mag=     0.7071
   2 F= -.10098016E+04 E0= -.10097941E+04  d E =-.100980E+04  mag=     0.6150
   3 F= -.10098207E+04 E0= -.10098132E+04  d E =-.100982E+04  mag=     0.6264
   4 F= -.10095245E+04 E0= -.10095173E+04  d E =-.100952E+04  mag=     0.7675
   5 F= -.10097707E+04 E0= -.10097633E+04  d E =-.100977E+04  mag=     0.7815
   6 F= -.10098293E+04 E0= -.10098219E+04  d E =-.100983E+04  mag=     0.6668
   7 F= -.10097530E+04 E0= -.10097455E+04  d E =-.100975E+04  mag=     0.6909
   8 F= -.10092749E+04 E0= -.10092676E+04  d E =-.100927E+04  mag=     0.8793
   9 F= -.10077497E+04 E0= -.10077425E+04  d E =-.100775E+04  mag=     0.8914
  10 F= -.10094145E+04 E0= -.10094071E+04  d E =-.100941E+04  mag=     0.7377
  11 F= -.10093529E+04 E0= -.10093454E+04  d E =-.100935E+04  mag=     0.6237
  12 F= -.10095168E+04 E0= -.10095093E+04  d E =-.100952E+04  mag=     0.6639
  13 F= -.10081243E+04 E0= -.10081168E+04  d E =-.100812E+04  mag=     0.4498
   1 F= -.10095432E+04 E0= -.10095362E+04  d E =-.138820E-01  mag=     0.6509
   1 F= -.10098428E+04 E0= -.10098394E+04  d E =-.672696E-02  mag=     0.6620

       N       E                     dE             d eps       ncg     rms          rms(c)
DAV:   1    -0.100984502397E+04   -0.10098E+04   -0.60913E-02  1050   0.147E-01    0.155E+00
DAV:   2    -0.100984391600E+04    0.11080E-02   -0.78173E-03  1185   0.155E-01    0.227E+00
DAV:   3    -0.100984275894E+04    0.11571E-02   -0.33837E-03  1035   0.107E-01
   1 F= -.10098428E+04 E0= -.10098394E+04  d E =-.672696E-02  mag=     0.6620

  free  energy   TOTEN  =     -1009.84275894 eV
  energy  without entropy=    -1009.83603199  energy(sigma->0) =    -1009.83939547
```

It started from the perfect crystal's positions, with the bonds round one or two ions bent to hold the extra charge, slightly shaken. In 58 steps F fell by 2.33 eV, E0 ended at −1009.8394 eV, and the largest force ended at 0.579 eV/Å. The relaxation hadn't ended, with about 0.10 eV still to gain, so the energy is an upper bound. The cell's moment is 0.28 μB.

Its atoms are C 1 to 20, N 21 to 60, F 61 to 100, Si 101 to 106, S 107 to 109, Ge 110 to 115 and Se 116 to 119. These are the relaxed atoms nearest to the defect, and any others that moved far or hold much spin, with the moments that VASP found in their spheres.

| Atom | From the defect (Å) | Offset x, y, z (Å) | Moved (Å) | Moment (μB) |
|---|---|---|---|---|
| C18 | 1.48 | −0.40 1.03 0.98 | 0.75 | 0.12 |
| F78 | 1.48 | −1.05 −0.13 1.04 | 1.11 | 0.00 |
| Ge113 | 2.37 | 1.21 2.03 0.14 | 0.23 | −0.02 |
| F89 | 2.56 | 0.77 1.87 −1.57 | 0.42 | 0.00 |
| F94 | 2.65 | 2.47 0.84 0.46 | 0.37 | 0.00 |
| C15 | 2.87 | −0.75 2.14 1.75 | 0.29 | −0.08 |
| F83 | 3.43 | 0.77 −0.22 −3.34 | 0.10 | 0.00 |
| C16 | 3.46 | 0.23 3.11 1.50 | 0.40 | 0.12 |
| F86 | 3.46 | −0.67 −2.89 −1.78 | 0.09 | 0.00 |
| N58 | 3.53 | 2.38 −2.37 −1.10 | 0.05 | 0.00 |
| N36 | 3.56 | −3.08 −1.61 −0.78 | 0.16 | 0.00 |
| N55 | 3.66 | 1.80 −0.08 3.18 | 0.04 | 0.00 |
| N56 | 3.75 | 3.23 −1.75 −0.76 | 0.05 | 0.00 |
| F74 | 3.80 | −3.61 1.16 0.21 | 0.18 | −0.01 |
| F70 | 4.12 | 2.38 3.36 −0.21 | 0.36 | 0.00 |
| Se116 | 5.29 | 0.33 4.84 2.11 | 0.40 | −0.03 |
| C8 | 5.71 | 5.54 0.57 1.23 | 0.05 | −0.20 |
| C6 | 6.27 | 1.96 −5.78 1.40 | 0.06 | −0.18 |
| F65 | 6.68 | 5.32 −2.77 2.95 | 0.33 | 0.00 |

VASP's levels round the last filled one were these, in eV.

```
 spin component 1
 k-point     1 :       0.2300   -0.2720    0.5000
  band No.  band energies     occupation
    321      -1.7300      1.00000
    322      -1.6122      1.00000
    323      -1.3296      1.00000
    324      -0.7739      1.00000
    325      -0.0440      1.00000
    326       0.9264      0.99322
    327       0.9760      0.14883
    328       1.8023      0.00000
    329       2.3388      0.00000
    330       2.4849      0.00000
    331       2.5489      0.00000
    332       2.5553      0.00000
 spin component 2
 k-point     1 :       0.2300   -0.2720    0.5000
  band No.  band energies     occupation
    321      -1.5420      1.00000
    322      -1.5243      1.00000
    323      -1.1037      1.00000
    324      -0.9505      1.00000
    325       0.0461      1.00000
    326       0.9461      0.85795
    327       1.2510      0.00000
    328       2.3016      0.00000
    329       2.3942      0.00000
    330       2.4955      0.00000
    331       2.5622      0.00000
    332       2.6479      0.00000
```

The mean potential at the atoms differs from the perfect cell's so that +0.031 eV is added to each, and the perfect cell's highest filled level, 0.060 eV, is taken away. The shares are from VASP's projections on the atoms.

| Spin | Band | Level (eV) | Filling | Atoms spanned | Largest shares |
|---|---|---|---|---|---|
| up | 326 | 0.90 | 0.99 | 13.3 | S108 11%, S109 11%, C11 11% |
| up | 327 | 0.95 | 0.15 | 3.8 | C18 34%, C16 33%, Se116 15% |
| down | 326 | 0.92 | 0.86 | 5.7 | C8 27%, C6 21%, S107 19% |
| down | 327 | 1.22 | 0.00 | 12.2 | C11 12%, C1 12%, S108 11% |

The defect, or an ion beside it, has given up one or more of the electrons that its nominal charge would keep. The orbital that holds the electron, or part of it, spans 5.7 atoms and lies near the conduction band's edge, so the electron has gone to the band. From this start the defect doesn't localise that carrier, so this isn't counted as a charge state of its own. The carrier is taken as free, which leaves out any weaker binding.

##### Charge −3

VASP printed this energy after each step of the relaxation, in eV, and then these last iterations.

```
   1 F= -.10067323E+04 E0= -.10067304E+04  d E =-.399463E-02  mag=     1.0000
   1 F= -.10052329E+04 E0= -.10052329E+04  d E =-.100523E+04  mag=     1.0000
   2 F= -.10073843E+04 E0= -.10073831E+04  d E =-.100738E+04  mag=     0.9184
   3 F= -.10072702E+04 E0= -.10072688E+04  d E =-.100727E+04  mag=     0.9036
   4 F= -.10077269E+04 E0= -.10077259E+04  d E =-.100773E+04  mag=     0.9325
   5 F= -.10080809E+04 E0= -.10080809E+04  d E =-.100808E+04  mag=     0.9996
   6 F= -.10082491E+04 E0= -.10082491E+04  d E =-.100825E+04  mag=     1.0000
   7 F= -.10076796E+04 E0= -.10076796E+04  d E =-.100768E+04  mag=     1.0000
   8 F= -.10083142E+04 E0= -.10083142E+04  d E =-.100831E+04  mag=     1.0000
   9 F= -.10081515E+04 E0= -.10081515E+04  d E =-.100815E+04  mag=     1.0000
  10 F= -.10084655E+04 E0= -.10084655E+04  d E =-.100847E+04  mag=     1.0000
  11 F= -.10083476E+04 E0= -.10083476E+04  d E =-.100835E+04  mag=     1.0000
  12 F= -.10086356E+04 E0= -.10086356E+04  d E =-.100864E+04  mag=     1.0000
  13 F= -.10085489E+04 E0= -.10085489E+04  d E =-.100855E+04  mag=     1.0000
  14 F= -.10087352E+04 E0= -.10087352E+04  d E =-.100874E+04  mag=     1.0000
  15 F= -.10086343E+04 E0= -.10086343E+04  d E =-.100863E+04  mag=     1.0000
  16 F= -.10087903E+04 E0= -.10087903E+04  d E =-.100879E+04  mag=     1.0000
  17 F= -.10088505E+04 E0= -.10088505E+04  d E =-.100885E+04  mag=     1.0000
  18 F= -.10087603E+04 E0= -.10087603E+04  d E =-.100876E+04  mag=     1.0000
  19 F= -.10088690E+04 E0= -.10088690E+04  d E =-.100887E+04  mag=     1.0000
  20 F= -.10088759E+04 E0= -.10088759E+04  d E =-.100888E+04  mag=     1.0000
  21 F= -.10088616E+04 E0= -.10088616E+04  d E =-.100886E+04  mag=     1.0000
  22 F= -.10088736E+04 E0= -.10088736E+04  d E =-.100887E+04  mag=     1.0000
  23 F= -.10087709E+04 E0= -.10087709E+04  d E =-.100877E+04  mag=     1.0000
  24 F= -.10089057E+04 E0= -.10089057E+04  d E =-.100891E+04  mag=     1.0000
  25 F= -.10088531E+04 E0= -.10088531E+04  d E =-.100885E+04  mag=     1.0000
  26 F= -.10089217E+04 E0= -.10089217E+04  d E =-.100892E+04  mag=     1.0000
  27 F= -.10089345E+04 E0= -.10089345E+04  d E =-.100893E+04  mag=     1.0000
  28 F= -.10089054E+04 E0= -.10089054E+04  d E =-.100891E+04  mag=     1.0000
  29 F= -.10089488E+04 E0= -.10089488E+04  d E =-.100895E+04  mag=     1.0000
  30 F= -.10089469E+04 E0= -.10089469E+04  d E =-.100895E+04  mag=     1.0000
  31 F= -.10089485E+04 E0= -.10089485E+04  d E =-.100895E+04  mag=     1.0000
  32 F= -.10089570E+04 E0= -.10089570E+04  d E =-.100896E+04  mag=     1.0000
  33 F= -.10089332E+04 E0= -.10089332E+04  d E =-.100893E+04  mag=     1.0000
  34 F= -.10089775E+04 E0= -.10089775E+04  d E =-.100898E+04  mag=     1.0000
  35 F= -.10089834E+04 E0= -.10089834E+04  d E =-.100898E+04  mag=     1.0000
  36 F= -.10089746E+04 E0= -.10089746E+04  d E =-.100897E+04  mag=     1.0000
  37 F= -.10089815E+04 E0= -.10089815E+04  d E =-.100898E+04  mag=     1.0000
  38 F= -.10089724E+04 E0= -.10089724E+04  d E =-.100897E+04  mag=     1.0000
  39 F= -.10089853E+04 E0= -.10089853E+04  d E =-.100899E+04  mag=     1.0000
  40 F= -.10089536E+04 E0= -.10089536E+04  d E =-.100895E+04  mag=     1.0000
  41 F= -.10089981E+04 E0= -.10089981E+04  d E =-.100900E+04  mag=     1.0000
  42 F= -.10089685E+04 E0= -.10089685E+04  d E =-.100897E+04  mag=     1.0000
  43 F= -.10090043E+04 E0= -.10090043E+04  d E =-.100900E+04  mag=     1.0000
  44 F= -.10090068E+04 E0= -.10090068E+04  d E =-.100901E+04  mag=     1.0000
  45 F= -.10089997E+04 E0= -.10089997E+04  d E =-.100900E+04  mag=     1.0000
  46 F= -.10090096E+04 E0= -.10090096E+04  d E =-.100901E+04  mag=     1.0000
  47 F= -.10089942E+04 E0= -.10089942E+04  d E =-.100899E+04  mag=     1.0000
  48 F= -.10090124E+04 E0= -.10090124E+04  d E =-.100901E+04  mag=     1.0000
  49 F= -.10089740E+04 E0= -.10089740E+04  d E =-.100897E+04  mag=     1.0000
  50 F= -.10090158E+04 E0= -.10090158E+04  d E =-.100902E+04  mag=     1.0000
  51 F= -.10090059E+04 E0= -.10090059E+04  d E =-.100901E+04  mag=     1.0000
  52 F= -.10090173E+04 E0= -.10090173E+04  d E =-.100902E+04  mag=     1.0000
  53 F= -.10089854E+04 E0= -.10089854E+04  d E =-.100899E+04  mag=     1.0000
  54 F= -.10090200E+04 E0= -.10090200E+04  d E =-.100902E+04  mag=     1.0000
  55 F= -.10090139E+04 E0= -.10090139E+04  d E =-.100901E+04  mag=     1.0000
  56 F= -.10090201E+04 E0= -.10090201E+04  d E =-.100902E+04  mag=     1.0000
  57 F= -.10090011E+04 E0= -.10090011E+04  d E =-.100900E+04  mag=     1.0000
   1 F= -.10090019E+04 E0= -.10090019E+04  d E =-.154820E-19  mag=     1.0000
   1 F= -.10090207E+04 E0= -.10090207E+04  d E =-.121246E-15  mag=     1.0000

       N       E                     dE             d eps       ncg     rms          rms(c)
DAV:   1    -0.100902072426E+04   -0.10090E+04   -0.52117E-04   800   0.413E-02    0.134E-02
DAV:   2    -0.100902073246E+04   -0.82048E-05   -0.85178E-05   760   0.175E-02    0.163E-02
DAV:   3    -0.100902074028E+04   -0.78155E-05   -0.28425E-05   728   0.855E-03
   1 F= -.10090207E+04 E0= -.10090207E+04  d E =-.121246E-15  mag=     1.0000

  free  energy   TOTEN  =     -1009.02074028 eV
  energy  without entropy=    -1009.02074028  energy(sigma->0) =    -1009.02074028
```

It started from the perfect crystal's positions, with the bonds round one or two ions bent to hold the extra charge, slightly shaken. In 60 steps F fell by 2.29 eV, E0 ended at −1009.0207 eV, and the largest force ended at 0.242 eV/Å. The cell's moment is 1.00 μB.

Its atoms are C 1 to 20, N 21 to 60, F 61 to 100, Si 101 to 106, S 107 to 109, Ge 110 to 115 and Se 116 to 119. These are the relaxed atoms nearest to the defect, and any others that moved far or hold much spin, with the moments that VASP found in their spheres.

| Atom | From the defect (Å) | Offset x, y, z (Å) | Moved (Å) | Moment (μB) |
|---|---|---|---|---|
| F78 | 1.31 | −0.87 −0.08 0.98 | 1.29 | 0.05 |
| C18 | 1.47 | −0.24 1.11 0.92 | 0.94 | 0.29 |
| Ge113 | 2.52 | 1.31 2.15 0.06 | 0.08 | −0.02 |
| F89 | 2.68 | 0.82 1.96 −1.64 | 0.30 | 0.00 |
| C15 | 2.86 | −0.55 2.19 1.74 | 0.46 | −0.10 |
| F94 | 2.91 | 2.69 1.07 0.29 | 0.04 | 0.00 |
| N58 | 3.13 | 2.07 −2.08 −1.08 | 0.45 | 0.00 |
| F83 | 3.49 | 0.86 −0.19 −3.38 | 0.10 | 0.00 |
| N55 | 3.53 | 1.80 0.00 3.03 | 0.15 | 0.00 |
| N56 | 3.54 | 3.04 −1.57 −0.90 | 0.30 | 0.00 |
| C16 | 3.54 | 0.43 3.17 1.52 | 0.56 | 0.29 |
| N49 | 3.70 | 1.81 −1.11 3.02 | 0.21 | 0.01 |
| F86 | 3.70 | −0.94 −3.13 −1.72 | 0.45 | 0.00 |
| F99 | 3.72 | −1.23 1.33 −3.26 | 0.20 | 0.00 |
| F70 | 4.29 | 2.39 3.54 −0.44 | 0.48 | 0.00 |
| Si104 | 5.04 | −0.42 −4.57 −2.08 | 0.41 | 0.00 |
| F73 | 5.31 | 3.19 3.10 −2.90 | 0.39 | 0.00 |
| Se116 | 5.39 | 0.47 4.93 2.15 | 0.48 | 0.04 |
| F97 | 5.40 | 0.24 −5.32 −0.87 | 0.36 | 0.00 |
| C8 | 5.79 | 5.59 0.56 1.36 | 0.18 | −0.24 |
| N29 | 5.88 | −4.59 −0.90 3.56 | 0.46 | 0.00 |
| S107 | 6.25 | −6.24 −0.12 0.24 | 0.33 | −0.04 |
| C6 | 6.31 | 2.03 −5.81 1.42 | 0.14 | −0.23 |
| F65 | 6.85 | 5.45 −2.79 3.09 | 0.39 | 0.00 |
| C11 | 9.03 | 3.08 1.39 8.38 | 0.06 | 0.11 |
| C1 | 9.13 | −3.38 1.39 8.37 | 0.06 | 0.11 |

VASP's levels round the last filled one were these, in eV.

```
 spin component 1
 k-point     1 :       0.2300   -0.2720    0.5000
  band No.  band energies     occupation
    322      -1.5950      1.00000
    323      -1.2701      1.00000
    324      -0.5111      1.00000
    325       0.0997      1.00000
    326       0.9065      1.00000
    327       0.9165      1.00000
    328       2.1735      0.00000
    329       2.3814      0.00000
    330       2.5208      0.00000
    331       2.5504      0.00000
    332       2.5784      0.00000
    333       2.6014      0.00000
 spin component 2
 k-point     1 :       0.2300   -0.2720    0.5000
  band No.  band energies     occupation
    321      -1.4603      1.00000
    322      -1.4469      1.00000
    323      -0.9840      1.00000
    324      -0.7925      1.00000
    325       0.2496      1.00000
    326       0.9913      1.00000
    327       1.4295      0.00000
    328       2.3707      0.00000
    329       2.5146      0.00000
    330       2.5638      0.00000
    331       2.5905      0.00000
    332       2.6400      0.00000
```

The mean potential at the atoms differs from the perfect cell's so that −0.005 eV is added to each, and the perfect cell's highest filled level, 0.060 eV, is taken away. The shares are from VASP's projections on the atoms.

| Spin | Band | Level (eV) | Filling | Atoms spanned | Largest shares |
|---|---|---|---|---|---|
| up | 327 | 0.85 | 1.00 | 16.6 | S108 10%, S109 10%, C11 9% |
| up | 328 | 2.11 | 0.00 | 7.2 | C6 27%, C8 21%, Se118 9% |
| down | 325 | 0.18 | 1.00 | 14.3 | C7 11%, C17 11%, C19 10% |
| down | 326 | 0.93 | 1.00 | 5.9 | C8 26%, C6 21%, S107 19% |
| down | 327 | 1.36 | 0.00 | 12.1 | C1 12%, C11 12%, S108 11% |

The defect, or an ion beside it, has given up one or more of the electrons that its nominal charge would keep. The orbital that holds the electron, or part of it, spans 5.9 atoms and lies near the conduction band's edge, so the electron has gone to the band. From this start the defect doesn't localise that carrier, so this isn't counted as a charge state of its own. The carrier is taken as free, which leaves out any weaker binding.

##### Charge −4

VASP printed this energy after each step of the relaxation, in eV, and then these last iterations.

```
   1 F= -.10048333E+04 E0= -.10048297E+04  d E =-.719290E-02
   1 F= -.10038209E+04 E0= -.10038138E+04  d E =-.100382E+04
   2 F= -.10053368E+04 E0= -.10053358E+04  d E =-.100534E+04
   3 F= -.10056978E+04 E0= -.10056978E+04  d E =-.100570E+04
   4 F= -.10033662E+04 E0= -.10033620E+04  d E =-.100337E+04
   5 F= -.10055885E+04 E0= -.10055822E+04  d E =-.100559E+04
   6 F= -.10039375E+04 E0= -.10039310E+04  d E =-.100394E+04
   7 F= -.10059109E+04 E0= -.10059040E+04  d E =-.100591E+04
   8 F= -.10057382E+04 E0= -.10057313E+04  d E =-.100574E+04
   9 F= -.10061153E+04 E0= -.10061104E+04  d E =-.100612E+04
  10 F= -.10063257E+04 E0= -.10063209E+04  d E =-.100633E+04
  11 F= -.10060086E+04 E0= -.10060028E+04  d E =-.100601E+04
  12 F= -.10063608E+04 E0= -.10063526E+04  d E =-.100636E+04
  13 F= -.10062662E+04 E0= -.10062595E+04  d E =-.100627E+04
  14 F= -.10065127E+04 E0= -.10065093E+04  d E =-.100651E+04
  15 F= -.10099356E+04 E0= -.10099356E+04  d E =-.100994E+04
   1 F= -.10055935E+04 E0= -.10055886E+04  d E =-.969317E-02
   1 F= -.10064995E+04 E0= -.10064934E+04  d E =-.121538E-01
   1 F= -.10065768E+04 E0= -.10065717E+04  d E =-.102408E-01
   1 F= -.10065413E+04 E0= -.10065356E+04  d E =-.113977E-01
   1 F= -.10066329E+04 E0= -.10066270E+04  d E =-.117776E-01
   1 F= -.10066718E+04 E0= -.10066666E+04  d E =-.104767E-01
   1 F= -.10065914E+04 E0= -.10065856E+04  d E =-.116021E-01
   1 F= -.10064548E+04 E0= -.10064496E+04  d E =-.105241E-01
   1 F= -.10064547E+04 E0= -.10064494E+04  d E =-.105794E-01
   1 F= -.10058149E+04 E0= -.10058090E+04  d E =-.100581E+04
   2 F= -.10064084E+04 E0= -.10064037E+04  d E =-.100641E+04
   3 F= -.10065739E+04 E0= -.10065708E+04  d E =-.100657E+04
   4 F= -.10062809E+04 E0= -.10062732E+04  d E =-.100628E+04
   5 F= -.10066421E+04 E0= -.10066365E+04  d E =-.100664E+04
   1 F= -.10065175E+04 E0= -.10065112E+04  d E =-.126142E-01
   1 F= -.10066768E+04 E0= -.10066708E+04  d E =-.119983E-01
   1 F= -.10066510E+04 E0= -.10066447E+04  d E =-.126783E-01
   1 F= -.10066978E+04 E0= -.10066901E+04  d E =-.152537E-01
   1 F= -.10067009E+04 E0= -.10066946E+04  d E =-.126300E-01
   1 F= -.10066893E+04 E0= -.10066828E+04  d E =-.129823E-01
   1 F= -.10067031E+04 E0= -.10066992E+04  d E =-.774234E-02
   1 F= -.10066355E+04 E0= -.10066302E+04  d E =-.105182E-01
   1 F= -.10067421E+04 E0= -.10067359E+04  d E =-.125204E-01
   1 F= -.10066468E+04 E0= -.10066398E+04  d E =-.138729E-01
   1 F= -.10067635E+04 E0= -.10067572E+04  d E =-.124852E-01
   1 F= -.10067807E+04 E0= -.10067741E+04  d E =-.131390E-01
   1 F= -.10067259E+04 E0= -.10067198E+04  d E =-.121856E-01
   1 F= -.10067947E+04 E0= -.10067884E+04  d E =-.125620E-01
   1 F= -.10068040E+04 E0= -.10067971E+04  d E =-.138644E-01
   1 F= -.10067725E+04 E0= -.10067661E+04  d E =-.128666E-01
   1 F= -.10068186E+04 E0= -.10068118E+04  d E =-.136352E-01
   1 F= -.10068252E+04 E0= -.10068197E+04  d E =-.109021E-01
   1 F= -.10068194E+04 E0= -.10068125E+04  d E =-.138067E-01
   1 F= -.10068326E+04 E0= -.10068250E+04  d E =-.152099E-01
   1 F= -.10068107E+04 E0= -.10068034E+04  d E =-.146196E-01
   1 F= -.10068424E+04 E0= -.10068354E+04  d E =-.139088E-01
   1 F= -.10068315E+04 E0= -.10068249E+04  d E =-.132488E-01
   1 F= -.10068460E+04 E0= -.10068389E+04  d E =-.142195E-01
   1 F= -.10068190E+04 E0= -.10068139E+04  d E =-.102088E-01
   1 F= -.10068537E+04 E0= -.10068477E+04  d E =-.119589E-01
   1 F= -.10068412E+04 E0= -.10068347E+04  d E =-.131057E-01
   1 F= -.10068597E+04 E0= -.10068539E+04  d E =-.115713E-01
   1 F= -.10068397E+04 E0= -.10068318E+04  d E =-.158455E-01
   1 F= -.10068652E+04 E0= -.10068580E+04  d E =-.144110E-01
   1 F= -.10068632E+04 E0= -.10068566E+04  d E =-.132181E-01
   1 F= -.10068708E+04 E0= -.10068639E+04  d E =-.139938E-01
   1 F= -.10068648E+04 E0= -.10068575E+04  d E =-.146406E-01
   1 F= -.10068769E+04 E0= -.10068684E+04  d E =-.169170E-01
   1 F= -.10068636E+04 E0= -.10068567E+04  d E =-.137063E-01
   1 F= -.10068901E+04 E0= -.10068836E+04  d E =-.129685E-01
   1 F= -.10068394E+04 E0= -.10068327E+04  d E =-.135175E-01
   1 F= -.10069097E+04 E0= -.10069005E+04  d E =-.183917E-01
   1 F= -.10069252E+04 E0= -.10069172E+04  d E =-.159739E-01
   1 F= -.10068412E+04 E0= -.10068327E+04  d E =-.169408E-01
   1 F= -.10069228E+04 E0= -.10069154E+04  d E =-.148007E-01
   1 F= -.10069252E+04 E0= -.10069178E+04  d E =-.148949E-01
   1 F= -.10069120E+04 E0= -.10069039E+04  d E =-.162616E-01
   1 F= -.10068993E+04 E0= -.10068909E+04  d E =-.168548E-01
   1 F= -.10068950E+04 E0= -.10068867E+04  d E =-.165886E-01
   1 F= -.10068785E+04 E0= -.10068697E+04  d E =-.175402E-01
   1 F= -.10069253E+04 E0= -.10069175E+04  d E =-.155951E-01

       N       E                     dE             d eps       ncg     rms          rms(c)
...
DAV:  14    -0.100692463272E+04   -0.55448E-02   -0.12079E-02   664   0.155E-01    0.407E-01
DAV:  15    -0.100692504886E+04   -0.41614E-03   -0.18414E-02   552   0.113E-01    0.338E-01
DAV:  16    -0.100692586528E+04   -0.81642E-03   -0.38908E-03   624   0.114E-01    0.514E-01
DAV:  17    -0.100692424798E+04    0.16173E-02   -0.23167E-03   528   0.880E-02    0.472E-02
DAV:  18    -0.100692521707E+04   -0.96909E-03   -0.50966E-04   456   0.503E-02    0.680E-02
DAV:  19    -0.100692528150E+04   -0.64433E-04   -0.88562E-05   376   0.209E-02
   1 F= -.10069253E+04 E0= -.10069175E+04  d E =-.155951E-01

  free  energy   TOTEN  =     -1006.92528150 eV
  energy  without entropy=    -1006.90968636  energy(sigma->0) =    -1006.91748393
```

It started from the perfect crystal's positions, slightly shaken. In 77 steps F fell by 2.09 eV, E0 ended at −1006.9175 eV, and the largest force ended at 0.736 eV/Å. Its electrons are even in number, and this run had no unpaired spins.

Its atoms are C 1 to 20, N 21 to 60, F 61 to 100, Si 101 to 106, S 107 to 109, Ge 110 to 115 and Se 116 to 119. These are the relaxed atoms nearest to the defect, and any others that moved far.

| Atom | From the defect (Å) | Offset x, y, z (Å) | Moved (Å) |
|---|---|---|---|
| F78 | 1.18 | −0.77 0.03 0.89 | 1.46 |
| C18 | 1.48 | −0.08 1.18 0.90 | 1.13 |
| Ge113 | 2.63 | 1.38 2.23 −0.03 | 0.15 |
| C15 | 2.85 | −0.38 2.27 1.69 | 0.67 |
| F89 | 2.91 | 0.74 2.25 −1.68 | 0.24 |
| N58 | 2.94 | 1.75 −2.10 −1.08 | 0.71 |
| F94 | 3.06 | 2.81 1.20 −0.04 | 0.42 |
| N56 | 3.33 | 2.74 −1.59 −1.02 | 0.60 |
| N55 | 3.50 | 1.88 0.08 2.94 | 0.31 |
| F83 | 3.58 | 1.04 0.00 −3.42 | 0.32 |
| C16 | 3.61 | 0.63 3.25 1.45 | 0.75 |
| F99 | 3.63 | −1.23 1.18 −3.21 | 0.33 |
| F74 | 3.66 | −3.44 1.25 0.06 | 0.46 |
| N49 | 3.73 | 1.90 −1.02 3.04 | 0.28 |
| F85 | 3.79 | −0.73 −2.65 2.61 | 0.30 |
| F86 | 3.86 | −1.16 −3.11 −1.96 | 0.63 |
| N36 | 3.92 | −3.39 −1.71 −0.96 | 0.31 |
| Se117 | 4.19 | −1.93 2.48 2.77 | 0.51 |
| F70 | 4.55 | 2.59 3.70 −0.61 | 0.72 |
| Ge115 | 4.96 | 0.46 −3.87 3.07 | 0.35 |
| F73 | 5.02 | 3.18 2.77 −2.71 | 0.67 |
| N38 | 5.02 | −4.26 −2.32 −1.31 | 0.34 |
| Si104 | 5.05 | −0.68 −4.64 −1.86 | 0.68 |
| Si101 | 5.09 | −2.26 4.07 −2.05 | 0.36 |

VASP's levels round the last filled one were these, in eV.

```
 k-point     1 :       0.2300   -0.2720    0.5000
  band No.  band energies     occupation
    322      -1.4120      2.00000
    323      -1.3256      2.00000
    324      -0.6870      2.00000
    325       0.5384      2.00000
    326       1.3136      2.00000
    327       1.3969      1.61005
    328       1.4212      0.38995
    329       2.1192      0.00000
    330       2.4242      0.00000
    331       2.5008      0.00000
    332       2.5576      0.00000
    333       2.6566      0.00000
```

The mean potential at the atoms differs from the perfect cell's so that −0.045 eV is added to each, and the perfect cell's highest filled level, 0.060 eV, is taken away. The shares are from VASP's projections on the atoms.

| Band | Level (eV) | Filling | Atoms spanned | Largest shares |
|---|---|---|---|---|
| 325 | 0.43 | 1.00 | 15 | C7 11%, C17 10%, C9 10% |
| 327 | 1.29 | 0.80 | 12.8 | C1 12%, C11 12%, S108 11% |
| 328 | 1.32 | 0.20 | 10.3 | C16 18%, C18 15%, C8 12% |

The defect, or an ion beside it, has given up one or more of the electrons that its nominal charge would keep. The orbital that holds the electron, or part of it, spans 10.3 atoms and lies near the conduction band's edge, so the electron has gone to the band. From this start the defect doesn't localise that carrier, so this isn't counted as a charge state of its own. The carrier is taken as free, which leaves out any weaker binding.

##### Its transition levels

Only charge 0 counts as a state of its own, so no level is found.

#### The S interstitial, from void 3

##### Charge +4

VASP printed this energy after each step of the relaxation, in eV, and then these last iterations.

```
   1 F= -.10231486E+04 E0= -.10231459E+04  d E =-.542776E-02
   1 F= -.10211132E+04 E0= -.10211128E+04  d E =-.102111E+04
   2 F= -.10241334E+04 E0= -.10241311E+04  d E =-.102413E+04
   3 F= -.10241993E+04 E0= -.10241980E+04  d E =-.102420E+04
   4 F= -.10215700E+04 E0= -.10215661E+04  d E =-.102157E+04
   1 F= -.10241975E+04 E0= -.10241953E+04  d E =-.441509E-02
   1 F= -.10234148E+04 E0= -.10234089E+04  d E =-.117556E-01
   1 F= -.10245905E+04 E0= -.10245884E+04  d E =-.413281E-02
   1 F= -.10242328E+04 E0= -.10242310E+04  d E =-.356481E-02
   1 F= -.10249301E+04 E0= -.10249282E+04  d E =-.380677E-02
   1 F= -.10244633E+04 E0= -.10244608E+04  d E =-.481949E-02
   1 F= -.10250542E+04 E0= -.10250518E+04  d E =-.465463E-02
   1 F= -.10246360E+04 E0= -.10246342E+04  d E =-.365099E-02
   1 F= -.10251009E+04 E0= -.10250995E+04  d E =-.290994E-02
   1 F= -.10250416E+04 E0= -.10250395E+04  d E =-.432141E-02
   1 F= -.10251665E+04 E0= -.10251647E+04  d E =-.345836E-02
   1 F= -.10250429E+04 E0= -.10250411E+04  d E =-.356670E-02
   1 F= -.10251921E+04 E0= -.10251907E+04  d E =-.280480E-02
   1 F= -.10251721E+04 E0= -.10251701E+04  d E =-.396592E-02
   1 F= -.10251173E+04 E0= -.10251155E+04  d E =-.366319E-02
   1 F= -.10252062E+04 E0= -.10252039E+04  d E =-.465349E-02
   1 F= -.10251804E+04 E0= -.10251781E+04  d E =-.450807E-02
   1 F= -.10252267E+04 E0= -.10252250E+04  d E =-.341370E-02
   1 F= -.10252211E+04 E0= -.10252193E+04  d E =-.359346E-02
   1 F= -.10252185E+04 E0= -.10252155E+04  d E =-.595237E-02
   1 F= -.10252127E+04 E0= -.10252105E+04  d E =-.436838E-02
   1 F= -.10252084E+04 E0= -.10252067E+04  d E =-.338882E-02
   1 F= -.10252009E+04 E0= -.10251993E+04  d E =-.320476E-02
   1 F= -.10252042E+04 E0= -.10252010E+04  d E =-.636884E-02
   1 F= -.10251782E+04 E0= -.10251759E+04  d E =-.461307E-02
   1 F= -.10252263E+04 E0= -.10252242E+04  d E =-.430335E-02

       N       E                     dE             d eps       ncg     rms          rms(c)
...
DAV:  13    -0.102522792492E+04    0.12082E-01   -0.59512E-02   728   0.377E-01    0.614E-01
DAV:  14    -0.102523692836E+04   -0.90034E-02   -0.28983E-02   728   0.230E-01    0.982E-01
DAV:  15    -0.102522725046E+04    0.96779E-02   -0.87649E-02   856   0.289E-01    0.545E-01
DAV:  16    -0.102522513904E+04    0.21114E-02   -0.85552E-03   672   0.251E-01    0.111E-01
DAV:  17    -0.102522628060E+04   -0.11416E-02   -0.35448E-03   656   0.114E-01    0.179E-01
DAV:  18    -0.102522634382E+04   -0.63218E-04   -0.24273E-04   416   0.384E-02
   1 F= -.10252263E+04 E0= -.10252242E+04  d E =-.430335E-02

  free  energy   TOTEN  =     -1025.22634382 eV
  energy  without entropy=    -1025.22204047  energy(sigma->0) =    -1025.22419214
```

It started from PET-MAD's structure, slightly shaken. In 31 steps F fell by 2.08 eV, E0 ended at −1025.2242 eV, and the largest force ended at 0.407 eV/Å. Its electrons are even in number, and this run had no unpaired spins.

Its atoms are C 1 to 20, N 21 to 60, F 61 to 100, Si 101 to 106, S 107 to 111, Ge 112 to 117 and Se 118 to 121. These are the relaxed atoms nearest to the defect, and any others that moved far.

| Atom | From the defect (Å) | Offset x, y, z (Å) | Moved (Å) |
|---|---|---|---|
| S111 (the defect's) | 0.00 | 0.00 0.00 0.00 |  |
| C9 | 1.74 | 0.60 −1.23 1.08 | 0.45 |
| C3 | 1.77 | −0.78 −1.18 1.06 | 0.42 |
| C1 | 2.87 | 1.89 −1.65 1.40 | 0.26 |
| C7 | 2.91 | −2.08 −1.53 1.34 | 0.18 |
| N21 | 3.01 | −0.90 −1.35 −2.53 | 0.76 |
| F82 | 3.01 | −0.19 2.50 −1.66 | 0.34 |
| F84 | 3.09 | −1.90 2.42 0.21 | 0.93 |
| N27 | 3.20 | 0.00 −0.95 −3.05 | 0.90 |
| S108 | 3.34 | 3.17 −0.95 0.41 | 0.31 |
| Si105 | 3.44 | −0.81 3.31 −0.46 | 0.56 |
| N43 | 3.54 | −0.40 0.94 3.39 | 0.24 |
| S110 | 3.54 | −3.40 −0.94 0.37 | 0.27 |
| F88 | 3.69 | 0.34 3.63 0.56 | 0.40 |
| F100 | 4.97 | −1.45 4.66 −0.97 | 0.72 |
| N53 | 5.12 | −3.80 2.43 2.44 | 0.31 |
| N35 | 5.63 | 0.57 −3.52 −4.36 | 0.43 |

VASP's levels round the last filled one were these, in eV.

```
 k-point     1 :       0.2300   -0.2720    0.5000
  band No.  band energies     occupation
    324      -2.5868      2.00000
    325      -2.5059      2.00000
    326      -2.5001      2.00000
    327      -1.9257      2.00000
    328      -1.7035      1.99999
    329      -1.6670      1.93134
    330      -1.6155      0.06867
    331      -0.4774      0.00000
    332      -0.0390      0.00000
    333       0.6132      0.00000
    334       0.6448      0.00000
    335       1.6848      0.00000
```

The mean potential at the atoms differs from the perfect cell's so that +0.040 eV is added to each, and the perfect cell's highest filled level, 0.060 eV, is taken away. The shares are from VASP's projections on the atoms.

| Band | Level (eV) | Filling | Atoms spanned | Largest shares |
|---|---|---|---|---|
| 329 | −1.69 | 0.97 | 10.5 | N60 19%, S111 16%, N42 13% |
| 330 | −1.64 | 0.03 | 13.2 | Se121 13%, Se119 12%, Se120 11% |

The defect, or an ion beside it, has taken one or more electrons from the host, each of which leaves a hole. The orbital that holds the hole, or part of it, spans 13.2 atoms and lies near the valence band's edge, so the hole has gone to the band. From this start the defect doesn't localise that carrier, so this isn't counted as a charge state of its own. The carrier is taken as free, which leaves out any weaker binding.

##### Charge +2

VASP printed this energy after each step of the relaxation, in eV, and then these last iterations.

```
   1 F= -.10261140E+04 E0= -.10261061E+04  d E =-.157704E-01
   1 F= -.10217141E+04 E0= -.10217141E+04  d E =-.102171E+04
   2 F= -.10266523E+04 E0= -.10266485E+04  d E =-.102665E+04
   3 F= -.10267790E+04 E0= -.10267788E+04  d E =-.102678E+04
   4 F= -.10234719E+04 E0= -.10234673E+04  d E =-.102347E+04
   5 F= -.10271272E+04 E0= -.10271266E+04  d E =-.102713E+04
   6 F= -.10261357E+04 E0= -.10261325E+04  d E =-.102614E+04
   7 F= -.10272285E+04 E0= -.10272257E+04  d E =-.102723E+04
   8 F= -.10270969E+04 E0= -.10270913E+04  d E =-.102710E+04
   9 F= -.10274663E+04 E0= -.10274663E+04  d E =-.102747E+04
  10 F= -.10271693E+04 E0= -.10271678E+04  d E =-.102717E+04
  11 F= -.10274346E+04 E0= -.10274326E+04  d E =-.102743E+04
  12 F= -.10275191E+04 E0= -.10275138E+04  d E =-.102752E+04
  13 F= -.10275713E+04 E0= -.10275692E+04  d E =-.102757E+04
   1 F= -.10271882E+04 E0= -.10271861E+04  d E =-.411583E-02
   1 F= -.10275619E+04 E0= -.10275603E+04  d E =-.325605E-02
   1 F= -.10275189E+04 E0= -.10275160E+04  d E =-.578371E-02
   1 F= -.10276198E+04 E0= -.10276166E+04  d E =-.635979E-02
   1 F= -.10276277E+04 E0= -.10276263E+04  d E =-.261231E-02
   1 F= -.10276121E+04 E0= -.10276098E+04  d E =-.454947E-02
   1 F= -.10276167E+04 E0= -.10276140E+04  d E =-.540515E-02
   1 F= -.10275465E+04 E0= -.10275454E+04  d E =-.209619E-02
   1 F= -.10276334E+04 E0= -.10276293E+04  d E =-.811988E-02
   1 F= -.10276283E+04 E0= -.10276262E+04  d E =-.422136E-02
   1 F= -.10276190E+04 E0= -.10276172E+04  d E =-.354162E-02
   1 F= -.10275992E+04 E0= -.10275972E+04  d E =-.409713E-02
   1 F= -.10276330E+04 E0= -.10276312E+04  d E =-.374039E-02

       N       E                     dE             d eps       ncg     rms          rms(c)
...
DAV:   8    -0.102764179028E+04    0.25782E-01   -0.31373E-01   728   0.587E-01    0.660E-01
DAV:   9    -0.102764242756E+04   -0.63728E-03   -0.25510E-02   736   0.584E-01    0.348E-01
DAV:  10    -0.102763459259E+04    0.78350E-02   -0.19354E-02   992   0.575E-01    0.245E-01
DAV:  11    -0.102763320865E+04    0.13839E-02   -0.13704E-02   752   0.357E-01    0.159E-01
DAV:  12    -0.102763307381E+04    0.13485E-03   -0.32197E-03   736   0.176E-01    0.117E-01
DAV:  13    -0.102763304183E+04    0.31982E-04   -0.14822E-03   488   0.126E-01
   1 F= -.10276330E+04 E0= -.10276312E+04  d E =-.374039E-02

  free  energy   TOTEN  =     -1027.63304183 eV
  energy  without entropy=    -1027.62930144  energy(sigma->0) =    -1027.63117163
```

It started from PET-MAD's structure, slightly shaken. In 27 steps F fell by 1.52 eV, E0 ended at −1027.6312 eV, and the largest force ended at 0.418 eV/Å. Its electrons are even in number, and this run had no unpaired spins.

Its atoms are C 1 to 20, N 21 to 60, F 61 to 100, Si 101 to 106, S 107 to 111, Ge 112 to 117 and Se 118 to 121. These are the relaxed atoms nearest to the defect, and any others that moved far.

| Atom | From the defect (Å) | Offset x, y, z (Å) | Moved (Å) |
|---|---|---|---|
| S111 (the defect's) | 0.00 | 0.00 0.00 0.00 |  |
| C9 | 1.75 | 0.60 −1.22 1.10 | 0.45 |
| C3 | 1.76 | −0.77 −1.16 1.08 | 0.41 |
| C1 | 2.88 | 1.89 −1.64 1.42 | 0.22 |
| C7 | 2.91 | −2.07 −1.50 1.37 | 0.18 |
| F82 | 2.95 | −0.17 2.48 −1.60 | 0.28 |
| N21 | 2.97 | −0.91 −1.41 −2.44 | 0.79 |
| F84 | 3.10 | −1.91 2.43 0.27 | 0.91 |
| N27 | 3.19 | −0.05 −1.02 −3.02 | 0.97 |
| S108 | 3.34 | 3.17 −0.96 0.43 | 0.27 |
| Si105 | 3.44 | −0.83 3.31 −0.44 | 0.56 |
| S110 | 3.54 | −3.39 −0.95 0.38 | 0.22 |
| N43 | 3.59 | −0.41 0.98 3.43 | 0.24 |
| F88 | 3.73 | 0.30 3.67 0.59 | 0.44 |
| F100 | 4.96 | −1.48 4.63 −0.98 | 0.72 |
| N35 | 5.62 | 0.61 −3.49 −4.36 | 0.48 |

VASP's levels round the last filled one were these, in eV.

```
 k-point     1 :       0.2300   -0.2720    0.5000
  band No.  band energies     occupation
    325      -1.8740      2.00000
    326      -1.8649      2.00000
    327      -1.8264      2.00000
    328      -1.7793      2.00000
    329      -0.8432      2.00000
    330      -0.7646      1.94203
    331      -0.7110      0.05797
    332      -0.3153      0.00000
    333       1.4201      0.00000
    334       1.4320      0.00000
    335       1.7346      0.00000
    336       1.8300      0.00000
```

The mean potential at the atoms differs from the perfect cell's so that +0.007 eV is added to each, and the perfect cell's highest filled level, 0.060 eV, is taken away. The shares are from VASP's projections on the atoms.

| Band | Level (eV) | Filling | Atoms spanned | Largest shares |
|---|---|---|---|---|
| 330 | −0.82 | 0.97 | 7.6 | Se119 23%, Se118 20%, S109 12% |
| 331 | −0.76 | 0.03 | 11 | C9 16%, S111 14%, C17 13% |

The defect, or an ion beside it, has taken one or more electrons from the host, each of which leaves a hole. The orbital that holds the hole, or part of it, spans 11 atoms and lies near the valence band's edge, so the hole has gone to the band. From this start the defect doesn't localise that carrier, so this isn't counted as a charge state of its own. The carrier is taken as free, which leaves out any weaker binding.

##### Charge 0

VASP printed this energy after each step of the relaxation, in eV, and then these last iterations.

```
   1 F= -.10269188E+04 E0= -.10269188E+04  d E =-.214096E-13
   1 F= -.10230445E+04 E0= -.10230445E+04  d E =-.102304E+04
   2 F= -.10273199E+04 E0= -.10273199E+04  d E =-.102732E+04
   3 F= -.10265615E+04 E0= -.10265615E+04  d E =-.102656E+04
   4 F= -.10276518E+04 E0= -.10276518E+04  d E =-.102765E+04
   5 F= -.10268702E+04 E0= -.10268702E+04  d E =-.102687E+04
   6 F= -.10278097E+04 E0= -.10278097E+04  d E =-.102781E+04
   7 F= -.10275593E+04 E0= -.10275593E+04  d E =-.102756E+04
   8 F= -.10279076E+04 E0= -.10279076E+04  d E =-.102791E+04
   9 F= -.10276517E+04 E0= -.10276517E+04  d E =-.102765E+04
  10 F= -.10279658E+04 E0= -.10279658E+04  d E =-.102797E+04
  11 F= -.10278004E+04 E0= -.10278004E+04  d E =-.102780E+04
  12 F= -.10280125E+04 E0= -.10280125E+04  d E =-.102801E+04
  13 F= -.10278966E+04 E0= -.10278966E+04  d E =-.102790E+04
  14 F= -.10280410E+04 E0= -.10280410E+04  d E =-.102804E+04
  15 F= -.10280276E+04 E0= -.10280276E+04  d E =-.102803E+04
  16 F= -.10280308E+04 E0= -.10280308E+04  d E =-.102803E+04
  17 F= -.10279460E+04 E0= -.10279460E+04  d E =-.102795E+04
  18 F= -.10280479E+04 E0= -.10280479E+04  d E =-.102805E+04
  19 F= -.10280268E+04 E0= -.10280268E+04  d E =-.102803E+04
  20 F= -.10280651E+04 E0= -.10280651E+04  d E =-.102807E+04
  21 F= -.10280476E+04 E0= -.10280476E+04  d E =-.102805E+04
  22 F= -.10280481E+04 E0= -.10280481E+04  d E =-.102805E+04
  23 F= -.10279795E+04 E0= -.10279795E+04  d E =-.102798E+04
  24 F= -.10280646E+04 E0= -.10280646E+04  d E =-.102806E+04
  25 F= -.10280492E+04 E0= -.10280492E+04  d E =-.102805E+04
  26 F= -.10280591E+04 E0= -.10280591E+04  d E =-.102806E+04
  27 F= -.10280382E+04 E0= -.10280382E+04  d E =-.102804E+04
   1 F= -.10280594E+04 E0= -.10280594E+04  d E =-.102557E-15

       N       E                     dE             d eps       ncg     rms          rms(c)
...
DAV:   4    -0.102807430521E+04    0.41262E-02   -0.98936E-01   752   0.235E+00    0.193E+00
DAV:   5    -0.102807245723E+04    0.18480E-02   -0.11204E-01   736   0.832E-01    0.794E-01
DAV:   6    -0.102806280629E+04    0.96509E-02   -0.26983E-02   736   0.396E-01    0.497E-01
DAV:   7    -0.102805965363E+04    0.31527E-02   -0.87151E-03   776   0.316E-01    0.228E-01
DAV:   8    -0.102805958298E+04    0.70646E-04   -0.47204E-03   704   0.159E-01    0.946E-02
DAV:   9    -0.102805940921E+04    0.17377E-03   -0.56558E-04   496   0.731E-02
   1 F= -.10280594E+04 E0= -.10280594E+04  d E =-.102557E-15

  free  energy   TOTEN  =     -1028.05940921 eV
  energy  without entropy=    -1028.05940921  energy(sigma->0) =    -1028.05940921
```

It has 4 electrons more than the nominal charges would give. It started from PET-MAD's structure, slightly shaken. In 29 steps F fell by 1.14 eV, E0 ended at −1028.0594 eV, and the largest force ended at 0.404 eV/Å. Its electrons are even in number, and this run had no unpaired spins.

Its atoms are C 1 to 20, N 21 to 60, F 61 to 100, Si 101 to 106, S 107 to 111, Ge 112 to 117 and Se 118 to 121. These are the relaxed atoms nearest to the defect, and any others that moved far.

| Atom | From the defect (Å) | Offset x, y, z (Å) | Moved (Å) |
|---|---|---|---|
| S111 (the defect's) | 0.00 | 0.00 0.00 0.00 |  |
| C3 | 1.80 | −0.74 −1.34 0.95 | 0.46 |
| C9 | 1.83 | 0.56 −1.45 0.97 | 0.43 |
| C1 | 2.93 | 1.87 −1.85 1.29 | 0.21 |
| F82 | 2.95 | −0.31 2.33 −1.78 | 0.46 |
| C7 | 2.97 | −2.07 −1.70 1.28 | 0.21 |
| N21 | 3.09 | −0.81 −1.79 −2.39 | 0.80 |
| F84 | 3.19 | −2.08 2.41 0.10 | 1.20 |
| N27 | 3.29 | 0.05 −1.39 −2.98 | 0.91 |
| Si105 | 3.35 | −0.90 3.17 −0.59 | 0.68 |
| S108 | 3.38 | 3.15 −1.19 0.34 | 0.27 |
| N43 | 3.49 | −0.36 0.79 3.38 | 0.30 |
| F88 | 3.51 | 0.25 3.47 0.43 | 0.51 |
| S110 | 3.59 | −3.39 −1.16 0.29 | 0.23 |
| N33 | 3.98 | 2.50 2.33 2.03 | 0.31 |
| F100 | 4.89 | −1.41 4.54 −1.15 | 0.89 |
| N25 | 5.42 | −2.16 −4.26 −2.57 | 0.36 |
| N35 | 5.89 | 0.63 −3.74 −4.51 | 0.54 |

VASP's levels round the last filled one were these, in eV.

```
 k-point     1 :       0.2300   -0.2720    0.5000
  band No.  band energies     occupation
    326      -1.6509      2.00000
    327      -1.3443      2.00000
    328      -1.3240      2.00000
    329      -1.2480      2.00000
    330      -0.6902      2.00000
    331       0.4915      2.00000
    332       0.8797      0.00000
    333       0.9151      0.00000
    334       1.1471      0.00000
    335       2.2221      0.00000
    336       2.2948      0.00000
    337       2.6264      0.00000
```

The mean potential at the atoms differs from the perfect cell's so that −0.082 eV is added to each, and the perfect cell's highest filled level, 0.060 eV, is taken away. The shares are from VASP's projections on the atoms.

| Band | Level (eV) | Filling | Atoms spanned | Largest shares |
|---|---|---|---|---|
| 331 | 0.35 | 1.00 | 6.3 | S111 35%, C9 13%, C3 8% |
| 332 | 0.74 | 0.00 | 5.9 | C8 28%, C6 21%, S107 17% |

E_defect − E_perfect = −1028.0594 − (−1021.2124) = −6.847 eV.

With the second sampling of k the same atoms gave this.

```
   1 F= -.10287314E+04 E0= -.10287314E+04  d E =-.106062E-14
```

There the difference is −1028.7314 − (−1021.8253) = −6.906 eV. The error bar is √(0.059² + 0.012²), which is rounded to 0.06 eV.

Against the pure elements, with E_F = 0, E_f = −6.847 − (−7.878) = 1.03 ± 0.06 eV. It becomes 1.03 − (0.18) = 0.85 eV when F-rich and 1.03 − (0.18) = 0.85 eV when F-poor.

##### Its transition levels

Only charge 0 counts as a state of its own, so no level is found.

#### The S-on-Si antisite, on site Si1

##### Charge 0

VASP printed this energy after each step of the relaxation, in eV, and then these last iterations.

```
   1 F= -.10110900E+04 E0= -.10110900E+04  d E =-.243876E-20
   1 F= -.10107437E+04 E0= -.10107437E+04  d E =-.101074E+04
   2 F= -.10118797E+04 E0= -.10118797E+04  d E =-.101188E+04
   3 F= -.10117001E+04 E0= -.10117001E+04  d E =-.101170E+04
   4 F= -.10121118E+04 E0= -.10121118E+04  d E =-.101211E+04
   5 F= -.10118603E+04 E0= -.10118603E+04  d E =-.101186E+04
   6 F= -.10121355E+04 E0= -.10121355E+04  d E =-.101214E+04
   7 F= -.10115285E+04 E0= -.10115285E+04  d E =-.101153E+04
   8 F= -.10122857E+04 E0= -.10122857E+04  d E =-.101229E+04
   9 F= -.10116460E+04 E0= -.10116460E+04  d E =-.101165E+04
  10 F= -.10123094E+04 E0= -.10123094E+04  d E =-.101231E+04
  11 F= -.10122035E+04 E0= -.10122035E+04  d E =-.101220E+04
  12 F= -.10123555E+04 E0= -.10123555E+04  d E =-.101236E+04
  13 F= -.10117449E+04 E0= -.10117449E+04  d E =-.101174E+04
  14 F= -.10123981E+04 E0= -.10123981E+04  d E =-.101240E+04
  15 F= -.10121441E+04 E0= -.10121441E+04  d E =-.101214E+04
  16 F= -.10124232E+04 E0= -.10124232E+04  d E =-.101242E+04
  17 F= -.10122712E+04 E0= -.10122712E+04  d E =-.101227E+04
  18 F= -.10124662E+04 E0= -.10124662E+04  d E =-.101247E+04
  19 F= -.10123458E+04 E0= -.10123458E+04  d E =-.101235E+04
  20 F= -.10124851E+04 E0= -.10124851E+04  d E =-.101249E+04
  21 F= -.10124164E+04 E0= -.10124164E+04  d E =-.101242E+04
  22 F= -.10124899E+04 E0= -.10124899E+04  d E =-.101249E+04
  23 F= -.10124639E+04 E0= -.10124639E+04  d E =-.101246E+04
  24 F= -.10124981E+04 E0= -.10124981E+04  d E =-.101250E+04
  25 F= -.10124837E+04 E0= -.10124837E+04  d E =-.101248E+04
  26 F= -.10124946E+04 E0= -.10124946E+04  d E =-.101249E+04
  27 F= -.10124704E+04 E0= -.10124704E+04  d E =-.101247E+04
  28 F= -.10125001E+04 E0= -.10125001E+04  d E =-.101250E+04
  29 F= -.10124956E+04 E0= -.10124956E+04  d E =-.101250E+04
  30 F= -.10124990E+04 E0= -.10124990E+04  d E =-.101250E+04
  31 F= -.10124856E+04 E0= -.10124856E+04  d E =-.101249E+04
   1 F= -.10124856E+04 E0= -.10124856E+04  d E =-.859349E-31

       N       E                     dE             d eps       ncg     rms          rms(c)
DAV:   1    -0.101248560358E+04   -0.10125E+04   -0.48148E-04   488   0.120E-01    0.260E-02
DAV:   2    -0.101248560269E+04    0.88803E-06   -0.29268E-04   392   0.373E-02    0.258E-02
DAV:   3    -0.101248560000E+04    0.26928E-05   -0.48799E-05   368   0.185E-02    0.182E-02
DAV:   4    -0.101248558946E+04    0.10535E-04   -0.24707E-05   368   0.216E-02
   1 F= -.10124856E+04 E0= -.10124856E+04  d E =-.859349E-31

  free  energy   TOTEN  =     -1012.48558946 eV
  energy  without entropy=    -1012.48558946  energy(sigma->0) =    -1012.48558946
```

At this charge every ion could keep its nominal one. It started from PET-MAD's structure, slightly shaken. In 33 steps F fell by 1.40 eV, E0 ended at −1012.4856 eV, and the largest force ended at 0.398 eV/Å. Its electrons are even in number, and this run had no unpaired spins.

Its atoms are C 1 to 20, N 21 to 60, F 61 to 100, Si 101 to 105, S 106 to 110, Ge 111 to 116 and Se 117 to 120. These are the relaxed atoms nearest to the defect, and any others that moved far.

| Atom | From the defect (Å) | Offset x, y, z (Å) | Moved (Å) |
|---|---|---|---|
| S108 (the defect's) | 0.00 | 0.00 0.00 0.00 | 0.49 |
| F81 | 1.56 | 1.22 0.32 −0.92 | 0.42 |
| F86 | 1.57 | −0.39 1.46 0.43 | 0.48 |
| F73 | 1.64 | −1.00 0.18 −1.29 | 0.76 |
| F97 | 1.72 | 1.11 0.02 1.32 | 0.58 |
| F70 | 2.79 | −1.91 −0.29 2.02 | 0.09 |
| F79 | 2.93 | 0.93 −2.43 −1.36 | 0.11 |
| F89 | 3.56 | −3.14 −1.65 0.23 | 0.16 |
| F69 | 3.56 | 3.12 −1.69 0.23 | 0.04 |
| N58 | 3.90 | 2.84 2.56 0.76 | 0.31 |
| Ge114 | 3.92 | −2.90 −1.78 1.94 | 0.04 |
| F94 | 3.97 | −1.56 −2.84 2.30 | 0.06 |
| N46 | 3.98 | 0.73 2.04 −3.34 | 0.16 |
| N24 | 4.23 | −1.07 −0.30 −4.08 | 0.28 |

VASP's levels round the last filled one were these, in eV.

```
 k-point     1 :       0.2300   -0.2720    0.5000
  band No.  band energies     occupation
    324      -2.2465      2.00000
    325      -1.6531      2.00000
    326      -1.4538      2.00000
    327      -1.3461      2.00000
    328      -1.3059      2.00000
    329       0.0691      2.00000
    330       0.7172      0.00000
    331       0.8417      0.00000
    332       1.2920      0.00000
    333       2.0839      0.00000
    334       2.1445      0.00000
    335       2.5522      0.00000
```

The mean potential at the atoms differs from the perfect cell's so that +0.007 eV is added to each, and the perfect cell's highest filled level, 0.060 eV, is taken away. The shares are from VASP's projections on the atoms.

| Band | Level (eV) | Filling | Atoms spanned | Largest shares |
|---|---|---|---|---|
| 329 | 0.02 | 1.00 | 14.7 | C7 11%, C17 11%, C19 9% |
| 330 | 0.66 | 0.00 | 5.4 | C18 29%, C16 22%, S109 18% |

E_defect − E_perfect = −1012.4856 − (−1021.2124) = 8.727 eV.

With the second sampling of k the same atoms gave this.

```
   1 F= -.10130948E+04 E0= -.10130948E+04  d E =-.276937E-17
```

There the difference is −1013.0948 − (−1021.8253) = 8.731 eV. The error bar is √(0.004² + 0.021²), which is rounded to 0.02 eV.

Against the pure elements, with E_F = 0, E_f = 8.727 + (−8.703) − (−7.878) = 7.90 ± 0.02 eV. It becomes 7.90 + (−5.81) − (0.18) = 1.92 eV when F-rich and 7.90 + (−5.00) − (0.18) = 2.72 eV when F-poor.

#### The S-on-Ge antisite, on site Ge3

##### Charge 0

VASP printed this energy after each step of the relaxation, in eV, and then these last iterations.

```
   1 F= -.10109978E+04 E0= -.10109978E+04  d E =-.308810E-15
   1 F= -.10101081E+04 E0= -.10101081E+04  d E =-.101011E+04
   2 F= -.10114252E+04 E0= -.10114247E+04  d E =-.101143E+04
   3 F= -.10108605E+04 E0= -.10108605E+04  d E =-.101086E+04
   4 F= -.10117215E+04 E0= -.10117215E+04  d E =-.101172E+04
   5 F= -.10116573E+04 E0= -.10116573E+04  d E =-.101166E+04
   6 F= -.10118343E+04 E0= -.10118343E+04  d E =-.101183E+04
   7 F= -.10114303E+04 E0= -.10114303E+04  d E =-.101143E+04
   8 F= -.10119065E+04 E0= -.10119065E+04  d E =-.101191E+04
   9 F= -.10116842E+04 E0= -.10116842E+04  d E =-.101168E+04
  10 F= -.10118843E+04 E0= -.10118843E+04  d E =-.101188E+04
  11 F= -.10119553E+04 E0= -.10119553E+04  d E =-.101196E+04
  12 F= -.10119725E+04 E0= -.10119725E+04  d E =-.101197E+04
  13 F= -.10117869E+04 E0= -.10117869E+04  d E =-.101179E+04
  14 F= -.10119908E+04 E0= -.10119908E+04  d E =-.101199E+04
  15 F= -.10119432E+04 E0= -.10119432E+04  d E =-.101194E+04
  16 F= -.10119955E+04 E0= -.10119955E+04  d E =-.101200E+04
  17 F= -.10119761E+04 E0= -.10119761E+04  d E =-.101198E+04
  18 F= -.10119582E+04 E0= -.10119582E+04  d E =-.101196E+04
  19 F= -.10118764E+04 E0= -.10118764E+04  d E =-.101188E+04
  20 F= -.10119847E+04 E0= -.10119847E+04  d E =-.101198E+04
  21 F= -.10119052E+04 E0= -.10119052E+04  d E =-.101191E+04
   1 F= -.10119846E+04 E0= -.10119846E+04  d E =-.417050E-36

       N       E                     dE             d eps       ncg     rms          rms(c)
...
DAV:   6    -0.101198793621E+04    0.15827E-01   -0.63309E-02   752   0.522E-01    0.914E-01
DAV:   7    -0.101198590333E+04    0.20329E-02   -0.16963E-02   744   0.314E-01    0.250E-01
DAV:   8    -0.101198544394E+04    0.45939E-03   -0.53185E-03   736   0.174E-01    0.189E-01
DAV:   9    -0.101198514191E+04    0.30203E-03   -0.93272E-04   584   0.881E-02    0.942E-02
DAV:  10    -0.101198480731E+04    0.33459E-03   -0.61946E-04   440   0.108E-01    0.343E-02
DAV:  11    -0.101198462235E+04    0.18497E-03   -0.90439E-04   520   0.118E-01
   1 F= -.10119846E+04 E0= -.10119846E+04  d E =-.417050E-36

  free  energy   TOTEN  =     -1011.98462235 eV
  energy  without entropy=    -1011.98462235  energy(sigma->0) =    -1011.98462235
```

At this charge every ion could keep its nominal one. It started from PET-MAD's structure, slightly shaken. In 23 steps F fell by 0.99 eV, E0 ended at −1011.9846 eV, and the largest force ended at 0.403 eV/Å. Its electrons are even in number, and this run had no unpaired spins.

Its atoms are C 1 to 20, N 21 to 60, F 61 to 100, Si 101 to 106, S 107 to 111, Ge 112 to 116 and Se 117 to 120. These are the relaxed atoms nearest to the defect, and any others that moved far.

| Atom | From the defect (Å) | Offset x, y, z (Å) | Moved (Å) |
|---|---|---|---|
| S111 (the defect's) | 0.00 | 0.00 0.00 0.00 | 0.21 |
| F85 | 1.73 | −0.73 0.37 −1.52 | 1.29 |
| F92 | 1.79 | 0.79 −0.34 1.57 | 0.89 |
| Se120 | 2.27 | −0.67 −2.17 −0.13 | 0.23 |
| Se119 | 2.30 | 2.02 −0.17 −1.09 | 0.08 |
| C6 | 3.05 | 1.71 −1.87 −1.70 | 0.09 |
| C5 | 3.09 | 0.69 −2.68 −1.36 | 0.11 |
| N49 | 3.22 | 1.67 2.75 −0.09 | 0.18 |
| N45 | 3.65 | −1.14 3.15 1.46 | 0.17 |
| F100 | 3.96 | 1.28 2.21 3.03 | 0.41 |
| F82 | 4.05 | 3.22 0.64 2.37 | 0.37 |
| N21 | 4.07 | 2.37 −2.69 1.93 | 0.37 |
| F97 | 4.22 | 0.16 −1.26 −4.03 | 0.10 |
| N55 | 4.24 | 1.78 3.85 0.02 | 0.20 |

These pairs are much closer than any of their kind in the perfect crystal: S–Se at 2.27 Å and S–Se at 2.30 Å.

VASP's levels round the last filled one were these, in eV.

```
 k-point     1 :       0.2300   -0.2720    0.5000
  band No.  band energies     occupation
    324      -2.2028      2.00000
    325      -1.6024      2.00000
    326      -1.4481      2.00000
    327      -1.2901      2.00000
    328      -1.2346      2.00000
    329       0.1099      2.00000
    330       0.7025      0.00000
    331       0.7320      0.00000
    332       1.1574      0.00000
    333       1.3046      0.00000
    334       1.3418      0.00000
    335       2.0902      0.00000
```

The mean potential at the atoms differs from the perfect cell's so that −0.011 eV is added to each, and the perfect cell's highest filled level, 0.060 eV, is taken away. The shares are from VASP's projections on the atoms.

| Band | Level (eV) | Filling | Atoms spanned | Largest shares |
|---|---|---|---|---|
| 329 | 0.04 | 1.00 | 14.5 | C17 12%, C7 11%, C19 9% |
| 330 | 0.63 | 0.00 | 6.6 | C8 25%, C6 20%, S107 16% |

E_defect − E_perfect = −1011.9846 − (−1021.2124) = 9.228 eV.

With the second sampling of k the same atoms gave this.

```
   1 F= -.10125928E+04 E0= -.10125928E+04  d E =-.374010E-32
```

There the difference is −1012.5928 − (−1021.8253) = 9.233 eV. The error bar is √(0.005² + 0.017²), which is rounded to 0.02 eV.

Against the pure elements, with E_F = 0, E_f = 9.228 + (−13.785) − (−7.878) = 3.32 ± 0.02 eV. It becomes 3.32 + (−1.50) − (0.18) = 1.64 eV when F-rich and 3.32 + (−0.97) − (0.18) = 2.17 eV when F-poor.

##### Charge 0, another start, from the atoms of charge −1

VASP printed this energy after each step of the relaxation, in eV, and then these last iterations.

```
   1 F= -.10116058E+04 E0= -.10115954E+04  d E =-.208199E-01
   1 F= -.10113223E+04 E0= -.10113142E+04  d E =-.101132E+04
   1 F= -.10117224E+04 E0= -.10117131E+04  d E =-.186644E-01
   1 F= -.10116653E+04 E0= -.10116581E+04  d E =-.143588E-01
   1 F= -.10117993E+04 E0= -.10117906E+04  d E =-.174047E-01
   1 F= -.10110984E+04 E0= -.10110914E+04  d E =-.141462E-01
   1 F= -.10117436E+04 E0= -.10117349E+04  d E =-.173112E-01
   1 F= -.10118284E+04 E0= -.10118212E+04  d E =-.143558E-01
   1 F= -.10118517E+04 E0= -.10118437E+04  d E =-.159473E-01
   1 F= -.10117201E+04 E0= -.10117128E+04  d E =-.144907E-01
   1 F= -.10118122E+04 E0= -.10118070E+04  d E =-.104563E-01
   1 F= -.10118674E+04 E0= -.10118614E+04  d E =-.120237E-01
   1 F= -.10118659E+04 E0= -.10118591E+04  d E =-.137373E-01
   1 F= -.10118468E+04 E0= -.10118386E+04  d E =-.163871E-01
   1 F= -.10118581E+04 E0= -.10118525E+04  d E =-.112857E-01
   1 F= -.10117181E+04 E0= -.10117118E+04  d E =-.125794E-01
   1 F= -.10118703E+04 E0= -.10118666E+04  d E =-.748443E-02
   1 F= -.10118690E+04 E0= -.10118623E+04  d E =-.134606E-01
   1 F= -.10118355E+04 E0= -.10118347E+04  d E =-.145896E-02
   1 F= -.10118699E+04 E0= -.10118627E+04  d E =-.144815E-01

       N       E                     dE             d eps       ncg     rms          rms(c)
...
DAV:  16    -0.101187384569E+04   -0.12031E-02   -0.21947E-02   664   0.246E-01    0.870E-01
DAV:  17    -0.101187366061E+04    0.18508E-03   -0.67345E-03   688   0.190E-01    0.800E-01
DAV:  18    -0.101186892007E+04    0.47405E-02   -0.92035E-04   472   0.109E-01    0.397E-01
DAV:  19    -0.101186950488E+04   -0.58481E-03   -0.86287E-04   552   0.728E-02    0.172E-01
DAV:  20    -0.101186976384E+04   -0.25895E-03   -0.19060E-04   400   0.351E-02    0.227E-02
DAV:  21    -0.101186993325E+04   -0.16942E-03   -0.13227E-04   368   0.263E-02
   1 F= -.10118699E+04 E0= -.10118627E+04  d E =-.144815E-01

  free  energy   TOTEN  =     -1011.86993325 eV
  energy  without entropy=    -1011.85545180  energy(sigma->0) =    -1011.86269252
```

It started from an earlier relaxed structure of charge −1, whose atoms had ended in other places. In 20 steps F fell by 0.26 eV, E0 ended at −1011.8627 eV, and the largest force ended at 0.278 eV/Å. Its electrons are even in number, and this run had no unpaired spins.

Its atoms are C 1 to 20, N 21 to 60, F 61 to 100, Si 101 to 106, S 107 to 111, Ge 112 to 116 and Se 117 to 120. These are the relaxed atoms nearest to the defect, and any others that moved far.

| Atom | From the defect (Å) | Offset x, y, z (Å) | Moved (Å) |
|---|---|---|---|
| S111 (the defect's) | 0.00 | 0.00 0.00 0.00 | 0.26 |
| F85 | 1.64 | −0.76 0.59 −1.32 | 1.05 |
| Se120 | 2.15 | −0.47 −2.10 0.04 | 0.41 |
| Se119 | 2.36 | 2.16 −0.19 −0.91 | 0.23 |
| F92 | 2.55 | 1.02 0.22 2.32 | 0.99 |
| C5 | 3.08 | 0.86 −2.69 −1.22 | 0.20 |
| C6 | 3.09 | 1.86 −1.87 −1.61 | 0.17 |
| N49 | 3.27 | 1.84 2.70 0.14 | 0.20 |
| N45 | 3.60 | −1.05 3.09 1.52 | 0.21 |
| N21 | 3.95 | 2.25 −2.46 2.11 | 0.09 |
| F97 | 4.08 | 0.20 −1.20 −3.89 | 0.08 |
| F70 | 4.14 | −2.56 −1.01 −3.08 | 0.08 |
| F82 | 4.15 | 3.30 0.69 2.43 | 0.41 |
| Si105 | 4.15 | 2.07 1.00 3.46 | 0.41 |
| F84 | 4.82 | 1.66 −0.14 4.53 | 0.35 |
| F88 | 5.75 | 3.08 1.75 4.53 | 0.33 |

These pairs are much closer than any of their kind in the perfect crystal: S–Se at 2.15 Å and S–Se at 2.36 Å.

VASP's levels round the last filled one were these, in eV.

```
 k-point     1 :       0.2300   -0.2720    0.5000
  band No.  band energies     occupation
    324      -2.2351      2.00000
    325      -2.0521      2.00000
    326      -1.6330      2.00000
    327      -1.5996      2.00000
    328      -1.3096      2.00000
    329       0.1119      1.65379
    330       0.1386      0.34621
    331       0.5198      0.00000
    332       0.5757      0.00000
    333       1.2563      0.00000
    334       1.3693      0.00000
    335       1.6521      0.00000
```

The mean potential at the atoms differs from the perfect cell's so that −0.027 eV is added to each, and the perfect cell's highest filled level, 0.060 eV, is taken away. The shares are from VASP's projections on the atoms.

| Band | Level (eV) | Filling | Atoms spanned | Largest shares |
|---|---|---|---|---|
| 329 | 0.03 | 0.83 | 14.6 | C7 12%, C17 11%, C9 9% |
| 330 | 0.05 | 0.17 | 5.1 | Se119 36%, S111 21%, C6 9% |
| 331 | 0.43 | 0.00 | 5.6 | C18 28%, C16 22%, S109 18% |
| 332 | 0.49 | 0.00 | 7.1 | Se119 24%, C8 19%, C6 13% |

The defect, or an ion beside it, has taken one or more electrons from the host, each of which leaves a hole. The orbital that holds the hole, or part of it, spans 14.6 atoms and lies near the valence band's edge, so the hole has gone to the band. Another start for this charge left no carrier in a band, and that one counts as the defect's own state. Its cell's energy is 0.12 eV lower than this.

##### Charge −1

VASP printed this energy after each step of the relaxation, in eV, and then these last iterations.

```
   1 F= -.10091423E+04 E0= -.10091403E+04  d E =-.382780E-02  mag=     1.0000
   1 F= -.10095149E+04 E0= -.10095143E+04  d E =-.100951E+04  mag=     1.0000
   2 F= -.10094407E+04 E0= -.10094404E+04  d E =-.100944E+04  mag=     1.0000
   3 F= -.10099346E+04 E0= -.10099346E+04  d E =-.100993E+04  mag=     1.0000
   4 F= -.10100933E+04 E0= -.10100933E+04  d E =-.101009E+04  mag=     1.0000
   5 F= -.10105589E+04 E0= -.10105589E+04  d E =-.101056E+04  mag=     1.0000
   6 F= -.10097387E+04 E0= -.10097387E+04  d E =-.100974E+04  mag=     1.0000
   7 F= -.10111025E+04 E0= -.10111025E+04  d E =-.101110E+04  mag=     1.0000
   8 F= -.10112469E+04 E0= -.10112469E+04  d E =-.101125E+04  mag=     1.0000
   9 F= -.10103159E+04 E0= -.10103159E+04  d E =-.101032E+04  mag=     1.0000
  10 F= -.10116668E+04 E0= -.10116668E+04  d E =-.101167E+04  mag=     1.0000
  11 F= -.10105678E+04 E0= -.10105678E+04  d E =-.101057E+04  mag=     1.0000
  12 F= -.10118452E+04 E0= -.10118452E+04  d E =-.101185E+04  mag=     1.0000
  13 F= -.10119170E+04 E0= -.10119170E+04  d E =-.101192E+04  mag=     1.0000
  14 F= -.10116388E+04 E0= -.10116388E+04  d E =-.101164E+04  mag=     1.0000
  15 F= -.10119458E+04 E0= -.10119458E+04  d E =-.101195E+04  mag=     1.0000
  16 F= -.10118697E+04 E0= -.10118697E+04  d E =-.101187E+04  mag=     1.0000
  17 F= -.10120082E+04 E0= -.10120082E+04  d E =-.101201E+04  mag=     1.0000
  18 F= -.10120314E+04 E0= -.10120314E+04  d E =-.101203E+04  mag=     1.0000
  19 F= -.10118534E+04 E0= -.10118534E+04  d E =-.101185E+04  mag=     1.0000
  20 F= -.10120455E+04 E0= -.10120455E+04  d E =-.101205E+04  mag=     1.0000
  21 F= -.10120341E+04 E0= -.10120341E+04  d E =-.101203E+04  mag=     1.0000
  22 F= -.10119804E+04 E0= -.10119804E+04  d E =-.101198E+04  mag=     1.0000
  23 F= -.10120748E+04 E0= -.10120748E+04  d E =-.101207E+04  mag=     1.0000
  24 F= -.10120220E+04 E0= -.10120220E+04  d E =-.101202E+04  mag=     1.0000
  25 F= -.10120905E+04 E0= -.10120905E+04  d E =-.101209E+04  mag=     1.0000
  26 F= -.10120978E+04 E0= -.10120978E+04  d E =-.101210E+04  mag=     1.0000
  27 F= -.10120754E+04 E0= -.10120754E+04  d E =-.101208E+04  mag=     1.0000
  28 F= -.10121092E+04 E0= -.10121092E+04  d E =-.101211E+04  mag=     1.0000
  29 F= -.10121120E+04 E0= -.10121120E+04  d E =-.101211E+04  mag=     1.0000
  30 F= -.10120799E+04 E0= -.10120799E+04  d E =-.101208E+04  mag=     1.0000
  31 F= -.10121183E+04 E0= -.10121183E+04  d E =-.101212E+04  mag=     1.0000
  32 F= -.10121004E+04 E0= -.10121004E+04  d E =-.101210E+04  mag=     1.0000
  33 F= -.10121030E+04 E0= -.10121030E+04  d E =-.101210E+04  mag=     1.0000
  34 F= -.10120595E+04 E0= -.10120595E+04  d E =-.101206E+04  mag=     1.0000
  35 F= -.10121185E+04 E0= -.10121185E+04  d E =-.101212E+04  mag=     1.0000
  36 F= -.10120956E+04 E0= -.10120956E+04  d E =-.101210E+04  mag=     1.0000
  37 F= -.10121266E+04 E0= -.10121266E+04  d E =-.101213E+04  mag=     1.0000
  38 F= -.10121125E+04 E0= -.10121125E+04  d E =-.101211E+04  mag=     1.0000
  39 F= -.10121071E+04 E0= -.10121071E+04  d E =-.101211E+04  mag=     1.0000
  40 F= -.10120779E+04 E0= -.10120779E+04  d E =-.101208E+04  mag=     1.0000
  41 F= -.10121169E+04 E0= -.10121169E+04  d E =-.101212E+04  mag=     1.0000
  42 F= -.10121173E+04 E0= -.10121173E+04  d E =-.101212E+04  mag=     1.0000
  43 F= -.10120991E+04 E0= -.10120991E+04  d E =-.101210E+04  mag=     1.0000
  44 F= -.10121175E+04 E0= -.10121175E+04  d E =-.101212E+04  mag=     1.0000
   1 F= -.10121181E+04 E0= -.10121181E+04  d E =-.125748E-19  mag=     1.0000

       N       E                     dE             d eps       ncg     rms          rms(c)
DAV:   1    -0.101211805421E+04   -0.10121E+04   -0.15056E-05   736   0.650E-03    0.294E-03
DAV:   2    -0.101211805371E+04    0.49652E-06   -0.26097E-06   736   0.265E-03    0.360E-03
DAV:   3    -0.101211805365E+04    0.65811E-07   -0.81656E-07   736   0.137E-03
   1 F= -.10121181E+04 E0= -.10121181E+04  d E =-.125748E-19  mag=     1.0000

  free  energy   TOTEN  =     -1012.11805365 eV
  energy  without entropy=    -1012.11805365  energy(sigma->0) =    -1012.11805365
```

It has 1 electron more than the nominal charges would give. It started from the perfect crystal's positions, with the bonds round one or two ions bent to hold the extra charge, slightly shaken. In 46 steps F fell by 2.98 eV, E0 ended at −1012.1181 eV, and the largest force ended at 0.442 eV/Å. The cell's moment is 1.00 μB.

Its atoms are C 1 to 20, N 21 to 60, F 61 to 100, Si 101 to 106, S 107 to 111, Ge 112 to 116 and Se 117 to 120. These are the relaxed atoms nearest to the defect, and any others that moved far or hold much spin, with the moments that VASP found in their spheres.

| Atom | From the defect (Å) | Offset x, y, z (Å) | Moved (Å) | Moment (μB) |
|---|---|---|---|---|
| S111 (the defect's) | 0.00 | 0.00 0.00 0.00 | 0.42 | 0.18 |
| F85 | 1.65 | −0.66 0.64 −1.37 | 0.92 | 0.02 |
| Se120 | 2.13 | −0.26 −2.11 −0.16 | 0.33 | −0.01 |
| F92 | 2.67 | 1.26 0.29 2.33 | 1.02 | 0.00 |
| Se119 | 2.85 | 2.63 −0.18 −1.10 | 0.32 | 0.43 |
| C5 | 3.20 | 1.18 −2.64 −1.37 | 0.23 | 0.02 |
| C6 | 3.34 | 2.20 −1.81 −1.74 | 0.23 | −0.01 |
| N49 | 3.50 | 2.19 2.74 0.03 | 0.25 | 0.00 |
| N45 | 3.51 | −0.74 3.13 1.41 | 0.18 | 0.00 |
| N47 | 4.00 | −2.95 −2.13 1.65 | 0.02 | 0.00 |
| N21 | 4.01 | 2.52 −2.42 1.97 | 0.03 | 0.00 |
| F62 | 4.03 | −3.22 0.73 2.31 | 0.04 | 0.00 |
| N31 | 4.06 | −1.58 3.07 2.13 | 0.16 | 0.00 |
| F70 | 4.10 | −2.27 −1.03 −3.25 | 0.08 | 0.00 |
| Si105 | 4.27 | 2.36 1.05 3.40 | 0.34 | 0.00 |
| F82 | 4.34 | 3.57 0.70 2.37 | 0.38 | 0.00 |
| F84 | 4.93 | 1.98 −0.07 4.52 | 0.38 | 0.00 |

These pairs are much closer than any of their kind in the perfect crystal: S–Se at 2.13 Å and S–Se at 2.85 Å.

VASP's levels round the last filled one were these, in eV.

```
 spin component 1
 k-point     1 :       0.2300   -0.2720    0.5000
  band No.  band energies     occupation
    325      -1.6694      1.00000
    326      -1.6267      1.00000
    327      -1.3668      1.00000
    328      -1.2469      1.00000
    329      -0.6049      1.00000
    330       0.0837      1.00000
    331       0.5406      0.00000
    332       0.9836      0.00000
    333       1.3355      0.00000
    334       1.9761      0.00000
    335       2.3004      0.00000
    336       2.4295      0.00000
 spin component 2
 k-point     1 :       0.2300   -0.2720    0.5000
  band No.  band energies     occupation
    324      -2.1543      1.00000
    325      -1.6679      1.00000
    326      -1.6224      1.00000
    327      -1.3657      1.00000
    328      -1.1194      1.00000
    329       0.0838      1.00000
    330       0.5390      0.00000
    331       0.5918      0.00000
    332       1.0351      0.00000
    333       1.3356      0.00000
    334       1.9790      0.00000
    335       2.4334      0.00000
```

The mean potential at the atoms differs from the perfect cell's so that −0.040 eV is added to each, and the perfect cell's highest filled level, 0.060 eV, is taken away. The shares are from VASP's projections on the atoms.

| Spin | Band | Level (eV) | Filling | Atoms spanned | Largest shares |
|---|---|---|---|---|---|
| up | 330 | −0.02 | 1.00 | 14.7 | C7 11%, C17 11%, C9 9% |
| up | 331 | 0.44 | 0.00 | 5.3 | C18 29%, C16 22%, S109 18% |
| down | 329 | −0.02 | 1.00 | 14.7 | C7 11%, C17 11%, C9 9% |
| down | 330 | 0.44 | 0.00 | 5.9 | C18 28%, C16 21%, S109 17% |
| down | 331 | 0.49 | 0.00 | 3.2 | Se119 51%, S111 21%, Ge112 7% |

VASP's potentials at the atoms were these, in eV.

```
       1 -58.1062       2 -57.1215       3 -56.9928       4 -57.9911       5 -57.8075
       6 -57.9009       7 -57.5136       8 -59.9538       9 -56.8256      10 -59.1777
      11 -57.9442      12 -56.9586      13 -56.9580      14 -58.1035      15 -58.3890
      16 -58.2645      17 -57.6254      18 -60.4533      19 -56.8682      20 -59.2305
      21 -73.9691      22 -72.0975      23 -73.6520      24 -73.4811      25 -73.6291
      26 -73.5752      27 -73.9781      28 -73.5612      29 -74.5887      30 -73.4526
      31 -74.1226      32 -73.4331      33 -73.2160      34 -73.6000      35 -74.5641
      36 -73.7633      37 -73.6583      38 -73.7813      39 -73.2165      40 -72.6327
      41 -74.3351      42 -72.1311      43 -73.3282      44 -73.5818      45 -74.1186
      46 -73.4699      47 -74.3320      48 -73.4515      49 -74.1386      50 -73.3978
      51 -73.6320      52 -73.3758      53 -73.2682      54 -73.4962      55 -74.1362
      56 -73.6703      57 -73.3428      58 -73.6962      59 -73.2727      60 -72.7251
      61 -85.2052      62 -85.7430      63 -85.1526      64 -85.7804      65 -84.8713
      66 -85.3394      67 -84.7480      68 -85.7027      69 -84.1266      70 -83.9963
      71 -84.7281      72 -84.9983      73 -85.1326      74 -84.2954      75 -84.8934
      76 -84.5965      77 -85.5084      78 -86.9804      79 -85.0875      80 -85.7494
      81 -85.1902      82 -83.4285      83 -85.1918      84 -83.3443      85 -85.5754
      86 -85.3222      87 -84.3208      88 -82.5793      89 -84.4304      90 -83.7527
      91 -84.2594      92 -82.7622      93 -85.1074      94 -84.5062      95 -85.0081
      96 -84.2861      97 -85.4459      98 -86.5469      99 -85.1885     100 -83.4305
     101 -93.9668     102 -94.4147     103 -93.6471     104 -93.9408     105 -92.2856
     106 -93.6782     107 -94.9139     108 -95.8502     109 -95.3782     110 -95.6973
     111 -96.9000     112 -41.4793     113 -41.8798     114 -42.2476     115 -41.7561
     116 -41.5496     117 -63.8945     118 -63.6782     119 -63.1386     120 -63.8572
```

F88, 5.9 Å away, lies 3.0 V from the far atoms' median. So the alignment leaves out F88. F85, 1.7 Å away, lies 2.4 V from the far atoms' median. So the alignment leaves out F86 and S109. F84, 4.9 Å away, lies 2.2 V from the far atoms' median. So the alignment leaves out F84.

The point-charge model gives +0.352 eV for the images. Beyond 4.85 Å the 93 remaining far atoms' potentials differ from the model's by −0.068 V, with a scatter of 0.251 V. So E_corr = 0.352 − (−1)(−0.068) = +0.284 eV.

E_defect − E_perfect = −1012.1181 − (−1021.2124) = 9.094 eV.

With the second sampling of k the same atoms gave this.

```
   1 F= -.10127130E+04 E0= -.10127130E+04  d E =-.541712E-23  mag=     1.0000
```

There the difference is −1012.7130 − (−1021.8253) = 9.112 eV. The error bar is √(0.018² + 0.251² + 0.015²), which is rounded to 0.25 eV.

Against the pure elements, with E_F = 0, E_f = 9.094 + (0.284) + (−13.785) − (−7.878) + (−1)(−0.027) = 3.50 ± 0.25 eV. It becomes 3.50 + (−1.50) − (0.18) = 1.82 eV when F-rich and 3.50 + (−0.97) − (0.18) = 2.35 eV when F-poor.

##### Charge −1, another start, from the atoms of charge 0

VASP printed this energy after each step of the relaxation, in eV, and then these last iterations.

```
   1 F= -.10109864E+04 E0= -.10109808E+04  d E =-.112268E-01  mag=     0.2897
   1 F= -.10079163E+04 E0= -.10079107E+04  d E =-.100792E+04  mag=     0.0165
   2 F= -.10108969E+04 E0= -.10108905E+04  d E =-.101090E+04  mag=     0.1518
   3 F= -.10110599E+04 E0= -.10110531E+04  d E =-.101106E+04  mag=     0.1996
   4 F= -.10110057E+04 E0= -.10109995E+04  d E =-.101101E+04  mag=     0.0791
   5 F= -.10110316E+04 E0= -.10110247E+04  d E =-.101103E+04  mag=     0.2710
   6 F= -.10109754E+04 E0= -.10109689E+04  d E =-.101098E+04  mag=     0.0914
   7 F= -.10102167E+04 E0= -.10102109E+04  d E =-.101022E+04  mag=     0.0198
   8 F= -.10109800E+04 E0= -.10109741E+04  d E =-.101098E+04  mag=     0.0672
   9 F= -.10108419E+04 E0= -.10108359E+04  d E =-.101084E+04  mag=     0.1112
  10 F= -.10109990E+04 E0= -.10109927E+04  d E =-.101100E+04  mag=     0.0814
  11 F= -.10109215E+04 E0= -.10109150E+04  d E =-.101092E+04  mag=     0.1069
  12 F= -.10110302E+04 E0= -.10110238E+04  d E =-.101103E+04  mag=     0.2089
   1 F= -.10110589E+04 E0= -.10110532E+04  d E =-.114155E-01  mag=     0.1464

       N       E                     dE             d eps       ncg     rms          rms(c)
DAV:   1    -0.101106085455E+04   -0.10111E+04   -0.54647E-03   936   0.783E-02    0.507E-01
DAV:   2    -0.101105977338E+04    0.10812E-02   -0.90425E-04   816   0.559E-02    0.611E-01
DAV:   3    -0.101105889798E+04    0.87540E-03   -0.19997E-04   784   0.238E-02
   1 F= -.10110589E+04 E0= -.10110532E+04  d E =-.114155E-01  mag=     0.1464

  free  energy   TOTEN  =     -1011.05889798 eV
  energy  without entropy=    -1011.04748244  energy(sigma->0) =    -1011.05319021
```

It started from an earlier relaxed structure of charge 0, whose atoms had ended in other places. In 14 steps F fell by 0.07 eV, E0 ended at −1011.0532 eV, and the largest force ended at 0.535 eV/Å. The cell's moment is −0.11 μB.

Its atoms are C 1 to 20, N 21 to 60, F 61 to 100, Si 101 to 106, S 107 to 111, Ge 112 to 116 and Se 117 to 120. These are the relaxed atoms nearest to the defect, and any others that moved far or hold much spin, with the moments that VASP found in their spheres.

| Atom | From the defect (Å) | Offset x, y, z (Å) | Moved (Å) | Moment (μB) |
|---|---|---|---|---|
| S111 (the defect's) | 0.00 | 0.00 0.00 0.00 | 0.25 | 0.01 |
| F85 | 1.70 | −0.69 0.30 −1.53 | 1.35 | 0.01 |
| F92 | 1.85 | 0.79 −0.25 1.65 | 0.81 | 0.00 |
| Se120 | 2.23 | −0.61 −2.15 −0.03 | 0.30 | 0.00 |
| Se119 | 2.31 | 2.09 −0.23 −0.97 | 0.17 | 0.04 |
| C6 | 3.07 | 1.76 −1.90 −1.65 | 0.10 | 0.10 |
| C5 | 3.09 | 0.73 −2.71 −1.27 | 0.12 | −0.03 |
| N49 | 3.25 | 1.73 2.75 −0.03 | 0.19 | 0.00 |
| N45 | 3.65 | −1.11 3.11 1.55 | 0.16 | 0.00 |
| F100 | 3.97 | 1.31 2.19 3.04 | 0.43 | 0.00 |
| F82 | 4.07 | 3.25 0.60 2.38 | 0.38 | 0.00 |
| N21 | 4.12 | 2.36 −2.73 2.01 | 0.36 | 0.00 |
| F97 | 4.17 | 0.17 −1.29 −3.97 | 0.12 | 0.00 |
| F70 | 4.25 | −2.64 −1.02 −3.17 | 0.15 | 0.00 |
| C18 | 4.89 | −1.10 4.38 −1.89 | 0.04 | −0.13 |
| C16 | 5.39 | −4.72 −1.96 −1.71 | 0.01 | −0.12 |

These pairs are much closer than any of their kind in the perfect crystal: S–Se at 2.23 Å and S–Se at 2.31 Å.

VASP's levels round the last filled one were these, in eV.

```
 spin component 1
 k-point     1 :       0.2300   -0.2720    0.5000
  band No.  band energies     occupation
    324      -1.8947      1.00000
    325      -1.7897      1.00000
    326      -1.5898      1.00000
    327      -0.8954      1.00000
    328      -0.7116      1.00000
    329      -0.1533      1.00000
    330       0.9780      0.44079
    331       1.0113      0.00610
    332       1.5457      0.00000
    333       1.6278      0.00000
    334       1.9726      0.00000
    335       2.4935      0.00000
 spin component 2
 k-point     1 :       0.2300   -0.2720    0.5000
  band No.  band energies     occupation
    325      -1.7414      1.00000
    326      -1.5827      1.00000
    327      -1.0053      1.00000
    328      -0.6185      1.00000
    329      -0.1431      1.00000
    330       0.9740      0.55311
    331       1.0566      0.00000
    332       1.4419      0.00000
    333       1.7999      0.00000
    334       2.0168      0.00000
    335       2.4923      0.00000
    336       2.5889      0.00000
```

The mean potential at the atoms differs from the perfect cell's so that −0.025 eV is added to each, and the perfect cell's highest filled level, 0.060 eV, is taken away. The shares are from VASP's projections on the atoms.

| Spin | Band | Level (eV) | Filling | Atoms spanned | Largest shares |
|---|---|---|---|---|---|
| up | 329 | −0.24 | 1.00 | 14.8 | C7 11%, C17 11%, C9 9% |
| up | 330 | 0.89 | 0.44 | 7.6 | C8 20%, C6 18%, Se119 16% |
| down | 330 | 0.89 | 0.55 | 5.7 | C18 27%, C16 21%, S109 20% |
| down | 331 | 0.97 | 0.00 | 13.4 | C1 11%, C11 11%, S108 11% |

The orbital that holds the electron, or part of it, spans 7.6 atoms and lies near the conduction band's edge, so the electron has gone to the band. Another start for this charge left no carrier in a band, and that one counts as the defect's own state. Its cell's energy is 1.06 eV lower than this.

##### Charge −2

VASP printed this energy after each step of the relaxation, in eV, and then these last iterations.

```
   1 F= -.10073949E+04 E0= -.10073895E+04  d E =-.108346E-01
   1 F= -.10079434E+04 E0= -.10079358E+04  d E =-.100794E+04
   2 F= -.10082568E+04 E0= -.10082489E+04  d E =-.100826E+04
   3 F= -.10069490E+04 E0= -.10069456E+04  d E =-.100695E+04
   4 F= -.10086708E+04 E0= -.10086708E+04  d E =-.100867E+04
   1 F= -.10088254E+04 E0= -.10088216E+04  d E =-.767998E-02
   1 F= -.10093958E+04 E0= -.10093942E+04  d E =-.325361E-02
   1 F= -.10083034E+04 E0= -.10083034E+04  d E =-.503774E-12
   1 F= -.10097043E+04 E0= -.10097036E+04  d E =-.129093E-02
   1 F= -.10100807E+04 E0= -.10100804E+04  d E =-.506979E-03
   1 F= -.10104017E+04 E0= -.10104017E+04  d E =-.360728E-04
   1 F= -.10108173E+04 E0= -.10108173E+04  d E =-.541746E-06
   1 F= -.10110182E+04 E0= -.10110182E+04  d E =-.994845E-36
   1 F= -.10111573E+04 E0= -.10111573E+04  d E =-.228672E-13
   1 F= -.10102053E+04 E0= -.10102053E+04  d E =-.414115E-22
   1 F= -.10114158E+04 E0= -.10114158E+04  d E =-.357081E-27
   1 F= -.10111686E+04 E0= -.10111686E+04  d E =-.327748E-32
   1 F= -.10115737E+04 E0= -.10115737E+04  d E =-.242094E-32
   1 F= -.10110409E+04 E0= -.10110409E+04  d E =-.126354E-15
   1 F= -.10116476E+04 E0= -.10116476E+04  d E =-.105453E-32
   1 F= -.10113781E+04 E0= -.10113781E+04  d E =-.988655E-18
   1 F= -.10116924E+04 E0= -.10116924E+04  d E =-.609761E-24
   1 F= -.10114706E+04 E0= -.10114706E+04  d E =-.412433E-15
   1 F= -.10117447E+04 E0= -.10117447E+04  d E =-.315609E-26
   1 F= -.10115874E+04 E0= -.10115874E+04  d E =-.398119E-25
   1 F= -.10117740E+04 E0= -.10117740E+04  d E =-.133295E-28
   1 F= -.10117995E+04 E0= -.10117995E+04  d E =-.723269E-27
   1 F= -.10117609E+04 E0= -.10117609E+04  d E =-.507213E-22
   1 F= -.10118176E+04 E0= -.10118176E+04  d E =-.140370E-23
   1 F= -.10118274E+04 E0= -.10118274E+04  d E =-.293521E-14
   1 F= -.10118126E+04 E0= -.10118126E+04  d E =-.442363E-12
   1 F= -.10118384E+04 E0= -.10118384E+04  d E =-.371262E-17
   1 F= -.10116853E+04 E0= -.10116853E+04  d E =-.696886E-25
   1 F= -.10118669E+04 E0= -.10118669E+04  d E =-.247660E-18
   1 F= -.10118973E+04 E0= -.10118973E+04  d E =-.650274E-19
   1 F= -.10119279E+04 E0= -.10119279E+04  d E =-.671348E-11
   1 F= -.10119017E+04 E0= -.10119017E+04  d E =-.350783E-11
   1 F= -.10119538E+04 E0= -.10119538E+04  d E =-.521817E-15
   1 F= -.10118992E+04 E0= -.10118992E+04  d E =-.901471E-19
   1 F= -.10119178E+04 E0= -.10119178E+04  d E =-.581404E-11
   1 F= -.10119691E+04 E0= -.10119691E+04  d E =-.184791E-18
   1 F= -.10119848E+04 E0= -.10119848E+04  d E =-.534879E-11
   1 F= -.10119928E+04 E0= -.10119928E+04  d E =-.355356E-13
   1 F= -.10119776E+04 E0= -.10119776E+04  d E =-.115111E-14
   1 F= -.10119894E+04 E0= -.10119894E+04  d E =-.298018E-17
   1 F= -.10119437E+04 E0= -.10119437E+04  d E =-.472858E-11
   1 F= -.10120050E+04 E0= -.10120050E+04  d E =-.453251E-18
   1 F= -.10119879E+04 E0= -.10119879E+04  d E =-.711355E-15
   1 F= -.10119997E+04 E0= -.10119997E+04  d E =-.104369E-16
   1 F= -.10119761E+04 E0= -.10119761E+04  d E =-.231037E-16
   1 F= -.10120186E+04 E0= -.10120186E+04  d E =-.790373E-19
   1 F= -.10119941E+04 E0= -.10119941E+04  d E =-.184057E-18
   1 F= -.10120240E+04 E0= -.10120240E+04  d E =-.123440E-16
   1 F= -.10120145E+04 E0= -.10120145E+04  d E =-.297106E-12
   1 F= -.10120190E+04 E0= -.10120190E+04  d E =-.880640E-21
   1 F= -.10120092E+04 E0= -.10120092E+04  d E =-.480126E-20
   1 F= -.10120147E+04 E0= -.10120147E+04  d E =-.188594E-12
   1 F= -.10119882E+04 E0= -.10119882E+04  d E =-.133025E-19
   1 F= -.10120240E+04 E0= -.10120240E+04  d E =-.223796E-18

       N       E                     dE             d eps       ncg     rms          rms(c)
...
DAV:   7    -0.101202944272E+04    0.12651E-01   -0.29672E-02   776   0.517E-01    0.336E-01
DAV:   8    -0.101202631287E+04    0.31299E-02   -0.15811E-02   912   0.399E-01    0.176E-01
DAV:   9    -0.101202464938E+04    0.16635E-02   -0.43920E-03   816   0.295E-01    0.111E-01
DAV:  10    -0.101202434079E+04    0.30859E-03   -0.32304E-03   832   0.208E-01    0.732E-02
DAV:  11    -0.101202404303E+04    0.29777E-03   -0.95629E-04   544   0.169E-01    0.273E-02
DAV:  12    -0.101202397608E+04    0.66952E-04   -0.12948E-03   608   0.128E-01
   1 F= -.10120240E+04 E0= -.10120240E+04  d E =-.223796E-18

  free  energy   TOTEN  =     -1012.02397608 eV
  energy  without entropy=    -1012.02397608  energy(sigma->0) =    -1012.02397608
```

It has 2 electrons more than the nominal charges would give. It started from the perfect crystal's positions, slightly shaken. In 59 steps F fell by 4.63 eV, E0 ended at −1012.0240 eV, and the largest force ended at 0.339 eV/Å. Its electrons are even in number, and this run had no unpaired spins.

Its atoms are C 1 to 20, N 21 to 60, F 61 to 100, Si 101 to 106, S 107 to 111, Ge 112 to 116 and Se 117 to 120. These are the relaxed atoms nearest to the defect, and any others that moved far.

| Atom | From the defect (Å) | Offset x, y, z (Å) | Moved (Å) |
|---|---|---|---|
| S111 (the defect's) | 0.00 | 0.00 0.00 0.00 | 0.75 |
| F85 | 1.87 | −1.83 0.20 0.38 | 1.04 |
| Se120 | 2.24 | −0.35 −2.19 0.32 | 0.56 |
| Se119 | 2.44 | 2.31 −0.44 −0.66 | 0.21 |
| C5 | 3.17 | 0.95 −2.88 −0.91 | 0.25 |
| C6 | 3.20 | 2.02 −2.11 −1.30 | 0.25 |
| N49 | 3.39 | 2.23 2.49 0.57 | 0.51 |
| N45 | 3.51 | −0.75 2.78 2.00 | 0.36 |
| F92 | 3.58 | 1.54 0.19 3.23 | 1.63 |
| F97 | 3.86 | 0.22 −1.60 −3.51 | 0.17 |
| F78 | 3.93 | −1.95 3.31 −0.83 | 0.07 |
| N55 | 3.98 | 1.84 3.51 0.35 | 0.19 |
| F70 | 3.98 | −2.55 −1.30 −2.78 | 0.18 |
| N31 | 4.13 | −1.63 2.70 2.67 | 0.35 |
| F100 | 5.13 | 1.69 2.31 4.25 | 0.54 |
| Si105 | 5.14 | 2.33 0.85 4.51 | 0.35 |
| F90 | 5.29 | 4.16 −1.39 −2.95 | 0.34 |
| F82 | 5.48 | 3.79 0.49 3.94 | 1.34 |
| F84 | 5.79 | 1.69 −0.21 5.54 | 0.71 |
| F88 | 6.88 | 3.16 1.59 5.90 | 0.82 |
| F91 | 7.50 | 1.03 2.17 7.11 | 0.45 |
| Ge116 | 8.46 | 2.58 2.79 7.56 | 0.42 |
| N43 | 8.55 | 2.71 −1.37 7.99 | 0.53 |
| F87 | 9.94 | 2.04 3.61 9.04 | 0.34 |

These pairs are much closer than any of their kind in the perfect crystal: S–Se at 2.24 Å and S–Se at 2.44 Å.

VASP's levels round the last filled one were these, in eV.

```
 k-point     1 :       0.2300   -0.2720    0.5000
  band No.  band energies     occupation
    325      -1.4793      2.00000
    326      -1.3735      2.00000
    327      -1.1566      2.00000
    328      -0.8746      2.00000
    329      -0.0992      2.00000
    330       0.5226      2.00000
    331       0.7789      0.00000
    332       1.1627      0.00000
    333       1.3741      0.00000
    334       2.1685      0.00000
    335       2.5952      0.00000
    336       2.6735      0.00000
```

The mean potential at the atoms differs from the perfect cell's so that −0.028 eV is added to each, and the perfect cell's highest filled level, 0.060 eV, is taken away. The shares are from VASP's projections on the atoms.

| Band | Level (eV) | Filling | Atoms spanned | Largest shares |
|---|---|---|---|---|
| 330 | 0.43 | 1.00 | 4.3 | S111 35%, Se120 29%, Se119 11% |
| 331 | 0.69 | 0.00 | 5.8 | C18 28%, C16 22%, S109 16% |

VASP's potentials at the atoms were these, in eV.

```
       1 -58.3524       2 -57.3796       3 -57.2519       4 -58.1245       5 -57.2066
       6 -57.3513       7 -57.6883       8 -59.3083       9 -57.0757      10 -59.3353
      11 -57.9751      12 -56.9428      13 -57.0633      14 -58.3342      15 -58.1303
      16 -58.0387      17 -57.8369      18 -60.1645      19 -57.0070      20 -59.3739
      21 -73.9340      22 -72.2457      23 -73.9256      24 -73.6652      25 -73.7670
      26 -73.8429      27 -73.9276      28 -73.8297      29 -74.4019      30 -73.7235
      31 -73.9096      32 -73.7047      33 -73.5493      34 -73.9156      35 -74.3762
      36 -73.7246      37 -73.9363      38 -73.7442      39 -73.5475      40 -72.7840
      41 -74.1741      42 -72.2378      43 -73.6777      44 -73.8991      45 -73.9056
      46 -73.6473      47 -74.1589      48 -73.6275      49 -73.8721      50 -73.5526
      51 -73.7683      52 -73.5331      53 -73.5547      54 -73.6716      55 -73.8804
      56 -73.5998      57 -73.6835      58 -73.6299      59 -73.5594      60 -72.9263
      61 -85.2204      62 -85.7174      63 -85.2770      64 -85.8961      65 -84.7325
      66 -85.3236      67 -84.9908      68 -85.8157      69 -83.9464      70 -83.8380
      71 -84.9306      72 -84.8681      73 -85.2747      74 -84.0822      75 -85.1527
      76 -84.8589      77 -85.5127      78 -86.6968      79 -85.3032      80 -85.8738
      81 -85.3157      82 -84.0320      83 -85.3372      84 -84.0763      85 -82.4708
      86 -85.3503      87 -83.6060      88 -83.9929      89 -84.2970      90 -83.5057
      91 -84.1212      92 -83.1193      93 -85.2203      94 -84.2627      95 -85.1593
      96 -84.0724      97 -85.4013      98 -86.0340      99 -85.3141     100 -83.9391
     101 -94.0156     102 -94.5120     103 -93.8511     104 -94.0089     105 -92.9447
     106 -93.8435     107 -94.3923     108 -96.0807     109 -95.0903     110 -95.7873
     111 -94.6832     112 -41.2005     113 -42.1494     114 -42.0565     115 -41.6009
     116 -41.3921     117 -63.6653     118 -63.4662     119 -62.4270     120 -62.6718
```

F88, 6.9 Å away, lies 1.9 V from the far atoms' median. So the alignment leaves out F88, Si105 and Ge116. F84, 5.8 Å away, lies 1.7 V from the far atoms' median. So the alignment leaves out F84. F100, 5.1 Å away, lies 1.6 V from the far atoms' median. So the alignment leaves out F100. F87, 9.9 Å away, lies 1.5 V from the far atoms' median. So the alignment leaves out F87.

The point-charge model gives +1.410 eV for the images. Beyond 4.85 Å the 89 remaining far atoms' potentials differ from the model's by −0.172 V, with a scatter of 0.372 V. So E_corr = 1.410 − (−2)(−0.172) = +1.067 eV.

E_defect − E_perfect = −1012.0240 − (−1021.2124) = 9.188 eV.

With the second sampling of k the same atoms gave this.

```
   1 F= -.10125947E+04 E0= -.10125947E+04  d E =-.109577E-17
```

There the difference is −1012.5947 − (−1021.8253) = 9.231 eV. The error bar is √(0.042² + 0.745² + 0.006²), which is rounded to 0.75 eV.

Against the pure elements, with E_F = 0, E_f = 9.188 + (1.067) + (−13.785) − (−7.878) + (−2)(−0.027) = 4.40 ± 0.75 eV. It becomes 4.40 + (−1.50) − (0.18) = 2.72 eV when F-rich and 4.40 + (−0.97) − (0.18) = 3.25 eV when F-poor.

##### Its transition levels

Its lowest states cross where E_F = (3.50 − (3.32))/1 = 0.18 eV, from 0 to −1 and E_F = (4.40 − (3.50))/1 = 0.90 eV, from −1 to −2.

#### The S-on-C antisite, on site C6

##### Charge +2, started with one S oxidised by two

VASP printed this energy after each step of the relaxation, in eV, and then these last iterations.

```
   1 F= -.99271824E+03 E0= -.99270679E+03  d E =-.228999E-01
   1 F= -.99814335E+03 E0= -.99813410E+03  d E =-.998143E+03
   2 F= -.10036413E+04 E0= -.10036358E+04  d E =-.100364E+04
   3 F= -.10076894E+04 E0= -.10076875E+04  d E =-.100769E+04
   4 F= -.10086700E+04 E0= -.10086673E+04  d E =-.100867E+04
   5 F= -.10098005E+04 E0= -.10097965E+04  d E =-.100980E+04
   6 F= -.10099726E+04 E0= -.10099656E+04  d E =-.100997E+04
   7 F= -.10083199E+04 E0= -.10083127E+04  d E =-.100832E+04
   8 F= -.10103615E+04 E0= -.10103564E+04  d E =-.101036E+04
   9 F= -.10102284E+04 E0= -.10102237E+04  d E =-.101023E+04
  10 F= -.10107248E+04 E0= -.10107207E+04  d E =-.101072E+04
  11 F= -.10109287E+04 E0= -.10109230E+04  d E =-.101093E+04
  12 F= -.10090549E+04 E0= -.10090496E+04  d E =-.100905E+04
  13 F= -.10113729E+04 E0= -.10113688E+04  d E =-.101137E+04
  14 F= -.10106411E+04 E0= -.10106389E+04  d E =-.101064E+04
  15 F= -.10115595E+04 E0= -.10115558E+04  d E =-.101156E+04
  16 F= -.10108754E+04 E0= -.10108698E+04  d E =-.101088E+04
  17 F= -.10117411E+04 E0= -.10117370E+04  d E =-.101174E+04
  18 F= -.10115363E+04 E0= -.10115293E+04  d E =-.101154E+04
  19 F= -.10117980E+04 E0= -.10117932E+04  d E =-.101180E+04
  20 F= -.10114637E+04 E0= -.10114577E+04  d E =-.101146E+04
  21 F= -.10118650E+04 E0= -.10118588E+04  d E =-.101186E+04
  22 F= -.10117167E+04 E0= -.10117096E+04  d E =-.101172E+04
  23 F= -.10118861E+04 E0= -.10118801E+04  d E =-.101189E+04
  24 F= -.10118792E+04 E0= -.10118723E+04  d E =-.101188E+04
  25 F= -.10118716E+04 E0= -.10118644E+04  d E =-.101187E+04
  26 F= -.10099011E+04 E0= -.10098924E+04  d E =-.100990E+04
  27 F= -.10116954E+04 E0= -.10116879E+04  d E =-.101170E+04
  28 F= -.10117460E+04 E0= -.10117387E+04  d E =-.101175E+04
  29 F= -.10118777E+04 E0= -.10118705E+04  d E =-.101188E+04
  30 F= -.10119060E+04 E0= -.10118989E+04  d E =-.101191E+04
  31 F= -.10116824E+04 E0= -.10116755E+04  d E =-.101168E+04
  32 F= -.10118972E+04 E0= -.10118900E+04  d E =-.101190E+04
  33 F= -.10118339E+04 E0= -.10118263E+04  d E =-.101183E+04
  34 F= -.10107746E+04 E0= -.10107669E+04  d E =-.101077E+04
  35 F= -.10118592E+04 E0= -.10118519E+04  d E =-.101186E+04
  36 F= -.10116605E+04 E0= -.10116532E+04  d E =-.101166E+04
  37 F= -.10119140E+04 E0= -.10119070E+04  d E =-.101191E+04
  38 F= -.10116766E+04 E0= -.10116700E+04  d E =-.101168E+04
  39 F= -.10091678E+04 E0= -.10091608E+04  d E =-.100917E+04
  40 F= -.10114152E+04 E0= -.10114086E+04  d E =-.101142E+04
  41 F= -.10116952E+04 E0= -.10116887E+04  d E =-.101170E+04
   1 F= -.10117021E+04 E0= -.10116962E+04  d E =-.118275E-01
   1 F= -.10119438E+04 E0= -.10119364E+04  d E =-.146956E-01
   1 F= -.10119436E+04 E0= -.10119367E+04  d E =-.137355E-01
   1 F= -.10112647E+04 E0= -.10112576E+04  d E =-.101126E+04
   2 F= -.10119014E+04 E0= -.10118948E+04  d E =-.101190E+04
   3 F= -.10118995E+04 E0= -.10118927E+04  d E =-.101190E+04
   4 F= -.10118927E+04 E0= -.10118859E+04  d E =-.101189E+04
   5 F= -.10118989E+04 E0= -.10118920E+04  d E =-.101190E+04
   6 F= -.10117189E+04 E0= -.10117116E+04  d E =-.101172E+04
   7 F= -.10120055E+04 E0= -.10119984E+04  d E =-.101201E+04
   8 F= -.10119361E+04 E0= -.10119286E+04  d E =-.101194E+04
   9 F= -.10120617E+04 E0= -.10120543E+04  d E =-.101206E+04
  10 F= -.10119509E+04 E0= -.10119434E+04  d E =-.101195E+04
  11 F= -.10120351E+04 E0= -.10120271E+04  d E =-.101204E+04
  12 F= -.10120737E+04 E0= -.10120661E+04  d E =-.101207E+04
  13 F= -.10120584E+04 E0= -.10120507E+04  d E =-.101206E+04
  14 F= -.10120716E+04 E0= -.10120641E+04  d E =-.101207E+04
  15 F= -.10119806E+04 E0= -.10119732E+04  d E =-.101198E+04
  16 F= -.10121122E+04 E0= -.10121044E+04  d E =-.101211E+04
  17 F= -.10121422E+04 E0= -.10121340E+04  d E =-.101214E+04
  18 F= -.10118771E+04 E0= -.10118681E+04  d E =-.101188E+04
  19 F= -.10122283E+04 E0= -.10122198E+04  d E =-.101223E+04
  20 F= -.10124341E+04 E0= -.10124248E+04  d E =-.101243E+04
  21 F= -.10122512E+04 E0= -.10122412E+04  d E =-.101225E+04
  22 F= -.10124038E+04 E0= -.10123942E+04  d E =-.101240E+04
  23 F= -.10122558E+04 E0= -.10122458E+04  d E =-.101226E+04
  24 F= -.10126384E+04 E0= -.10126285E+04  d E =-.101264E+04
  25 F= -.10125954E+04 E0= -.10125853E+04  d E =-.101260E+04
  26 F= -.10127334E+04 E0= -.10127234E+04  d E =-.101273E+04
  27 F= -.10126287E+04 E0= -.10126186E+04  d E =-.101263E+04
  28 F= -.10127679E+04 E0= -.10127577E+04  d E =-.101277E+04
  29 F= -.10126607E+04 E0= -.10126505E+04  d E =-.101266E+04
  30 F= -.10128010E+04 E0= -.10127908E+04  d E =-.101280E+04
  31 F= -.10124962E+04 E0= -.10124859E+04  d E =-.101250E+04
  32 F= -.10127017E+04 E0= -.10126916E+04  d E =-.101270E+04
  33 F= -.10128322E+04 E0= -.10128220E+04  d E =-.101283E+04
  34 F= -.10127906E+04 E0= -.10127804E+04  d E =-.101279E+04
  35 F= -.10121879E+04 E0= -.10121777E+04  d E =-.101219E+04
  36 F= -.10105808E+04 E0= -.10105702E+04  d E =-.101058E+04
  37 F= -.10122865E+04 E0= -.10122763E+04  d E =-.101229E+04
  38 F= -.10120114E+04 E0= -.10120014E+04  d E =-.101201E+04
  39 F= -.10124132E+04 E0= -.10124029E+04  d E =-.101241E+04
  40 F= -.10124801E+04 E0= -.10124700E+04  d E =-.101248E+04
   1 F= -.10125896E+04 E0= -.10125805E+04  d E =-.182492E-01
   1 F= -.10128385E+04 E0= -.10128284E+04  d E =-.203465E-01

       N       E                     dE             d eps       ncg     rms          rms(c)
DAV:   1    -0.101284033775E+04   -0.10128E+04   -0.30769E-03   405   0.625E-02    0.884E-01
DAV:   2    -0.101283718481E+04    0.31529E-02   -0.19651E-03   435   0.726E-02    0.379E-01
DAV:   3    -0.101283854403E+04   -0.13592E-02   -0.49783E-04   390   0.394E-02
   1 F= -.10128385E+04 E0= -.10128284E+04  d E =-.203465E-01

  free  energy   TOTEN  =     -1012.83854403 eV
  energy  without entropy=    -1012.81819757  energy(sigma->0) =    -1012.82837080
```

It started from the atoms of charge 0, with that cation's neighbours drawn in. In 87 steps F fell by 20.12 eV, E0 ended at −1012.8284 eV, and the largest force ended at 0.429 eV/Å. Its electrons are even in number, and this run had no unpaired spins.

Its atoms are C 1 to 19, N 20 to 59, F 60 to 99, Si 100 to 105, S 106 to 110, Ge 111 to 116 and Se 117 to 120. These are the relaxed atoms nearest to the defect, and any others that moved far.

| Atom | From the defect (Å) | Offset x, y, z (Å) | Moved (Å) |
|---|---|---|---|
| S108 (the defect's) | 0.00 | 0.00 0.00 0.00 | 1.31 |
| C15 | 1.71 | −1.31 −1.09 0.14 | 0.98 |
| Se117 | 2.27 | −1.03 1.86 −0.80 | 1.00 |
| C17 | 2.71 | −1.55 −2.09 −0.76 | 0.74 |
| Ge114 | 3.06 | 0.77 −1.10 −2.75 | 0.24 |
| F69 | 3.14 | 0.70 0.61 −3.00 | 1.12 |
| Ge113 | 3.17 | −2.55 1.62 0.96 | 0.55 |
| Se118 | 3.20 | −2.73 −0.84 1.46 | 1.09 |
| F93 | 3.26 | 2.25 −1.38 −1.90 | 0.71 |
| N54 | 3.38 | 1.10 −3.17 0.44 | 0.17 |
| N46 | 3.41 | 3.25 0.27 0.99 | 2.68 |
| S109 | 3.53 | −0.84 −2.58 −2.26 | 0.63 |
| F61 | 3.79 | 0.54 2.17 3.05 | 0.27 |
| N40 | 3.79 | −1.89 −1.17 3.07 | 1.99 |
| Se120 | 3.92 | 3.67 −1.31 0.49 | 0.58 |
| F77 | 3.93 | −2.53 −2.96 −0.49 | 0.45 |
| F76 | 3.97 | −2.02 0.02 −3.41 | 0.47 |
| F71 | 4.06 | −2.19 2.28 2.54 | 0.47 |
| F84 | 4.45 | 3.34 2.94 −0.09 | 0.37 |
| F64 | 4.75 | −4.06 2.39 0.58 | 0.96 |
| N28 | 4.78 | −0.19 4.67 0.99 | 0.66 |
| F88 | 4.79 | 1.13 −1.69 −4.34 | 1.13 |
| N44 | 4.87 | −1.63 −3.98 2.29 | 0.45 |
| N37 | 5.14 | 0.17 3.56 −3.70 | 0.46 |

These pairs are much closer than any of their kind in the perfect crystal: Se–S at 2.27 Å.

VASP's levels round the last filled one were these, in eV.

```
 k-point     1 :       0.2300   -0.2720    0.5000
  band No.  band energies     occupation
    323      -2.1471      2.00000
    324      -2.0599      2.00000
    325      -1.7180      2.00000
    326      -1.6235      2.00000
    327      -1.5044      2.00000
    328      -0.3942      1.35104
    329      -0.3814      0.64896
    330       0.3365      0.00000
    331       0.6792      0.00000
    332       1.1042      0.00000
    333       1.3996      0.00000
    334       1.6547      0.00000
```

The mean potential at the atoms differs from the perfect cell's so that +0.019 eV is added to each, and the perfect cell's highest filled level, 0.060 eV, is taken away. The shares are from VASP's projections on the atoms.

| Band | Level (eV) | Filling | Atoms spanned | Largest shares |
|---|---|---|---|---|
| 328 | −0.44 | 0.68 | 11.5 | C16 15%, C18 13%, C7 12% |
| 329 | −0.42 | 0.32 | 3.9 | Se120 37%, N46 32%, Se119 10% |
| 330 | 0.29 | 0.00 | 10.5 | C1 17%, C14 14%, C3 13% |

The orbital that holds the hole, or part of it, spans 11.5 atoms and lies near the valence band's edge, so the hole has gone to the band. From this start the defect doesn't localise that carrier, so this isn't counted as a charge state of its own. The carrier is taken as free, which leaves out any weaker binding.

##### Charge 0

VASP printed this energy after each step of the relaxation, in eV, and then these last iterations.

```
   1 F= -.10174588E+04 E0= -.10174588E+04  d E =-.968208E-29
   1 F= -.10178402E+04 E0= -.10178402E+04  d E =-.101784E+04
   2 F= -.10178587E+04 E0= -.10178587E+04  d E =-.101786E+04
   3 F= -.10179754E+04 E0= -.10179754E+04  d E =-.101798E+04
   4 F= -.10184657E+04 E0= -.10184657E+04  d E =-.101847E+04
   5 F= -.10173058E+04 E0= -.10173058E+04  d E =-.101731E+04
   6 F= -.10189692E+04 E0= -.10189692E+04  d E =-.101897E+04
   7 F= -.10179706E+04 E0= -.10179706E+04  d E =-.101797E+04
   8 F= -.10191505E+04 E0= -.10191505E+04  d E =-.101915E+04
   9 F= -.10188479E+04 E0= -.10188479E+04  d E =-.101885E+04
  10 F= -.10193140E+04 E0= -.10193140E+04  d E =-.101931E+04
  11 F= -.10192154E+04 E0= -.10192154E+04  d E =-.101922E+04
  12 F= -.10193771E+04 E0= -.10193771E+04  d E =-.101938E+04
  13 F= -.10192460E+04 E0= -.10192460E+04  d E =-.101925E+04
  14 F= -.10194254E+04 E0= -.10194254E+04  d E =-.101943E+04
  15 F= -.10193340E+04 E0= -.10193340E+04  d E =-.101933E+04
  16 F= -.10194649E+04 E0= -.10194649E+04  d E =-.101946E+04
  17 F= -.10193842E+04 E0= -.10193842E+04  d E =-.101938E+04
  18 F= -.10194810E+04 E0= -.10194810E+04  d E =-.101948E+04
  19 F= -.10194754E+04 E0= -.10194754E+04  d E =-.101948E+04
  20 F= -.10194867E+04 E0= -.10194867E+04  d E =-.101949E+04
  21 F= -.10194662E+04 E0= -.10194662E+04  d E =-.101947E+04
  22 F= -.10194966E+04 E0= -.10194966E+04  d E =-.101950E+04
  23 F= -.10194951E+04 E0= -.10194951E+04  d E =-.101950E+04
  24 F= -.10194429E+04 E0= -.10194429E+04  d E =-.101944E+04
  25 F= -.10195121E+04 E0= -.10195121E+04  d E =-.101951E+04
  26 F= -.10194808E+04 E0= -.10194808E+04  d E =-.101948E+04
  27 F= -.10195234E+04 E0= -.10195234E+04  d E =-.101952E+04
  28 F= -.10195168E+04 E0= -.10195168E+04  d E =-.101952E+04
  29 F= -.10195304E+04 E0= -.10195304E+04  d E =-.101953E+04
  30 F= -.10195232E+04 E0= -.10195232E+04  d E =-.101952E+04
  31 F= -.10195318E+04 E0= -.10195318E+04  d E =-.101953E+04
  32 F= -.10195194E+04 E0= -.10195194E+04  d E =-.101952E+04
  33 F= -.10195366E+04 E0= -.10195366E+04  d E =-.101954E+04
  34 F= -.10195080E+04 E0= -.10195080E+04  d E =-.101951E+04
  35 F= -.10195435E+04 E0= -.10195435E+04  d E =-.101954E+04
  36 F= -.10195315E+04 E0= -.10195315E+04  d E =-.101953E+04
  37 F= -.10195406E+04 E0= -.10195406E+04  d E =-.101954E+04
  38 F= -.10195174E+04 E0= -.10195174E+04  d E =-.101952E+04
  39 F= -.10195410E+04 E0= -.10195410E+04  d E =-.101954E+04
  40 F= -.10195389E+04 E0= -.10195389E+04  d E =-.101954E+04
  41 F= -.10195412E+04 E0= -.10195412E+04  d E =-.101954E+04
  42 F= -.10195297E+04 E0= -.10195297E+04  d E =-.101953E+04
   1 F= -.10195296E+04 E0= -.10195296E+04  d E =-.204858E-29

       N       E                     dE             d eps       ncg     rms          rms(c)
DAV:   1    -0.101952982321E+04   -0.10195E+04   -0.26097E-03   760   0.191E-01    0.796E-02
DAV:   2    -0.101952973458E+04    0.88625E-04   -0.73890E-04   496   0.893E-02    0.438E-02
DAV:   3    -0.101952970023E+04    0.34351E-04   -0.92916E-04   600   0.780E-02    0.330E-02
DAV:   4    -0.101952964395E+04    0.56282E-04   -0.12077E-04   368   0.403E-02
   1 F= -.10195296E+04 E0= -.10195296E+04  d E =-.204858E-29

  free  energy   TOTEN  =     -1019.52964395 eV
  energy  without entropy=    -1019.52964395  energy(sigma->0) =    -1019.52964395
```

At this charge every ion could keep its nominal one. It started from PET-MAD's structure, slightly shaken. In 44 steps F fell by 2.07 eV, E0 ended at −1019.5296 eV, and the largest force ended at 0.439 eV/Å. Its electrons are even in number, and this run had no unpaired spins.

Its atoms are C 1 to 19, N 20 to 59, F 60 to 99, Si 100 to 105, S 106 to 110, Ge 111 to 116 and Se 117 to 120. These are the relaxed atoms nearest to the defect, and any others that moved far.

| Atom | From the defect (Å) | Offset x, y, z (Å) | Moved (Å) |
|---|---|---|---|
| S108 (the defect's) | 0.00 | 0.00 0.00 0.00 | 0.69 |
| C15 | 1.71 | −1.37 −1.01 0.13 | 0.29 |
| Se117 | 2.28 | −0.85 2.06 −0.48 | 1.06 |
| Ge114 | 2.66 | 0.87 −1.02 −2.30 | 0.43 |
| C17 | 2.67 | −1.49 −2.12 −0.63 | 0.27 |
| F69 | 2.97 | 0.84 0.67 −2.77 | 1.28 |
| F93 | 3.03 | 2.36 −1.29 −1.41 | 0.64 |
| Se118 | 3.14 | −2.71 −0.63 1.44 | 0.41 |
| Ge113 | 3.18 | −2.39 1.69 1.22 | 0.34 |
| S109 | 3.39 | −0.59 −2.69 −1.98 | 0.27 |
| N40 | 3.42 | 0.31 −0.63 3.34 | 0.29 |
| N54 | 3.45 | 1.27 −2.96 1.24 | 0.08 |
| F76 | 3.45 | −1.96 0.12 −2.83 | 0.47 |
| N46 | 3.45 | 1.33 −0.23 3.18 | 0.39 |
| F71 | 4.13 | −1.96 2.31 2.81 | 0.34 |
| F88 | 4.43 | 1.39 −1.67 −3.86 | 1.35 |
| F64 | 4.73 | −3.80 2.66 0.92 | 0.60 |
| Si100 | 4.84 | −2.46 0.99 −4.05 | 0.31 |
| N37 | 4.85 | 0.12 3.63 −3.22 | 0.47 |
| N28 | 5.03 | −0.11 4.76 1.64 | 0.65 |
| F96 | 5.11 | 4.19 0.70 −2.84 | 0.35 |
| F65 | 5.16 | −2.89 2.40 −3.54 | 0.40 |
| F98 | 5.46 | −1.23 −1.68 −5.04 | 0.53 |
| N30 | 5.64 | −2.20 −3.69 3.66 | 0.33 |

These pairs are much closer than any of their kind in the perfect crystal: Se–S at 2.28 Å.

VASP's levels round the last filled one were these, in eV.

```
 k-point     1 :       0.2300   -0.2720    0.5000
  band No.  band energies     occupation
    324      -1.6798      2.00000
    325      -1.5767      2.00000
    326      -1.3273      2.00000
    327      -1.2576      2.00000
    328      -1.0082      2.00000
    329       0.1422      2.00000
    330       0.8012      0.00000
    331       1.3646      0.00000
    332       1.3854      0.00000
    333       1.8749      0.00000
    334       2.1383      0.00000
    335       2.2247      0.00000
```

The mean potential at the atoms differs from the perfect cell's so that −0.065 eV is added to each, and the perfect cell's highest filled level, 0.060 eV, is taken away. The shares are from VASP's projections on the atoms.

| Band | Level (eV) | Filling | Atoms spanned | Largest shares |
|---|---|---|---|---|
| 329 | 0.02 | 1.00 | 14.6 | C16 12%, C7 11%, C18 9% |
| 330 | 0.68 | 0.00 | 5.8 | C8 28%, C6 22%, S106 17% |

E_defect − E_perfect = −1019.5296 − (−1021.2124) = 1.683 eV.

With the second sampling of k the same atoms gave this.

```
   1 F= -.10201314E+04 E0= -.10201314E+04  d E =-.592497E-36
```

There the difference is −1020.1314 − (−1021.8253) = 1.694 eV. The error bar is √(0.011² + 0.020²), which is rounded to 0.02 eV.

Against the pure elements, with E_F = 0, E_f = 1.683 + (−9.865) − (−7.878) = −0.30 ± 0.02 eV. It becomes −0.30 + (0.18) − (0.18) = −0.30 eV when F-rich and −0.30 + (0.18) − (0.18) = −0.30 eV when F-poor.

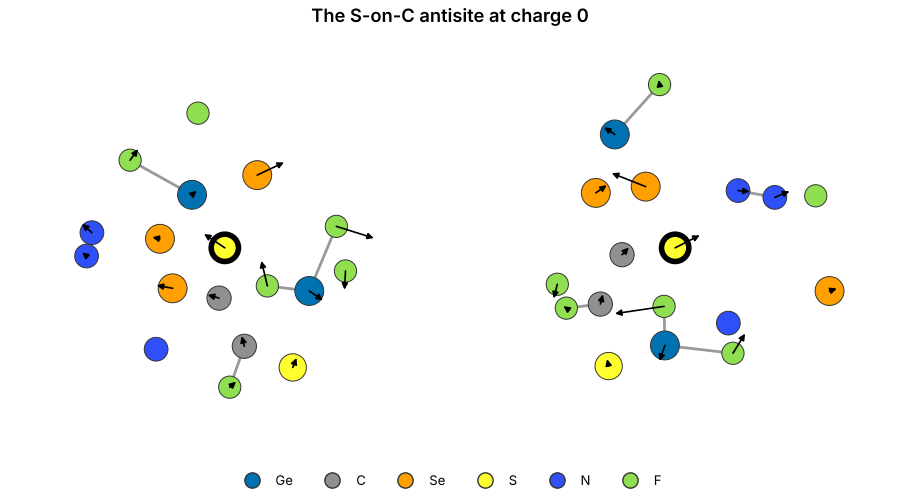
The relaxed atoms within 4.3 Å of the S-on-C antisite at charge 0, in two views. The defect's own atom has a thick black ring. An arrow starts at an atom's new place and shows the move that brought it there, at true scale, where that is over 0.1 Å.

##### Charge −1

VASP printed this energy after each step of the relaxation, in eV, and then these last iterations.

```
   1 F= -.10130164E+04 E0= -.10130122E+04  d E =-.835348E-02  mag=     1.0000
   1 F= -.10157874E+04 E0= -.10157831E+04  d E =-.101579E+04  mag=     1.0000
   2 F= -.10164977E+04 E0= -.10164934E+04  d E =-.101650E+04  mag=     1.0000
   3 F= -.10160482E+04 E0= -.10160447E+04  d E =-.101605E+04  mag=     1.0000
   4 F= -.10169727E+04 E0= -.10169687E+04  d E =-.101697E+04  mag=     1.0000
   5 F= -.10172811E+04 E0= -.10172774E+04  d E =-.101728E+04  mag=     1.0000
   6 F= -.10174325E+04 E0= -.10174291E+04  d E =-.101743E+04  mag=     1.0000
   7 F= -.10171634E+04 E0= -.10171603E+04  d E =-.101716E+04  mag=     1.0000
   8 F= -.10177552E+04 E0= -.10177514E+04  d E =-.101776E+04  mag=     1.0000
   9 F= -.10165613E+04 E0= -.10165579E+04  d E =-.101656E+04  mag=     1.0000
  10 F= -.10084166E+04 E0= -.10084165E+04  d E =-.100842E+04  mag=     1.0000
  11 F= -.10160822E+04 E0= -.10160801E+04  d E =-.101608E+04  mag=     1.0000
  12 F= -.10167922E+04 E0= -.10167900E+04  d E =-.101679E+04  mag=     1.0000
  13 F= -.10170423E+04 E0= -.10170401E+04  d E =-.101704E+04  mag=     1.0000
  14 F= -.10171147E+04 E0= -.10171125E+04  d E =-.101711E+04  mag=     1.0000
  15 F= -.10166961E+04 E0= -.10166939E+04  d E =-.101670E+04  mag=     1.0000
   1 F= -.10171193E+04 E0= -.10171182E+04  d E =-.215115E-02  mag=     1.0000
   1 F= -.10177584E+04 E0= -.10177548E+04  d E =-.721820E-02  mag=     0.9979

       N       E                     dE             d eps       ncg     rms          rms(c)
...
DAV:  20    -0.101776028655E+04    0.20123E-03   -0.29415E-03  1392   0.148E-01    0.143E-01
DAV:  21    -0.101775957815E+04    0.70840E-03   -0.18913E-03  1096   0.170E-01    0.800E-02
DAV:  22    -0.101775889982E+04    0.67833E-03   -0.38236E-03  1504   0.224E-01    0.299E-01
DAV:  23    -0.101775859323E+04    0.30659E-03   -0.27727E-03  1440   0.157E-01    0.299E-01
DAV:  24    -0.101775827505E+04    0.31818E-03   -0.27001E-03   968   0.826E-02    0.116E-01
DAV:  25    -0.101775840205E+04   -0.12700E-03   -0.65812E-04   960   0.647E-02
   1 F= -.10177584E+04 E0= -.10177548E+04  d E =-.721820E-02  mag=     0.9979

  free  energy   TOTEN  =     -1017.75840205 eV
  energy  without entropy=    -1017.75118385  energy(sigma->0) =    -1017.75479295
```

It started from the perfect crystal's positions, with the bonds round one or two ions bent to hold the extra charge, slightly shaken. In 18 steps F fell by 4.74 eV, E0 ended at −1017.7548 eV, and the largest force ended at 2.007 eV/Å. The cell's moment is 1.00 μB.

Its atoms are C 1 to 19, N 20 to 59, F 60 to 99, Si 100 to 105, S 106 to 110, Ge 111 to 116 and Se 117 to 120. These are the relaxed atoms nearest to the defect, and any others that moved far or hold much spin, with the moments that VASP found in their spheres.

| Atom | From the defect (Å) | Offset x, y, z (Å) | Moved (Å) | Moment (μB) |
|---|---|---|---|---|
| S108 (the defect's) | 0.00 | 0.00 0.00 0.00 | 0.68 | 0.01 |
| C15 | 1.82 | −1.55 −0.94 0.15 | 0.31 | 0.00 |
| Se117 | 2.29 | −0.32 2.26 0.16 | 0.54 | 0.01 |
| Ge114 | 2.39 | 0.84 −0.76 −2.10 | 0.27 | 0.00 |
| C17 | 2.67 | −1.57 −2.09 −0.55 | 0.16 | 0.00 |
| F69 | 2.71 | 1.65 0.83 −1.99 | 0.15 | 0.00 |
| N46 | 3.14 | 0.96 −0.14 2.98 | 0.04 | 0.00 |
| S109 | 3.25 | −0.53 −2.67 −1.78 | 0.15 | 0.00 |
| Se118 | 3.27 | −3.02 −0.40 1.19 | 0.15 | 0.00 |
| Ge113 | 3.28 | −2.35 1.83 1.37 | 0.20 | 0.00 |
| N54 | 3.29 | 1.18 −2.81 1.23 | 0.03 | 0.00 |
| N40 | 3.33 | −0.07 −0.43 3.30 | 0.04 | 0.00 |
| F93 | 3.38 | 2.29 −1.72 −1.80 | 0.27 | 0.00 |
| F76 | 3.48 | −1.97 0.76 −2.76 | 0.05 | 0.00 |
| C8 | 5.40 | 4.91 −2.13 −0.65 | 0.05 | 0.18 |
| C6 | 6.02 | 6.00 0.00 −0.47 | 0.04 | 0.18 |

These pairs are much closer than any of their kind in the perfect crystal: Se–S at 2.29 Å.

VASP's levels round the last filled one were these, in eV.

```
 spin component 1
 k-point     1 :       0.2300   -0.2720    0.5000
  band No.  band energies     occupation
    325      -1.5731      1.00000
    326      -1.3826      1.00000
    327      -0.7433      1.00000
    328      -0.5298      1.00000
    329       0.0693      1.00000
    330       1.1975      0.82774
    331       1.2243      0.17226
    332       1.2806      0.00000
    333       1.8905      0.00000
    334       2.0171      0.00000
    335       2.5235      0.00000
    336       2.5731      0.00000
 spin component 2
 k-point     1 :       0.2300   -0.2720    0.5000
  band No.  band energies     occupation
    324      -1.6331      1.00000
    325      -1.5313      1.00000
    326      -1.3543      1.00000
    327      -0.5978      1.00000
    328      -0.4856      1.00000
    329       0.1087      1.00000
    330       1.3093      0.00000
    331       1.3647      0.00000
    332       1.8864      0.00000
    333       1.9975      0.00000
    334       2.1602      0.00000
    335       2.5308      0.00000
```

The mean potential at the atoms differs from the perfect cell's so that −0.089 eV is added to each, and the perfect cell's highest filled level, 0.060 eV, is taken away. The shares are from VASP's projections on the atoms.

| Spin | Band | Level (eV) | Filling | Atoms spanned | Largest shares |
|---|---|---|---|---|---|
| up | 330 | 1.05 | 0.83 | 7.4 | C8 23%, C6 20%, S106 17% |
| up | 331 | 1.07 | 0.17 | 16.8 | C1 10%, S110 10%, S107 9% |
| down | 329 | −0.04 | 1.00 | 14.4 | C7 12%, C16 11%, C18 10% |
| down | 330 | 1.16 | 0.00 | 3.6 | Se117 43%, S108 28%, N34 7% |

The orbital that holds the electron, or part of it, spans 16.8 atoms and lies near the conduction band's edge, so the electron has gone to the band. From this start the defect doesn't localise that carrier, so this isn't counted as a charge state of its own. The carrier is taken as free, which leaves out any weaker binding.

##### Its transition levels

Only charge 0 counts as a state of its own, so no level is found.

#### The S-on-Se antisite, on site Se2

##### Charge +2, started with one S oxidised by two

VASP printed this energy after each step of the relaxation, in eV, and then these last iterations.

```
   1 F= -.98538003E+03 E0= -.98537875E+03  d E =-.257043E-02
   1 F= -.10006433E+04 E0= -.10006357E+04  d E =-.100064E+04
   1 F= -.10064666E+04 E0= -.10064574E+04  d E =-.183890E-01
   1 F= -.97391519E+03 E0= -.97390831E+03  d E =-.137525E-01
   1 F= -.10090147E+04 E0= -.10090061E+04  d E =-.172639E-01
   1 F= -.10113285E+04 E0= -.10113191E+04  d E =-.188582E-01
   1 F= -.10125902E+04 E0= -.10125824E+04  d E =-.157705E-01
   1 F= -.10132244E+04 E0= -.10132188E+04  d E =-.112519E-01
   1 F= -.10128161E+04 E0= -.10128110E+04  d E =-.103768E-01
   1 F= -.10135312E+04 E0= -.10135270E+04  d E =-.848785E-02
   1 F= -.10131578E+04 E0= -.10131514E+04  d E =-.127158E-01
   1 F= -.10135883E+04 E0= -.10135816E+04  d E =-.133492E-01
   1 F= -.10135823E+04 E0= -.10135765E+04  d E =-.117092E-01
   1 F= -.10132760E+04 E0= -.10132703E+04  d E =-.113420E-01
   1 F= -.10137826E+04 E0= -.10137782E+04  d E =-.874752E-02
   1 F= -.10134083E+04 E0= -.10134017E+04  d E =-.132237E-01
   1 F= -.10138259E+04 E0= -.10138235E+04  d E =-.471229E-02
   1 F= -.10137614E+04 E0= -.10137571E+04  d E =-.872747E-02
   1 F= -.10138572E+04 E0= -.10138516E+04  d E =-.111187E-01
   1 F= -.10137646E+04 E0= -.10137588E+04  d E =-.116386E-01
   1 F= -.10139336E+04 E0= -.10139287E+04  d E =-.981575E-02
   1 F= -.10138958E+04 E0= -.10138894E+04  d E =-.129425E-01
   1 F= -.10139377E+04 E0= -.10139341E+04  d E =-.716349E-02
   1 F= -.10139446E+04 E0= -.10139384E+04  d E =-.122442E-01
   1 F= -.10139591E+04 E0= -.10139535E+04  d E =-.112676E-01
   1 F= -.10139821E+04 E0= -.10139755E+04  d E =-.131768E-01
   1 F= -.10139909E+04 E0= -.10139849E+04  d E =-.120678E-01
   1 F= -.10140080E+04 E0= -.10140071E+04  d E =-.166256E-02
   1 F= -.10139998E+04 E0= -.10139928E+04  d E =-.139685E-01
   1 F= -.10140049E+04 E0= -.10139981E+04  d E =-.136543E-01
   1 F= -.10140304E+04 E0= -.10140249E+04  d E =-.109938E-01
   1 F= -.10140278E+04 E0= -.10140225E+04  d E =-.105164E-01
   1 F= -.10140420E+04 E0= -.10140367E+04  d E =-.105076E-01
   1 F= -.10140015E+04 E0= -.10139957E+04  d E =-.116299E-01
   1 F= -.10140793E+04 E0= -.10140732E+04  d E =-.122877E-01
   1 F= -.10140797E+04 E0= -.10140740E+04  d E =-.113335E-01
   1 F= -.10140893E+04 E0= -.10140833E+04  d E =-.121368E-01

       N       E                     dE             d eps       ncg     rms          rms(c)
DAV:   1    -0.101408950134E+04   -0.10141E+04   -0.15427E-02   480   0.131E-01    0.244E-01
DAV:   2    -0.101408945153E+04    0.49808E-04   -0.80899E-04   376   0.552E-02    0.216E-01
DAV:   3    -0.101408933093E+04    0.12060E-03   -0.22074E-04   376   0.237E-02
   1 F= -.10140893E+04 E0= -.10140833E+04  d E =-.121368E-01

  free  energy   TOTEN  =     -1014.08933093 eV
  energy  without entropy=    -1014.07719416  energy(sigma->0) =    -1014.08326255
```

It started from the atoms of charge 0, with that cation's neighbours drawn in. In 37 steps F fell by 28.71 eV, E0 ended at −1014.0833 eV, and the largest force ended at 0.454 eV/Å. Its electrons are even in number, and this run had no unpaired spins.

Its atoms are C 1 to 20, N 21 to 60, F 61 to 100, Si 101 to 106, S 107 to 111, Ge 112 to 117 and Se 118 to 120. These are the relaxed atoms nearest to the defect, and any others that moved far.

| Atom | From the defect (Å) | Offset x, y, z (Å) | Moved (Å) |
|---|---|---|---|
| S111 (the defect's) | 0.00 | 0.00 0.00 0.00 | 0.18 |
| C5 | 1.75 | 1.24 −0.39 −1.18 | 0.13 |
| Ge117 | 2.21 | 0.56 2.13 0.16 | 0.13 |
| C8 | 2.71 | 1.21 −1.76 −1.66 | 0.11 |
| F98 | 2.77 | 0.50 −2.58 −0.88 | 0.36 |
| C6 | 2.80 | 2.22 0.44 −1.65 | 0.19 |
| F94 | 3.22 | −1.55 −1.52 −2.38 | 0.32 |
| F92 | 3.24 | 0.73 2.55 1.86 | 0.10 |
| N47 | 3.31 | −2.65 0.11 1.98 | 0.10 |
| F85 | 3.31 | −0.71 3.22 −0.29 | 0.20 |
| N55 | 3.38 | −2.17 −2.56 0.39 | 0.36 |
| N21 | 3.46 | 2.65 −0.06 2.23 | 0.11 |
| Se120 | 3.53 | 2.50 2.21 −1.16 | 0.27 |
| F70 | 3.60 | −1.93 1.01 −2.86 | 0.22 |
| F89 | 5.58 | −3.16 −0.50 −4.57 | 0.34 |
| F72 | 6.34 | −5.56 2.26 2.03 | 0.34 |

VASP's levels round the last filled one were these, in eV.

```
 k-point     1 :       0.2300   -0.2720    0.5000
  band No.  band energies     occupation
    322      -2.1930      2.00000
    323      -2.1598      2.00000
    324      -2.1093      2.00000
    325      -2.0267      2.00000
    326      -1.0654      2.00000
    327      -0.9939      1.73463
    328      -0.9624      0.26537
    329      -0.1328      0.00000
    330       1.1434      0.00000
    331       1.2828      0.00000
    332       1.6894      0.00000
    333       1.9608      0.00000
```

The mean potential at the atoms differs from the perfect cell's so that +0.137 eV is added to each, and the perfect cell's highest filled level, 0.060 eV, is taken away. The shares are from VASP's projections on the atoms.

| Band | Level (eV) | Filling | Atoms spanned | Largest shares |
|---|---|---|---|---|
| 327 | −0.92 | 0.87 | 9.4 | Se120 20%, S111 14%, S107 12% |
| 328 | −0.88 | 0.13 | 13.7 | C17 14%, C7 14%, C19 10% |

The orbital that holds the hole, or part of it, spans 13.7 atoms and lies near the valence band's edge, so the hole has gone to the band. From this start the defect doesn't localise that carrier, so this isn't counted as a charge state of its own. The carrier is taken as free, which leaves out any weaker binding.

##### Charge 0

VASP printed this energy after each step of the relaxation, in eV, and then these last iterations.

```
   1 F= -.10150406E+04 E0= -.10150406E+04  d E =-.212155E-36
   1 F= -.10121574E+04 E0= -.10121574E+04  d E =-.101216E+04
   2 F= -.10147324E+04 E0= -.10147324E+04  d E =-.101473E+04
   3 F= -.10151226E+04 E0= -.10151226E+04  d E =-.101512E+04
   4 F= -.10151476E+04 E0= -.10151476E+04  d E =-.101515E+04
   5 F= -.10147966E+04 E0= -.10147966E+04  d E =-.101480E+04
   6 F= -.10151946E+04 E0= -.10151946E+04  d E =-.101519E+04
   7 F= -.10149717E+04 E0= -.10149717E+04  d E =-.101497E+04
   8 F= -.10152321E+04 E0= -.10152321E+04  d E =-.101523E+04
   9 F= -.10151691E+04 E0= -.10151691E+04  d E =-.101517E+04
  10 F= -.10152338E+04 E0= -.10152338E+04  d E =-.101523E+04
  11 F= -.10152172E+04 E0= -.10152172E+04  d E =-.101522E+04
  12 F= -.10151781E+04 E0= -.10151781E+04  d E =-.101518E+04
  13 F= -.10152339E+04 E0= -.10152339E+04  d E =-.101523E+04
  14 F= -.10151902E+04 E0= -.10151902E+04  d E =-.101519E+04
  15 F= -.10152503E+04 E0= -.10152503E+04  d E =-.101525E+04
  16 F= -.10151554E+04 E0= -.10151554E+04  d E =-.101516E+04
  17 F= -.10152512E+04 E0= -.10152512E+04  d E =-.101525E+04
  18 F= -.10152359E+04 E0= -.10152359E+04  d E =-.101524E+04
  19 F= -.10152350E+04 E0= -.10152350E+04  d E =-.101523E+04
  20 F= -.10151935E+04 E0= -.10151935E+04  d E =-.101519E+04
  21 F= -.10152446E+04 E0= -.10152446E+04  d E =-.101524E+04
  22 F= -.10152404E+04 E0= -.10152404E+04  d E =-.101524E+04
   1 F= -.10152403E+04 E0= -.10152403E+04  d E =-.440171E-20

       N       E                     dE             d eps       ncg     rms          rms(c)
DAV:   1    -0.101524036596E+04   -0.10152E+04   -0.65278E-04   496   0.938E-02    0.400E-02
DAV:   2    -0.101524031926E+04    0.46706E-04   -0.19959E-04   408   0.393E-02    0.234E-02
DAV:   3    -0.101524029958E+04    0.19681E-04   -0.24393E-04   456   0.391E-02    0.166E-02
DAV:   4    -0.101524031694E+04   -0.17359E-04   -0.38537E-05   376   0.198E-02
   1 F= -.10152403E+04 E0= -.10152403E+04  d E =-.440171E-20

  free  energy   TOTEN  =     -1015.24031694 eV
  energy  without entropy=    -1015.24031694  energy(sigma->0) =    -1015.24031694
```

At this charge every ion could keep its nominal one. It started from PET-MAD's structure, slightly shaken. In 24 steps F fell by 0.20 eV, E0 ended at −1015.2403 eV, and the largest force ended at 0.408 eV/Å. Its electrons are even in number, and this run had no unpaired spins.

Its atoms are C 1 to 20, N 21 to 60, F 61 to 100, Si 101 to 106, S 107 to 111, Ge 112 to 117 and Se 118 to 120. These are the relaxed atoms nearest to the defect, and any others that moved far.

| Atom | From the defect (Å) | Offset x, y, z (Å) | Moved (Å) |
|---|---|---|---|
| S111 (the defect's) | 0.00 | 0.00 0.00 0.00 | 0.14 |
| C5 | 1.76 | 1.30 −0.39 −1.13 | 0.04 |
| Ge117 | 2.20 | 0.63 2.09 0.27 | 0.07 |
| C8 | 2.72 | 1.24 −1.72 −1.69 | 0.03 |
| F98 | 2.76 | 0.32 −2.50 −1.13 | 0.04 |
| C6 | 2.80 | 2.32 0.43 −1.50 | 0.02 |
| N47 | 3.22 | −2.59 0.26 1.91 | 0.09 |
| F94 | 3.26 | −1.53 −1.23 −2.60 | 0.01 |
| F92 | 3.28 | 0.73 2.52 1.97 | 0.12 |
| F85 | 3.32 | −0.56 3.26 −0.23 | 0.13 |
| N55 | 3.40 | −2.41 −2.39 0.22 | 0.05 |
| Se120 | 3.53 | 2.63 2.17 −0.93 | 0.02 |
| N21 | 3.55 | 2.76 −0.03 2.24 | 0.03 |
| N25 | 3.56 | 1.23 −2.83 1.78 | 0.05 |

VASP's levels round the last filled one were these, in eV.

```
 k-point     1 :       0.2300   -0.2720    0.5000
  band No.  band energies     occupation
    323      -2.2389      2.00000
    324      -1.6437      2.00000
    325      -1.5095      2.00000
    326      -1.4224      2.00000
    327      -1.3261      2.00000
    328       0.0725      2.00000
    329       0.7431      0.00000
    330       0.7768      0.00000
    331       1.3043      0.00000
    332       2.0244      0.00000
    333       2.1716      0.00000
    334       2.5307      0.00000
```

The mean potential at the atoms differs from the perfect cell's so that +0.007 eV is added to each, and the perfect cell's highest filled level, 0.060 eV, is taken away. The shares are from VASP's projections on the atoms.

| Band | Level (eV) | Filling | Atoms spanned | Largest shares |
|---|---|---|---|---|
| 328 | 0.02 | 1.00 | 14.6 | C7 11%, C17 11%, C19 9% |
| 329 | 0.69 | 0.00 | 5.5 | C8 29%, C6 22%, S107 18% |

E_defect − E_perfect = −1015.2403 − (−1021.2124) = 5.972 eV.

With the second sampling of k the same atoms gave this.

```
   1 F= -.10158465E+04 E0= -.10158465E+04  d E =-.484185E-12
```

There the difference is −1015.8465 − (−1021.8253) = 5.979 eV. The error bar is √(0.007² + 0.017²), which is rounded to 0.02 eV.

Against the pure elements, with E_F = 0, E_f = 5.972 + (−14.159) − (−7.878) = −0.31 ± 0.02 eV. It becomes −0.31 + (0.18) − (0.18) = −0.31 eV when F-rich and −0.31 + (0.18) − (0.18) = −0.31 eV when F-poor.

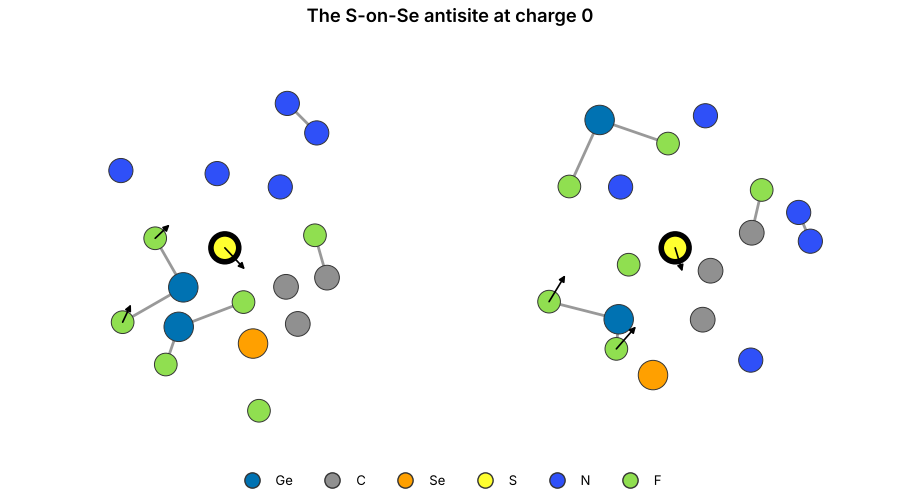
The relaxed atoms within 4.2 Å of the S-on-Se antisite at charge 0, in two views. The defect's own atom has a thick black ring. An arrow starts at an atom's new place and shows the move that brought it there, 6 times enlarged, where that is over 0.1 Å.

#### The S-on-N antisite, on site N20

##### Charge +1

VASP printed this energy after each step of the relaxation, in eV, and then these last iterations.

```
   1 F= -.10084370E+04 E0= -.10084370E+04  d E =-.126959E-34
   1 F= -.10179179E+04 E0= -.10179179E+04  d E =-.101792E+04
   2 F= -.10174726E+04 E0= -.10174726E+04  d E =-.101747E+04
   3 F= -.10182595E+04 E0= -.10182595E+04  d E =-.101826E+04
   4 F= -.10180461E+04 E0= -.10180461E+04  d E =-.101805E+04
   5 F= -.10185498E+04 E0= -.10185498E+04  d E =-.101855E+04
   6 F= -.10183426E+04 E0= -.10183426E+04  d E =-.101834E+04
   7 F= -.10187877E+04 E0= -.10187877E+04  d E =-.101879E+04
   8 F= -.10183938E+04 E0= -.10183938E+04  d E =-.101839E+04
   9 F= -.10188415E+04 E0= -.10188415E+04  d E =-.101884E+04
  10 F= -.10187598E+04 E0= -.10187598E+04  d E =-.101876E+04
  11 F= -.10189430E+04 E0= -.10189430E+04  d E =-.101894E+04
  12 F= -.10185379E+04 E0= -.10185379E+04  d E =-.101854E+04
  13 F= -.10189815E+04 E0= -.10189815E+04  d E =-.101898E+04
  14 F= -.10186841E+04 E0= -.10186841E+04  d E =-.101868E+04
  15 F= -.10189846E+04 E0= -.10189846E+04  d E =-.101898E+04
  16 F= -.10189465E+04 E0= -.10189465E+04  d E =-.101895E+04
  17 F= -.10190420E+04 E0= -.10190420E+04  d E =-.101904E+04
  18 F= -.10190565E+04 E0= -.10190565E+04  d E =-.101906E+04
  19 F= -.10189336E+04 E0= -.10189336E+04  d E =-.101893E+04
  20 F= -.10190973E+04 E0= -.10190973E+04  d E =-.101910E+04
  21 F= -.10190787E+04 E0= -.10190787E+04  d E =-.101908E+04
  22 F= -.10191021E+04 E0= -.10191021E+04  d E =-.101910E+04
  23 F= -.10190416E+04 E0= -.10190416E+04  d E =-.101904E+04
  24 F= -.10191423E+04 E0= -.10191423E+04  d E =-.101914E+04
  25 F= -.10191252E+04 E0= -.10191252E+04  d E =-.101913E+04
  26 F= -.10191381E+04 E0= -.10191381E+04  d E =-.101914E+04
  27 F= -.10190971E+04 E0= -.10190971E+04  d E =-.101910E+04
  28 F= -.10191623E+04 E0= -.10191623E+04  d E =-.101916E+04
  29 F= -.10191738E+04 E0= -.10191738E+04  d E =-.101917E+04
  30 F= -.10191441E+04 E0= -.10191441E+04  d E =-.101914E+04
  31 F= -.10191866E+04 E0= -.10191866E+04  d E =-.101919E+04
  32 F= -.10191847E+04 E0= -.10191847E+04  d E =-.101918E+04
  33 F= -.10191744E+04 E0= -.10191744E+04  d E =-.101917E+04
  34 F= -.10191816E+04 E0= -.10191816E+04  d E =-.101918E+04
  35 F= -.10191564E+04 E0= -.10191564E+04  d E =-.101916E+04
  36 F= -.10191973E+04 E0= -.10191973E+04  d E =-.101920E+04
  37 F= -.10192033E+04 E0= -.10192033E+04  d E =-.101920E+04
  38 F= -.10191871E+04 E0= -.10191871E+04  d E =-.101919E+04
  39 F= -.10192030E+04 E0= -.10192030E+04  d E =-.101920E+04
  40 F= -.10191762E+04 E0= -.10191762E+04  d E =-.101918E+04
  41 F= -.10192116E+04 E0= -.10192116E+04  d E =-.101921E+04
  42 F= -.10191955E+04 E0= -.10191955E+04  d E =-.101920E+04
  43 F= -.10192095E+04 E0= -.10192095E+04  d E =-.101921E+04
  44 F= -.10191728E+04 E0= -.10191728E+04  d E =-.101917E+04
  45 F= -.10192215E+04 E0= -.10192215E+04  d E =-.101922E+04
  46 F= -.10191953E+04 E0= -.10191953E+04  d E =-.101920E+04
  47 F= -.10192257E+04 E0= -.10192257E+04  d E =-.101923E+04
  48 F= -.10192211E+04 E0= -.10192211E+04  d E =-.101922E+04
  49 F= -.10192261E+04 E0= -.10192261E+04  d E =-.101923E+04
  50 F= -.10192197E+04 E0= -.10192197E+04  d E =-.101922E+04
  51 F= -.10192266E+04 E0= -.10192266E+04  d E =-.101923E+04
  52 F= -.10192085E+04 E0= -.10192085E+04  d E =-.101921E+04
   1 F= -.10192086E+04 E0= -.10192086E+04  d E =-.392078E-28
   1 F= -.10192267E+04 E0= -.10192267E+04  d E =-.134752E-23

       N       E                     dE             d eps       ncg     rms          rms(c)
...
DAV:   6    -0.101923086128E+04    0.92031E-02   -0.57487E-02   712   0.581E-01    0.684E-01
DAV:   7    -0.101922753404E+04    0.33272E-02   -0.19938E-02   872   0.398E-01    0.235E-01
DAV:   8    -0.101922738486E+04    0.14918E-03   -0.75848E-03   720   0.228E-01    0.151E-01
DAV:   9    -0.101922708049E+04    0.30438E-03   -0.13936E-03   696   0.977E-02    0.111E-01
DAV:  10    -0.101922682000E+04    0.26049E-03   -0.73321E-04   480   0.102E-01    0.447E-02
DAV:  11    -0.101922666191E+04    0.15809E-03   -0.84168E-04   504   0.104E-01
   1 F= -.10192267E+04 E0= -.10192267E+04  d E =-.134752E-23

  free  energy   TOTEN  =     -1019.22666191 eV
  energy  without entropy=    -1019.22666191  energy(sigma->0) =    -1019.22666191
```

It started from the perfect crystal's positions, slightly shaken. In 55 steps F fell by 10.79 eV, E0 ended at −1019.2267 eV, and the largest force ended at 0.328 eV/Å. Its electrons are even in number, and this run had no unpaired spins.

Its atoms are C 1 to 20, N 21 to 59, F 60 to 99, Si 100 to 105, S 106 to 110, Ge 111 to 116 and Se 117 to 120. These are the relaxed atoms nearest to the defect, and any others that moved far.

| Atom | From the defect (Å) | Offset x, y, z (Å) | Moved (Å) |
|---|---|---|---|
| S108 (the defect's) | 0.00 | 0.00 0.00 0.00 | 0.79 |
| C20 | 1.66 | −0.17 0.71 1.49 | 0.39 |
| C14 | 1.75 | −1.00 0.95 −1.08 | 0.24 |
| C17 | 2.73 | −0.42 1.67 −2.12 | 0.18 |
| N42 | 2.80 | −0.15 1.00 2.61 | 0.57 |
| C2 | 2.82 | −2.42 0.90 −1.13 | 0.15 |
| F90 | 2.84 | 2.32 −1.38 −0.87 | 0.52 |
| F86 | 2.93 | 2.54 0.11 1.46 | 0.37 |
| F75 | 3.02 | −2.47 −1.67 0.45 | 0.35 |
| C13 | 3.07 | 0.96 1.74 −2.34 | 0.20 |
| N53 | 3.13 | −0.23 −2.78 −1.43 | 0.21 |
| N48 | 3.18 | 0.95 −2.32 1.96 | 0.27 |
| Ge115 | 3.42 | 3.40 −0.39 0.04 | 0.38 |
| Ge112 | 3.46 | −3.44 −0.34 −0.10 | 0.18 |
| N46 | 3.65 | 0.34 −2.21 2.89 | 0.37 |
| Si105 | 4.58 | 0.37 1.63 4.26 | 0.68 |
| F94 | 4.74 | 1.17 2.82 3.62 | 0.46 |
| F82 | 4.78 | 1.09 0.28 4.65 | 0.32 |
| F95 | 4.84 | 4.56 −1.48 0.68 | 0.42 |
| F88 | 6.42 | 0.94 2.31 5.91 | 0.33 |
| F69 | 8.70 | 2.07 3.82 7.54 | 0.50 |

VASP's levels round the last filled one were these, in eV.

```
 k-point     1 :       0.2300   -0.2720    0.5000
  band No.  band energies     occupation
    323      -2.2567      2.00000
    324      -2.2186      2.00000
    325      -1.4689      2.00000
    326      -1.4055      2.00000
    327      -1.1656      2.00000
    328      -0.1464      2.00000
    329       0.6106      0.00000
    330       1.0085      0.00000
    331       1.1228      0.00000
    332       1.8859      0.00000
    333       2.0889      0.00000
    334       2.3229      0.00000
```

The mean potential at the atoms differs from the perfect cell's so that −0.036 eV is added to each, and the perfect cell's highest filled level, 0.060 eV, is taken away. The shares are from VASP's projections on the atoms.

| Band | Level (eV) | Filling | Atoms spanned | Largest shares |
|---|---|---|---|---|
| 328 | −0.24 | 1.00 | 13.5 | C7 13%, C9 12%, C4 8% |
| 329 | 0.51 | 0.00 | 5.5 | C18 30%, C16 22%, S109 15% |

VASP's potentials at the atoms were these, in eV.

```
       1 -58.1590       2 -57.2599       3 -57.0039       4 -58.0192       5 -57.9353
       6 -57.8110       7 -57.5848       8 -59.9457       9 -56.8517      10 -59.0021
      11 -58.0682      12 -57.1319      13 -57.2095      14 -57.9411      15 -58.2179
      16 -58.1544      17 -58.2043      18 -60.4266      19 -57.2227      20 -59.4852
      21 -74.0920      22 -71.9190      23 -73.4298      24 -73.2872      25 -73.7630
      26 -73.0577      27 -74.1043      28 -73.0559      29 -74.2246      30 -72.9881
      31 -73.8298      32 -72.9740      33 -73.1770      34 -73.1460      35 -74.1966
      36 -73.2983      37 -73.4358      38 -73.3188      39 -73.1840      40 -72.4641
      41 -74.1520      42 -73.4387      43 -73.2458      44 -73.1243      45 -73.8205
      46 -73.3817      47 -74.1541      48 -73.3775      49 -74.2108      50 -72.9421
      51 -73.7781      52 -72.9199      53 -73.4458      54 -73.3062      55 -74.1880
      56 -73.2626      57 -73.2583      58 -73.2806      59 -73.4336      60 -84.9625
      61 -85.4428      62 -84.7473      63 -85.4922      64 -84.6431      65 -84.9673
      66 -84.4851      67 -85.4625      68 -83.9909      69 -84.0663      70 -84.4963
      71 -84.7978      72 -84.7867      73 -84.1612      74 -84.5275      75 -84.3629
      76 -85.3419      77 -86.9039      78 -84.7723      79 -85.4496      80 -84.7443
      81 -85.4424      82 -85.2362      83 -85.4290      84 -84.5333      85 -84.8753
      86 -84.6561      87 -85.3354      88 -85.8350      89 -83.5478      90 -84.6691
      91 -84.6452      92 -84.7754      93 -84.4464      94 -84.9559      95 -84.4748
      96 -85.0789      97 -86.4651      98 -85.1939      99 -85.4522     100 -93.6571
     101 -94.1310     102 -93.2948     103 -93.5173     104 -94.0753     105 -94.2896
     106 -94.8736     107 -96.0876     108 -96.4452     109 -95.4407     110 -95.8183
     111 -41.3069     112 -41.6800     113 -42.0012     114 -42.0482     115 -41.7580
     116 -41.8328     117 -63.7438     118 -63.4013     119 -63.4844     120 -63.2281
```

F88, 6.4 Å away, lies 1.8 V from the far atoms' median. So the alignment leaves out F88 and Ge114.

The point-charge model gives +0.352 eV for the images. Beyond 4.85 Å the 86 remaining far atoms' potentials differ from the model's by +0.015 V, with a scatter of 0.261 V. So E_corr = 0.352 − (+1)(0.015) = +0.337 eV.

E_defect − E_perfect = −1019.2267 − (−1021.2124) = 1.986 eV.

With the second sampling of k the same atoms gave this.

```
   1 F= -.10197911E+04 E0= -.10197911E+04  d E =-.158532E-15
```

There the difference is −1019.7911 − (−1021.8253) = 2.034 eV. The error bar is √(0.048² + 0.261² + 0.006²), which is rounded to 0.27 eV.

Against the pure elements, with E_F = 0, E_f = 1.986 + (0.337) − (−7.878) + (−8.919) + (+1)(−0.027) = 1.26 ± 0.27 eV. It becomes 1.26 − (0.18) + (0.18) = 1.26 eV when F-rich and 1.26 − (0.18) + (0.18) = 1.26 eV when F-poor.

##### Charge 0

VASP printed this energy after each step of the relaxation, in eV, and then these last iterations.

```
   1 F= -.10172994E+04 E0= -.10172955E+04  d E =-.767702E-02  mag=     1.0000
   1 F= -.10148703E+04 E0= -.10148653E+04  d E =-.101487E+04  mag=     1.0000
   2 F= -.10173074E+04 E0= -.10173024E+04  d E =-.101731E+04  mag=     1.0000
   3 F= -.10158147E+04 E0= -.10158097E+04  d E =-.101581E+04  mag=     1.0000
   4 F= -.10178837E+04 E0= -.10178787E+04  d E =-.101788E+04  mag=     1.0000
   5 F= -.10172033E+04 E0= -.10171991E+04  d E =-.101720E+04  mag=     1.0000
   6 F= -.10179826E+04 E0= -.10179779E+04  d E =-.101798E+04  mag=     1.0000
   7 F= -.10173002E+04 E0= -.10172958E+04  d E =-.101730E+04  mag=     1.0000
   8 F= -.10180678E+04 E0= -.10180631E+04  d E =-.101807E+04  mag=     1.0000
   9 F= -.10180363E+04 E0= -.10180319E+04  d E =-.101804E+04  mag=     1.0000
  10 F= -.10181034E+04 E0= -.10180988E+04  d E =-.101810E+04  mag=     1.0000
  11 F= -.10177511E+04 E0= -.10177461E+04  d E =-.101775E+04  mag=     1.0000
  12 F= -.10180999E+04 E0= -.10180956E+04  d E =-.101810E+04  mag=     1.0000
  13 F= -.10178791E+04 E0= -.10178744E+04  d E =-.101788E+04  mag=     1.0000
  14 F= -.10181196E+04 E0= -.10181151E+04  d E =-.101812E+04  mag=     1.0000
  15 F= -.10180980E+04 E0= -.10180935E+04  d E =-.101810E+04  mag=     1.0000
  16 F= -.10181543E+04 E0= -.10181498E+04  d E =-.101815E+04  mag=     1.0000
  17 F= -.10181373E+04 E0= -.10181329E+04  d E =-.101814E+04  mag=     1.0000
  18 F= -.10181245E+04 E0= -.10181203E+04  d E =-.101812E+04  mag=     1.0000
  19 F= -.10179697E+04 E0= -.10179662E+04  d E =-.101797E+04  mag=     1.0000
  20 F= -.10182240E+04 E0= -.10182201E+04  d E =-.101822E+04  mag=     1.0000
  21 F= -.10181600E+04 E0= -.10181571E+04  d E =-.101816E+04  mag=     1.0000
  22 F= -.10182165E+04 E0= -.10182128E+04  d E =-.101822E+04  mag=     1.0000
  23 F= -.10178653E+04 E0= -.10178622E+04  d E =-.101787E+04  mag=     1.0000
  24 F= -.10183123E+04 E0= -.10183089E+04  d E =-.101831E+04  mag=     1.0000
  25 F= -.10182137E+04 E0= -.10182116E+04  d E =-.101821E+04  mag=     1.0000
  26 F= -.10183595E+04 E0= -.10183567E+04  d E =-.101836E+04  mag=     1.0000
  27 F= -.10183635E+04 E0= -.10183617E+04  d E =-.101836E+04  mag=     1.0000
  28 F= -.10183212E+04 E0= -.10183193E+04  d E =-.101832E+04  mag=     1.0000
  29 F= -.10183899E+04 E0= -.10183881E+04  d E =-.101839E+04  mag=     1.0000
  30 F= -.10183536E+04 E0= -.10183517E+04  d E =-.101835E+04  mag=     1.0000
  31 F= -.10176340E+04 E0= -.10176314E+04  d E =-.101763E+04  mag=     1.0000
  32 F= -.10183285E+04 E0= -.10183262E+04  d E =-.101833E+04  mag=     1.0000
  33 F= -.10183750E+04 E0= -.10183731E+04  d E =-.101838E+04  mag=     1.0000
  34 F= -.10183672E+04 E0= -.10183656E+04  d E =-.101837E+04  mag=     1.0000
  35 F= -.10181620E+04 E0= -.10181603E+04  d E =-.101816E+04  mag=     1.0000
  36 F= -.10183993E+04 E0= -.10183975E+04  d E =-.101840E+04  mag=     1.0000
  37 F= -.10183107E+04 E0= -.10183092E+04  d E =-.101831E+04  mag=     1.0000
  38 F= -.10184282E+04 E0= -.10184267E+04  d E =-.101843E+04  mag=     1.0000
  39 F= -.10183615E+04 E0= -.10183605E+04  d E =-.101836E+04  mag=     1.0000
  40 F= -.10184504E+04 E0= -.10184492E+04  d E =-.101845E+04  mag=     1.0000
  41 F= -.10184096E+04 E0= -.10184084E+04  d E =-.101841E+04  mag=     1.0000
  42 F= -.10184675E+04 E0= -.10184662E+04  d E =-.101847E+04  mag=     1.0000
  43 F= -.10184181E+04 E0= -.10184174E+04  d E =-.101842E+04  mag=     1.0000
  44 F= -.10184742E+04 E0= -.10184731E+04  d E =-.101847E+04  mag=     1.0000
  45 F= -.10184074E+04 E0= -.10184063E+04  d E =-.101841E+04  mag=     1.0000
  46 F= -.10184781E+04 E0= -.10184769E+04  d E =-.101848E+04  mag=     1.0000
  47 F= -.10184598E+04 E0= -.10184588E+04  d E =-.101846E+04  mag=     1.0000
  48 F= -.10183192E+04 E0= -.10183185E+04  d E =-.101832E+04  mag=     1.0000
  49 F= -.10184745E+04 E0= -.10184735E+04  d E =-.101847E+04  mag=     1.0000
  50 F= -.10184516E+04 E0= -.10184507E+04  d E =-.101845E+04  mag=     1.0000
  51 F= -.10184855E+04 E0= -.10184845E+04  d E =-.101849E+04  mag=     1.0000
  52 F= -.10184543E+04 E0= -.10184538E+04  d E =-.101845E+04  mag=     0.9999
  53 F= -.10184948E+04 E0= -.10184939E+04  d E =-.101849E+04  mag=     0.9999
  54 F= -.10184876E+04 E0= -.10184868E+04  d E =-.101849E+04  mag=     1.0000
  55 F= -.10184670E+04 E0= -.10184665E+04  d E =-.101847E+04  mag=     0.9999
  56 F= -.10184962E+04 E0= -.10184955E+04  d E =-.101850E+04  mag=     0.9999
  57 F= -.10184617E+04 E0= -.10184609E+04  d E =-.101846E+04  mag=     0.9999
  58 F= -.10185040E+04 E0= -.10185032E+04  d E =-.101850E+04  mag=     1.0000
  59 F= -.10184862E+04 E0= -.10184854E+04  d E =-.101849E+04  mag=     1.0000
   1 F= -.10184880E+04 E0= -.10184868E+04  d E =-.241973E-02  mag=     1.0000
   1 F= -.10185049E+04 E0= -.10185040E+04  d E =-.188736E-02  mag=     0.9999

       N       E                     dE             d eps       ncg     rms          rms(c)
DAV:   1    -0.101850490944E+04   -0.10185E+04   -0.12624E-03   784   0.752E-02    0.570E-02
DAV:   2    -0.101850493208E+04   -0.22641E-04   -0.27974E-04   784   0.297E-02    0.599E-02
DAV:   3    -0.101850493510E+04   -0.30157E-05   -0.94245E-05   768   0.151E-02
   1 F= -.10185049E+04 E0= -.10185040E+04  d E =-.188736E-02  mag=     0.9999

  free  energy   TOTEN  =     -1018.50493510 eV
  energy  without entropy=    -1018.50304774  energy(sigma->0) =    -1018.50399142
```

It started from PET-MAD's structure, slightly shaken. In 62 steps F fell by 1.21 eV, E0 ended at −1018.5040 eV, and the largest force ended at 0.171 eV/Å. The relaxation hadn't ended, with about 0.16 eV still to gain, so the energy is an upper bound. The cell's moment is 1.00 μB.

Its atoms are C 1 to 20, N 21 to 59, F 60 to 99, Si 100 to 105, S 106 to 110, Ge 111 to 116 and Se 117 to 120. These are the relaxed atoms nearest to the defect, and any others that moved far or hold much spin, with the moments that VASP found in their spheres.

| Atom | From the defect (Å) | Offset x, y, z (Å) | Moved (Å) | Moment (μB) |
|---|---|---|---|---|
| S108 (the defect's) | 0.00 | 0.00 0.00 0.00 | 0.70 | 0.00 |
| C20 | 1.67 | −0.19 0.70 1.50 | 0.41 | 0.00 |
| C14 | 1.75 | −1.02 0.92 −1.09 | 0.18 | 0.00 |
| C17 | 2.73 | −0.45 1.61 −2.16 | 0.13 | 0.00 |
| N42 | 2.81 | −0.16 0.97 2.63 | 0.63 | 0.00 |
| C2 | 2.82 | −2.43 0.84 −1.15 | 0.12 | 0.00 |
| F90 | 2.88 | 2.29 −1.50 −0.92 | 0.49 | 0.00 |
| F86 | 2.90 | 2.53 −0.02 1.42 | 0.38 | 0.00 |
| F75 | 3.02 | −2.46 −1.70 0.48 | 0.28 | 0.00 |
| C13 | 3.07 | 0.93 1.67 −2.40 | 0.14 | 0.00 |
| N48 | 3.22 | 0.89 −2.41 1.94 | 0.30 | 0.00 |
| N53 | 3.24 | −0.25 −2.90 −1.43 | 0.20 | 0.00 |
| Ge115 | 3.41 | 3.37 −0.48 −0.02 | 0.34 | 0.00 |
| Ge112 | 3.46 | −3.44 −0.39 −0.10 | 0.15 | 0.00 |
| N46 | 3.61 | 0.33 −2.17 2.87 | 0.40 | 0.00 |
| F94 | 4.66 | 1.19 2.75 3.57 | 0.47 | 0.00 |
| Si105 | 4.68 | 0.45 1.60 4.37 | 0.82 | 0.00 |
| F82 | 4.69 | 1.16 0.19 4.54 | 0.37 | 0.00 |
| F95 | 4.86 | 4.56 −1.58 0.60 | 0.40 | 0.00 |
| F88 | 6.35 | 1.03 2.17 5.87 | 0.37 | 0.01 |
| F69 | 8.65 | 2.03 3.73 7.53 | 0.53 | 0.01 |
| C18 | 9.23 | −0.92 0.73 9.15 | 0.08 | 0.23 |
| C16 | 9.59 | 0.54 2.96 −9.11 | 0.11 | 0.20 |

VASP's levels round the last filled one were these, in eV.

```
 spin component 1
 k-point     1 :       0.2300   -0.2720    0.5000
  band No.  band energies     occupation
    324      -1.8396      1.00000
    325      -1.7442      1.00000
    326      -1.1521      1.00000
    327      -0.7928      1.00000
    328      -0.3895      1.00000
    329       0.7969      0.97074
    330       0.8505      0.02919
    331       1.0445      0.00000
    332       2.1044      0.00000
    333       2.3632      0.00000
    334       2.4784      0.00000
    335       2.6036      0.00000
 spin component 2
 k-point     1 :       0.2300   -0.2720    0.5000
  band No.  band energies     occupation
    323      -2.0571      1.00000
    324      -1.7413      1.00000
    325      -1.7360      1.00000
    326      -1.1475      1.00000
    327      -0.5873      1.00000
    328      -0.3803      1.00000
    329       0.8773      0.00008
    330       1.0474      0.00000
    331       1.9021      0.00000
    332       2.1061      0.00000
    333       2.3661      0.00000
    334       2.4893      0.00000
```

The mean potential at the atoms differs from the perfect cell's so that −0.063 eV is added to each, and the perfect cell's highest filled level, 0.060 eV, is taken away. The shares are from VASP's projections on the atoms.

| Spin | Band | Level (eV) | Filling | Atoms spanned | Largest shares |
|---|---|---|---|---|---|
| up | 329 | 0.67 | 0.97 | 6.7 | C18 26%, C16 19%, S109 14% |
| up | 330 | 0.73 | 0.03 | 13.9 | S107 13%, S110 10%, C1 10% |
| down | 328 | −0.50 | 1.00 | 13.7 | C7 13%, C9 11%, C4 8% |
| down | 329 | 0.75 | 0.00 | 12.6 | S107 13%, S110 11%, C1 10% |

The orbital that holds the electron, or part of it, spans 6.7 atoms and lies near the conduction band's edge, so the electron has gone to the band. From this start the defect doesn't localise that carrier, so this isn't counted as a charge state of its own. The carrier is taken as free, which leaves out any weaker binding.

##### Charge −1

VASP printed this energy after each step of the relaxation, in eV, and then these last iterations.

```
   1 F= -.10066625E+04 E0= -.10066545E+04  d E =-.161012E-01
   1 F= -.10156362E+04 E0= -.10156319E+04  d E =-.101564E+04
   1 F= -.10153484E+04 E0= -.10153376E+04  d E =-.216526E-01
   1 F= -.10160272E+04 E0= -.10160174E+04  d E =-.197209E-01
   1 F= -.10160835E+04 E0= -.10160723E+04  d E =-.224376E-01
   1 F= -.10141005E+04 E0= -.10140898E+04  d E =-.214682E-01
   1 F= -.10164093E+04 E0= -.10163968E+04  d E =-.248766E-01
   1 F= -.10155877E+04 E0= -.10155781E+04  d E =-.192241E-01
   1 F= -.10165876E+04 E0= -.10165761E+04  d E =-.229135E-01
   1 F= -.10162115E+04 E0= -.10162010E+04  d E =-.209343E-01
   1 F= -.10165108E+04 E0= -.10164988E+04  d E =-.240427E-01
   1 F= -.10166993E+04 E0= -.10166875E+04  d E =-.236197E-01
   1 F= -.10167674E+04 E0= -.10167566E+04  d E =-.216106E-01
   1 F= -.10160602E+04 E0= -.10160486E+04  d E =-.232740E-01
   1 F= -.10168047E+04 E0= -.10167941E+04  d E =-.212369E-01
   1 F= -.10166150E+04 E0= -.10166047E+04  d E =-.207041E-01
   1 F= -.10168665E+04 E0= -.10168554E+04  d E =-.221842E-01
   1 F= -.10168336E+04 E0= -.10168224E+04  d E =-.222935E-01
   1 F= -.10169105E+04 E0= -.10169001E+04  d E =-.206149E-01
   1 F= -.10169686E+04 E0= -.10169575E+04  d E =-.221612E-01
   1 F= -.10170481E+04 E0= -.10170377E+04  d E =-.208171E-01
   1 F= -.10171196E+04 E0= -.10171148E+04  d E =-.971899E-02
   1 F= -.10167060E+04 E0= -.10167047E+04  d E =-.257383E-02
   1 F= -.10173102E+04 E0= -.10173058E+04  d E =-.871052E-02
   1 F= -.10172543E+04 E0= -.10172508E+04  d E =-.707078E-02
   1 F= -.10175770E+04 E0= -.10175743E+04  d E =-.536189E-02
   1 F= -.10174609E+04 E0= -.10174603E+04  d E =-.133512E-02
   1 F= -.10176901E+04 E0= -.10176890E+04  d E =-.234205E-02
   1 F= -.10173503E+04 E0= -.10173476E+04  d E =-.539389E-02
   1 F= -.10177332E+04 E0= -.10177307E+04  d E =-.495682E-02
   1 F= -.10176545E+04 E0= -.10176498E+04  d E =-.929874E-02
   1 F= -.10177872E+04 E0= -.10177858E+04  d E =-.273989E-02
   1 F= -.10177532E+04 E0= -.10177505E+04  d E =-.526615E-02
   1 F= -.10178163E+04 E0= -.10178156E+04  d E =-.142692E-02
   1 F= -.10178296E+04 E0= -.10178287E+04  d E =-.165878E-02
   1 F= -.10178154E+04 E0= -.10178130E+04  d E =-.464783E-02
   1 F= -.10178281E+04 E0= -.10178254E+04  d E =-.537764E-02
   1 F= -.10177856E+04 E0= -.10177840E+04  d E =-.325951E-02
   1 F= -.10178617E+04 E0= -.10178596E+04  d E =-.423690E-02
   1 F= -.10178651E+04 E0= -.10178628E+04  d E =-.455444E-02
   1 F= -.10178628E+04 E0= -.10178608E+04  d E =-.395230E-02
   1 F= -.10178755E+04 E0= -.10178733E+04  d E =-.448093E-02
   1 F= -.10178623E+04 E0= -.10178619E+04  d E =-.759201E-03
   1 F= -.10178803E+04 E0= -.10178798E+04  d E =-.889933E-03
   1 F= -.10178382E+04 E0= -.10178354E+04  d E =-.558287E-02
   1 F= -.10179094E+04 E0= -.10179076E+04  d E =-.344631E-02
   1 F= -.10179221E+04 E0= -.10179198E+04  d E =-.445302E-02
   1 F= -.10179135E+04 E0= -.10179107E+04  d E =-.565950E-02
   1 F= -.10179309E+04 E0= -.10179286E+04  d E =-.450851E-02
   1 F= -.10178888E+04 E0= -.10178872E+04  d E =-.332220E-02
   1 F= -.10179498E+04 E0= -.10179489E+04  d E =-.171204E-02
   1 F= -.10179545E+04 E0= -.10179535E+04  d E =-.209523E-02
   1 F= -.10179528E+04 E0= -.10179508E+04  d E =-.404441E-02
   1 F= -.10179654E+04 E0= -.10179630E+04  d E =-.464258E-02
   1 F= -.10179459E+04 E0= -.10179445E+04  d E =-.273905E-02
   1 F= -.10179710E+04 E0= -.10179691E+04  d E =-.377076E-02
   1 F= -.10179237E+04 E0= -.10179228E+04  d E =-.182638E-02
   1 F= -.10179792E+04 E0= -.10179778E+04  d E =-.292055E-02
   1 F= -.10179806E+04 E0= -.10179790E+04  d E =-.330220E-02
   1 F= -.10179823E+04 E0= -.10179816E+04  d E =-.135806E-02

       N       E                     dE             d eps       ncg     rms          rms(c)
...
DAV:   7    -0.101799142339E+04    0.57158E-02   -0.22693E-02   728   0.385E-01    0.538E-01
DAV:   8    -0.101799114808E+04    0.27531E-03   -0.14787E-02   832   0.215E-01    0.413E-01
DAV:   9    -0.101798658081E+04    0.45673E-02   -0.72917E-03   736   0.269E-01    0.235E-01
DAV:  10    -0.101798229332E+04    0.42875E-02   -0.72673E-03   848   0.324E-01    0.136E-01
DAV:  11    -0.101798222024E+04    0.73072E-04   -0.41248E-03   680   0.144E-01    0.124E-01
DAV:  12    -0.101798225223E+04   -0.31982E-04   -0.84471E-04   416   0.592E-02
   1 F= -.10179823E+04 E0= -.10179816E+04  d E =-.135806E-02

  free  energy   TOTEN  =     -1017.98225223 eV
  energy  without entropy=    -1017.98089417  energy(sigma->0) =    -1017.98157320
```

It started from the perfect crystal's positions, slightly shaken. In 60 steps F fell by 11.32 eV, E0 ended at −1017.9816 eV, and the largest force ended at 0.259 eV/Å. Its electrons are even in number, and this run had no unpaired spins.

Its atoms are C 1 to 20, N 21 to 59, F 60 to 99, Si 100 to 105, S 106 to 110, Ge 111 to 116 and Se 117 to 120. These are the relaxed atoms nearest to the defect, and any others that moved far.

| Atom | From the defect (Å) | Offset x, y, z (Å) | Moved (Å) |
|---|---|---|---|
| S108 (the defect's) | 0.00 | 0.00 0.00 0.00 | 0.40 |
| C14 | 1.73 | −0.99 0.34 −1.38 | 0.19 |
| C20 | 1.81 | −1.31 −0.55 1.13 | 1.06 |
| N42 | 2.69 | −1.12 −0.62 2.37 | 0.82 |
| C17 | 2.75 | −0.50 0.90 −2.55 | 0.18 |
| C2 | 2.76 | −2.39 0.14 −1.37 | 0.11 |
| F86 | 2.89 | 2.45 −0.93 1.22 | 0.33 |
| C13 | 3.09 | 0.87 0.91 −2.82 | 0.19 |
| Ge112 | 3.18 | −2.99 −1.08 0.05 | 0.45 |
| N37 | 3.24 | 0.76 3.15 0.14 | 0.45 |
| F90 | 3.24 | 1.98 −2.24 −1.24 | 0.17 |
| Ge115 | 3.43 | 3.14 −1.35 −0.31 | 0.15 |
| F94 | 3.47 | 0.97 0.95 3.19 | 0.48 |
| C19 | 3.54 | 2.08 0.74 −2.77 | 0.15 |
| Si105 | 3.61 | −0.16 −0.06 3.61 | 0.45 |
| F75 | 3.63 | −2.36 −2.75 0.22 | 0.38 |
| N34 | 3.67 | −2.49 2.22 1.53 | 0.31 |
| N23 | 3.68 | 1.28 3.36 −0.82 | 0.34 |
| N48 | 3.73 | 0.80 −3.36 1.41 | 0.38 |
| N54 | 4.35 | 3.76 1.71 1.35 | 0.36 |
| F82 | 4.62 | 0.51 −1.24 4.42 | 0.51 |
| F70 | 4.77 | −4.34 −1.75 −0.95 | 0.42 |
| N30 | 5.42 | −2.67 −2.65 3.91 | 0.60 |
| N32 | 5.64 | −2.98 −3.51 3.27 | 0.47 |

VASP's levels round the last filled one were these, in eV.

```
 k-point     1 :       0.2300   -0.2720    0.5000
  band No.  band energies     occupation
    324      -1.7057      2.00000
    325      -1.6360      2.00000
    326      -1.2861      2.00000
    327      -0.6005      2.00000
    328       0.2213      2.00000
    329       0.4418      1.98226
    330       0.5089      0.01772
    331       0.5358      0.00002
    332       1.6078      0.00000
    333       1.8160      0.00000
    334       1.8794      0.00000
    335       2.3162      0.00000
```

The mean potential at the atoms differs from the perfect cell's so that −0.128 eV is added to each, and the perfect cell's highest filled level, 0.060 eV, is taken away. The shares are from VASP's projections on the atoms.

| Band | Level (eV) | Filling | Atoms spanned | Largest shares |
|---|---|---|---|---|
| 329 | 0.25 | 0.99 | 14.2 | C17 14%, C7 10%, C19 10% |
| 330 | 0.32 | 0.01 | 5.8 | C8 28%, C6 21%, S106 18% |
| 331 | 0.35 | 0.00 | 5.8 | C18 28%, C16 21%, S109 18% |

VASP's potentials at the atoms were these, in eV.

```
       1 -57.3758       2 -55.8972       3 -56.5517       4 -57.8630       5 -58.4366
       6 -58.2847       7 -57.3999       8 -60.3783       9 -56.5222      10 -58.8310
      11 -57.9190      12 -56.9097      13 -56.8259      14 -56.9249      15 -58.4422
      16 -58.2882      17 -57.1694      18 -60.4166      19 -56.6805      20 -57.0460
      21 -74.4810      22 -71.6964      23 -72.8118      24 -73.1443      25 -74.2448
      26 -72.8880      27 -74.4829      28 -72.8557      29 -74.7156      30 -72.7543
      31 -74.1147      32 -72.7316      33 -72.9999      34 -73.0681      35 -74.6928
      36 -73.6954      37 -72.8086      38 -73.7173      39 -72.9952      40 -72.3598
      41 -74.4982      42 -70.6485      43 -73.2949      44 -73.0658      45 -74.0969
      46 -73.0934      47 -74.5062      48 -73.0879      49 -74.7640      50 -73.1187
      51 -74.2558      52 -73.1088      53 -73.1012      54 -73.1758      55 -74.7414
      56 -73.7892      57 -73.3019      58 -73.8056      59 -73.1081      60 -85.0757
      61 -85.5465      62 -84.7984      63 -85.4624      64 -85.0186      65 -85.1816
      66 -82.9287      67 -85.2946      68 -84.4110      69 -84.0658      70 -82.0555
      71 -85.0855      72 -85.0385      73 -84.5974      74 -84.5955      75 -82.4992
      76 -85.4441      77 -86.9475      78 -84.8431      79 -85.5358      80 -85.1269
      81 -85.8479      82 -84.5868      83 -85.7297      84 -85.0495      85 -85.1790
      86 -84.3454      87 -85.6838      88 -84.3440      89 -84.0694      90 -84.3795
      91 -85.1395      92 -85.0781      93 -84.5930      94 -84.3573      95 -84.1586
      96 -85.4608      97 -86.9329      98 -84.5454      99 -85.7007     100 -93.8668
     101 -94.1315     102 -93.3053     103 -93.8676     104 -94.4130     105 -92.7947
     106 -95.3344     107 -95.2393     108 -94.3557     109 -95.3405     110 -95.6391
     111 -41.7987     112 -39.7267     113 -42.3329     114 -41.7745     115 -41.5499
     116 -42.3890     117 -63.9747     118 -63.7282     119 -64.0227     120 -63.7589
```

The point-charge model gives +0.352 eV for the images. Beyond 4.85 Å the 86 far atoms' potentials differ from the model's by −0.093 V, with a scatter of 0.099 V. So E_corr = 0.352 − (−1)(−0.093) = +0.260 eV.

E_defect − E_perfect = −1017.9816 − (−1021.2124) = 3.231 eV.

With the second sampling of k the same atoms gave this.

```
   1 F= -.10185892E+04 E0= -.10185891E+04  d E =-.171124E-03
```

There the difference is −1018.5891 − (−1021.8253) = 3.236 eV. The error bar is √(0.005² + 0.099² + 0.014²), which is rounded to 0.10 eV.

Against the pure elements, with E_F = 0, E_f = 3.231 + (0.260) − (−7.878) + (−8.919) + (−1)(−0.027) = 2.48 ± 0.10 eV. It becomes 2.48 − (0.18) + (0.18) = 2.48 eV when F-rich and 2.48 − (0.18) + (0.18) = 2.48 eV when F-poor.

##### Its transition levels

Its lowest states cross where E_F = (2.48 − (1.26))/2 = 0.61 eV, from +1 to −1.

#### The N vacancy, on site N20

##### Charge +3

VASP printed this energy after each step of the relaxation, in eV, and then these last iterations.

```
   1 F= -.10049995E+04 E0= -.10049889E+04  d E =-.210765E-01
   1 F= -.10050198E+04 E0= -.10050088E+04  d E =-.100502E+04
   2 F= -.10066042E+04 E0= -.10065951E+04  d E =-.100660E+04
   3 F= -.10067300E+04 E0= -.10067216E+04  d E =-.100673E+04
   4 F= -.10050368E+04 E0= -.10050275E+04  d E =-.100504E+04
   5 F= -.10076140E+04 E0= -.10076052E+04  d E =-.100761E+04
   6 F= -.10078804E+04 E0= -.10078706E+04  d E =-.100788E+04
   7 F= -.10074786E+04 E0= -.10074685E+04  d E =-.100748E+04
   8 F= -.10085808E+04 E0= -.10085709E+04  d E =-.100858E+04
   9 F= -.10083974E+04 E0= -.10083875E+04  d E =-.100840E+04
  10 F= -.10087857E+04 E0= -.10087758E+04  d E =-.100879E+04
  11 F= -.10062967E+04 E0= -.10062866E+04  d E =-.100630E+04
  12 F= -.10090220E+04 E0= -.10090119E+04  d E =-.100902E+04
  13 F= -.10082102E+04 E0= -.10082005E+04  d E =-.100821E+04
  14 F= -.10088467E+04 E0= -.10088366E+04  d E =-.100885E+04
  15 F= -.10088853E+04 E0= -.10088749E+04  d E =-.100889E+04
  16 F= -.10089590E+04 E0= -.10089487E+04  d E =-.100896E+04
  17 F= -.10080994E+04 E0= -.10080894E+04  d E =-.100810E+04
  18 F= -.10090861E+04 E0= -.10090759E+04  d E =-.100909E+04
  19 F= -.10083967E+04 E0= -.10083866E+04  d E =-.100840E+04
  20 F= -.10092600E+04 E0= -.10092499E+04  d E =-.100926E+04
  21 F= -.10085827E+04 E0= -.10085728E+04  d E =-.100858E+04
  22 F= -.10090560E+04 E0= -.10090459E+04  d E =-.100906E+04
  23 F= -.10093216E+04 E0= -.10093115E+04  d E =-.100932E+04
  24 F= -.10090938E+04 E0= -.10090837E+04  d E =-.100909E+04
  25 F= -.10078246E+04 E0= -.10078144E+04  d E =-.100782E+04
  26 F= -.10090992E+04 E0= -.10090893E+04  d E =-.100910E+04
  27 F= -.10088502E+04 E0= -.10088398E+04  d E =-.100885E+04
  28 F= -.10092242E+04 E0= -.10092142E+04  d E =-.100922E+04
  29 F= -.10090897E+04 E0= -.10090795E+04  d E =-.100909E+04
  30 F= -.10093364E+04 E0= -.10093263E+04  d E =-.100934E+04
  31 F= -.10091119E+04 E0= -.10091016E+04  d E =-.100911E+04
  32 F= -.10093208E+04 E0= -.10093111E+04  d E =-.100932E+04
  33 F= -.10088442E+04 E0= -.10088343E+04  d E =-.100884E+04
  34 F= -.10077646E+04 E0= -.10077555E+04  d E =-.100776E+04
   1 F= -.10084835E+04 E0= -.10084738E+04  d E =-.194970E-01
   1 F= -.10093396E+04 E0= -.10093297E+04  d E =-.198070E-01
   1 F= -.10093407E+04 E0= -.10093306E+04  d E =-.201645E-01
   1 F= -.10080172E+04 E0= -.10080069E+04  d E =-.100802E+04
   2 F= -.10094105E+04 E0= -.10094005E+04  d E =-.100941E+04
   3 F= -.10091646E+04 E0= -.10091552E+04  d E =-.100916E+04
   4 F= -.10094503E+04 E0= -.10094402E+04  d E =-.100945E+04
   5 F= -.10093109E+04 E0= -.10093004E+04  d E =-.100931E+04
   6 F= -.10095029E+04 E0= -.10094927E+04  d E =-.100950E+04
   7 F= -.10094783E+04 E0= -.10094679E+04  d E =-.100948E+04
   8 F= -.10095285E+04 E0= -.10095182E+04  d E =-.100953E+04
   9 F= -.10095088E+04 E0= -.10094985E+04  d E =-.100951E+04
  10 F= -.10094021E+04 E0= -.10093915E+04  d E =-.100940E+04
  11 F= -.10095573E+04 E0= -.10095469E+04  d E =-.100956E+04
  12 F= -.10095525E+04 E0= -.10095420E+04  d E =-.100955E+04
  13 F= -.10094234E+04 E0= -.10094130E+04  d E =-.100942E+04
  14 F= -.10095839E+04 E0= -.10095734E+04  d E =-.100958E+04
  15 F= -.10095127E+04 E0= -.10095023E+04  d E =-.100951E+04
  16 F= -.10096067E+04 E0= -.10095963E+04  d E =-.100961E+04
  17 F= -.10095858E+04 E0= -.10095754E+04  d E =-.100959E+04
  18 F= -.10096178E+04 E0= -.10096074E+04  d E =-.100962E+04
  19 F= -.10096053E+04 E0= -.10095949E+04  d E =-.100961E+04
  20 F= -.10095954E+04 E0= -.10095849E+04  d E =-.100960E+04
  21 F= -.10095843E+04 E0= -.10095738E+04  d E =-.100958E+04
  22 F= -.10095821E+04 E0= -.10095717E+04  d E =-.100958E+04
  23 F= -.10095678E+04 E0= -.10095574E+04  d E =-.100957E+04
  24 F= -.10095616E+04 E0= -.10095511E+04  d E =-.100956E+04
  25 F= -.10095418E+04 E0= -.10095312E+04  d E =-.100954E+04
   1 F= -.10095418E+04 E0= -.10095313E+04  d E =-.209471E-01
   1 F= -.10096176E+04 E0= -.10096074E+04  d E =-.205440E-01

       N       E                     dE             d eps       ncg     rms          rms(c)
...
DAV:  13    -0.100963393211E+04   -0.28525E-01   -0.24158E-01   750   0.346E-01    0.189E+00
DAV:  14    -0.100960641783E+04    0.27514E-01   -0.32929E-01   735   0.319E-01    0.721E-01
DAV:  15    -0.100961711486E+04   -0.10697E-01   -0.73896E-02   720   0.330E-01    0.606E-01
DAV:  16    -0.100961657864E+04    0.53622E-03   -0.32077E-02   735   0.200E-01    0.202E-01
DAV:  17    -0.100961777014E+04   -0.11915E-02   -0.18137E-03   690   0.107E-01    0.217E-01
DAV:  18    -0.100961764556E+04    0.12458E-03   -0.61159E-04   390   0.292E-02
   1 F= -.10096176E+04 E0= -.10096074E+04  d E =-.205440E-01

  free  energy   TOTEN  =     -1009.61764556 eV
  energy  without entropy=    -1009.59710158  energy(sigma->0) =    -1009.60737357
```

It started from the perfect crystal's positions, slightly shaken. In 65 steps F fell by 4.62 eV, E0 ended at −1009.6074 eV, and the largest force ended at 0.451 eV/Å. Its electrons are even in number, and this run had no unpaired spins.

Its atoms are C 1 to 20, N 21 to 59, F 60 to 99, Si 100 to 105, S 106 to 109, Ge 110 to 115 and Se 116 to 119. These are the relaxed atoms nearest to the defect, and any others that moved far.

| Atom | From the defect (Å) | Offset x, y, z (Å) | Moved (Å) |
|---|---|---|---|
| C20 | 0.68 | −0.22 0.22 0.60 | 0.66 |
| C14 | 1.11 | −0.81 0.39 −0.65 | 0.38 |
| N42 | 1.73 | 0.13 0.18 1.71 | 0.86 |
| C17 | 2.06 | −0.19 0.97 −1.81 | 0.37 |
| C2 | 2.35 | −2.20 0.21 −0.79 | 0.31 |
| F90 | 2.48 | 1.94 −1.46 −0.53 | 0.56 |
| C13 | 2.57 | 1.18 1.07 −2.01 | 0.39 |
| F75 | 3.07 | −1.99 −2.16 0.87 | 0.25 |
| N37 | 3.27 | 0.86 3.11 0.50 | 0.16 |
| F86 | 3.32 | 2.81 −0.24 1.77 | 0.43 |
| C19 | 3.36 | 2.40 1.03 −2.11 | 0.31 |
| Ge111 | 3.36 | −3.18 −1.05 0.31 | 0.31 |
| C1 | 3.43 | −2.69 0.79 −1.97 | 0.27 |
| Si105 | 3.51 | 0.53 0.58 3.42 | 0.49 |
| S107 | 3.56 | −1.40 1.42 −2.95 | 0.35 |
| F94 | 4.02 | 1.49 1.80 3.27 | 0.38 |
| F98 | 4.21 | −0.86 0.94 4.01 | 0.67 |
| F82 | 4.27 | 1.17 −0.69 4.05 | 0.62 |
| F88 | 6.31 | 1.09 1.40 6.06 | 0.35 |
| F69 | 8.57 | 2.34 3.02 7.67 | 0.39 |

C20 has moved to within 0.68 Å of the emptied site, so the defect has ended as C on the N site. It had been bonded to the removed atom, and now stands where the two did.

VASP's levels round the last filled one were these, in eV.

```
 k-point     1 :       0.2300   -0.2720    0.5000
  band No.  band energies     occupation
    319      -2.3687      2.00000
    320      -2.3413      2.00000
    321      -2.3042      2.00000
    322      -2.2424      2.00000
    323      -1.2939      2.00000
    324      -1.1954      1.33532
    325      -1.1832      0.66468
    326      -0.2402      0.00000
    327       0.9771      0.00000
    328       1.0010      0.00000
    329       1.0159      0.00000
    330       1.4776      0.00000
```

The mean potential at the atoms differs from the perfect cell's so that +0.179 eV is added to each, and the perfect cell's highest filled level, 0.060 eV, is taken away. The shares are from VASP's projections on the atoms.

| Band | Level (eV) | Filling | Atoms spanned | Largest shares |
|---|---|---|---|---|
| 324 | −1.08 | 0.67 | 15.8 | Se117 12%, Se116 11%, Se119 10% |
| 325 | −1.06 | 0.33 | 19.9 | C7 11%, C9 9%, C2 7% |

The defect, or an ion beside it, has taken one or more electrons from the host, each of which leaves a hole. The orbital that holds the hole, or part of it, spans 15.8 atoms and lies near the valence band's edge, so the hole has gone to the band. From this start the defect doesn't localise that carrier, so this isn't counted as a charge state of its own. The carrier is taken as free, which leaves out any weaker binding.

##### Charge +2

VASP printed this energy after each step of the relaxation, in eV, and then these last iterations.

```
   1 F= -.10069413E+04 E0= -.10069375E+04  d E =-.760250E-02  mag=     1.0000
   1 F= -.10040966E+04 E0= -.10040927E+04  d E =-.100410E+04  mag=     1.0000
   2 F= -.10072514E+04 E0= -.10072468E+04  d E =-.100725E+04  mag=     1.0000
   3 F= -.10065593E+04 E0= -.10065551E+04  d E =-.100656E+04  mag=     1.0000
   4 F= -.10074464E+04 E0= -.10074422E+04  d E =-.100745E+04  mag=     1.0000
   5 F= -.10063082E+04 E0= -.10063037E+04  d E =-.100631E+04  mag=     1.0000
   6 F= -.10073649E+04 E0= -.10073609E+04  d E =-.100736E+04  mag=     1.0000
   7 F= -.10075286E+04 E0= -.10075246E+04  d E =-.100753E+04  mag=     1.0000
   8 F= -.10076191E+04 E0= -.10076153E+04  d E =-.100762E+04  mag=     1.0000
   9 F= -.10070773E+04 E0= -.10070721E+04  d E =-.100708E+04  mag=     0.4669
  10 F= -.10042669E+04 E0= -.10042630E+04  d E =-.100427E+04  mag=     0.6130
  11 F= -.10074434E+04 E0= -.10074393E+04  d E =-.100744E+04  mag=     0.5880
  12 F= -.10090405E+04 E0= -.10090367E+04  d E =-.100904E+04  mag=     0.6369
  13 F= -.10069375E+04 E0= -.10069327E+04  d E =-.100694E+04  mag=     0.4170
  14 F= -.10094768E+04 E0= -.10094727E+04  d E =-.100948E+04  mag=     0.5778
  15 F= -.10088183E+04 E0= -.10088133E+04  d E =-.100882E+04  mag=     0.3696
  16 F= -.10096621E+04 E0= -.10096573E+04  d E =-.100966E+04  mag=     0.4305
  17 F= -.10086688E+04 E0= -.10086632E+04  d E =-.100867E+04  mag=     0.1138
  18 F= -.10099358E+04 E0= -.10099304E+04  d E =-.100994E+04  mag=     0.2115
  19 F= -.10088003E+04 E0= -.10087947E+04  d E =-.100880E+04  mag=     0.0727
  20 F= -.10100846E+04 E0= -.10100792E+04  d E =-.101008E+04  mag=     0.2268
  21 F= -.10094982E+04 E0= -.10094928E+04  d E =-.100950E+04  mag=     0.2055
   1 F= -.10100877E+04 E0= -.10100823E+04  d E =-.108679E-01  mag=     0.2301
   1 F= -.10100888E+04 E0= -.10100842E+04  d E =-.930632E-02  mag=     0.2412
   1 F= -.10092363E+04 E0= -.10092314E+04  d E =-.100924E+04  mag=     0.3999
   2 F= -.10099351E+04 E0= -.10099296E+04  d E =-.100994E+04  mag=     0.1758
   3 F= -.10102240E+04 E0= -.10102187E+04  d E =-.101022E+04  mag=     0.2466
   4 F= -.10102773E+04 E0= -.10102719E+04  d E =-.101028E+04  mag=     0.2268
   5 F= -.10101106E+04 E0= -.10101053E+04  d E =-.101011E+04  mag=     0.2900
   6 F= -.10103762E+04 E0= -.10103708E+04  d E =-.101038E+04  mag=     0.2493
   7 F= -.10095655E+04 E0= -.10095603E+04  d E =-.100957E+04  mag=     0.3180
   8 F= -.10105342E+04 E0= -.10105289E+04  d E =-.101053E+04  mag=     0.2716
   9 F= -.10098312E+04 E0= -.10098264E+04  d E =-.100983E+04  mag=     0.4364
  10 F= -.10105056E+04 E0= -.10105005E+04  d E =-.101051E+04  mag=     0.3545
  11 F= -.10105901E+04 E0= -.10105849E+04  d E =-.101059E+04  mag=     0.3050
  12 F= -.10106210E+04 E0= -.10106160E+04  d E =-.101062E+04  mag=     0.3723
  13 F= -.10104681E+04 E0= -.10104630E+04  d E =-.101047E+04  mag=     0.3625
  14 F= -.10106474E+04 E0= -.10106421E+04  d E =-.101065E+04  mag=     0.2745
  15 F= -.10106457E+04 E0= -.10106404E+04  d E =-.101065E+04  mag=     0.2894
  16 F= -.10103449E+04 E0= -.10103397E+04  d E =-.101034E+04  mag=     0.3133
  17 F= -.10106522E+04 E0= -.10106470E+04  d E =-.101065E+04  mag=     0.3315
  18 F= -.10106250E+04 E0= -.10106198E+04  d E =-.101062E+04  mag=     0.3213
  19 F= -.10106713E+04 E0= -.10106661E+04  d E =-.101067E+04  mag=     0.3167
  20 F= -.10104987E+04 E0= -.10104934E+04  d E =-.101050E+04  mag=     0.3049
  21 F= -.10106650E+04 E0= -.10106600E+04  d E =-.101067E+04  mag=     0.3606
  22 F= -.10104544E+04 E0= -.10104491E+04  d E =-.101045E+04  mag=     0.2922
  23 F= -.10106779E+04 E0= -.10106726E+04  d E =-.101068E+04  mag=     0.2935
  24 F= -.10106400E+04 E0= -.10106348E+04  d E =-.101064E+04  mag=     0.3116
  25 F= -.10106692E+04 E0= -.10106638E+04  d E =-.101067E+04  mag=     0.2048
  26 F= -.10105919E+04 E0= -.10105864E+04  d E =-.101059E+04  mag=     0.1723
  27 F= -.10102260E+04 E0= -.10102204E+04  d E =-.101023E+04  mag=     0.0726
  28 F= -.10085190E+04 E0= -.10085145E+04  d E =-.100852E+04  mag=     0.5035
  29 F= -.10051180E+04 E0= -.10051125E+04  d E =-.100512E+04  mag=     0.1785
  30 F= -.10093594E+04 E0= -.10093542E+04  d E =-.100936E+04  mag=     0.3114
   1 F= -.10093714E+04 E0= -.10093677E+04  d E =-.727028E-02  mag=     0.3240
   1 F= -.10106823E+04 E0= -.10106769E+04  d E =-.108271E-01  mag=     0.3143

       N       E                     dE             d eps       ncg     rms          rms(c)
DAV:   1    -0.101068257318E+04   -0.10107E+04   -0.69507E-03   900   0.187E-01    0.275E-01
DAV:   2    -0.101068226014E+04    0.31304E-03   -0.12075E-03   780   0.667E-02    0.233E-01
DAV:   3    -0.101068228410E+04   -0.23960E-04   -0.24666E-04   780   0.269E-02
   1 F= -.10106823E+04 E0= -.10106769E+04  d E =-.108271E-01  mag=     0.3143

  free  energy   TOTEN  =     -1010.68228410 eV
  energy  without entropy=    -1010.67145704  energy(sigma->0) =    -1010.67687057
```

It started from the perfect crystal's positions, slightly shaken. In 56 steps F fell by 3.74 eV, E0 ended at −1010.6769 eV, and the largest force ended at 0.426 eV/Å. The cell's moment is 0.23 μB.

Its atoms are C 1 to 20, N 21 to 59, F 60 to 99, Si 100 to 105, S 106 to 109, Ge 110 to 115 and Se 116 to 119. These are the relaxed atoms nearest to the defect, and any others that moved far or hold much spin, with the moments that VASP found in their spheres.

| Atom | From the defect (Å) | Offset x, y, z (Å) | Moved (Å) | Moment (μB) |
|---|---|---|---|---|
| C20 | 0.71 | −0.28 0.24 0.60 | 0.68 | 0.00 |
| C14 | 1.15 | −0.85 0.41 −0.66 | 0.37 | 0.01 |
| N42 | 1.73 | 0.02 0.16 1.73 | 0.80 | 0.01 |
| C17 | 2.06 | −0.22 0.98 −1.80 | 0.36 | 0.01 |
| C2 | 2.41 | −2.25 0.26 −0.82 | 0.27 | 0.07 |
| C13 | 2.57 | 1.15 1.09 −2.02 | 0.36 | 0.03 |
| F90 | 2.64 | 1.99 −1.58 −0.71 | 0.35 | 0.00 |
| F75 | 3.11 | −2.07 −2.18 0.78 | 0.13 | 0.00 |
| F86 | 3.12 | 2.67 −0.24 1.59 | 0.21 | 0.00 |
| N37 | 3.24 | 0.85 3.09 0.50 | 0.13 | 0.00 |
| C19 | 3.38 | 2.37 1.06 −2.16 | 0.23 | 0.00 |
| Ge111 | 3.39 | −3.23 −1.02 0.24 | 0.24 | 0.00 |
| C1 | 3.48 | −2.73 0.84 −1.98 | 0.21 | −0.01 |
| Si105 | 3.49 | 0.42 0.55 3.42 | 0.46 | 0.00 |
| S107 | 3.57 | −1.42 1.45 −2.93 | 0.32 | 0.00 |
| F94 | 3.97 | 1.36 1.76 3.29 | 0.32 | 0.00 |
| F82 | 4.24 | 1.04 −0.73 4.04 | 0.62 | 0.00 |
| F98 | 4.28 | −0.94 0.93 4.08 | 0.62 | 0.00 |

VASP's levels round the last filled one were these, in eV.

```
 spin component 1
 k-point     1 :       0.2300   -0.2720    0.5000
  band No.  band energies     occupation
    320      -2.1212      1.00000
    321      -2.0688      1.00000
    322      -2.0414      1.00000
    323      -1.3254      1.00000
    324      -1.0376      1.00000
    325      -0.9542      0.61312
    326      -0.1517      0.00000
    327       0.9432      0.00000
    328       1.1781      0.00000
    329       1.2187      0.00000
    330       1.3811      0.00000
    331       2.0239      0.00000
 spin component 2
 k-point     1 :       0.2300   -0.2720    0.5000
  band No.  band energies     occupation
    319      -2.2387      1.00000
    320      -2.1571      1.00000
    321      -2.1056      1.00000
    322      -2.0814      1.00000
    323      -1.1436      1.00000
    324      -1.0634      1.00000
    325      -0.9461      0.38688
    326      -0.0660      0.00000
    327       1.0827      0.00000
    328       1.1364      0.00000
    329       1.1769      0.00000
    330       1.4302      0.00000
```

The mean potential at the atoms differs from the perfect cell's so that +0.150 eV is added to each, and the perfect cell's highest filled level, 0.060 eV, is taken away. The shares are from VASP's projections on the atoms.

| Spin | Band | Level (eV) | Filling | Atoms spanned | Largest shares |
|---|---|---|---|---|---|
| up | 325 | −0.86 | 0.61 | 9.8 | Se117 17%, Se116 16%, Se118 11% |
| up | 326 | −0.06 | 0.00 | 11.2 | S107 17%, C17 15%, C19 10% |
| down | 324 | −0.97 | 1.00 | 10.1 | Se117 16%, Se116 15%, Se119 12% |
| down | 325 | −0.86 | 0.39 | 13.3 | C7 13%, C9 11%, C2 10% |

The defect, or an ion beside it, has taken one or more electrons from the host, each of which leaves a hole. The orbital that holds the hole, or part of it, spans 9.8 atoms and lies near the valence band's edge, so the hole has gone to the band. From this start the defect doesn't localise that carrier, so this isn't counted as a charge state of its own. The carrier is taken as free, which leaves out any weaker binding.

##### Charge +1

VASP printed this energy after each step of the relaxation, in eV, and then these last iterations.

```
   1 F= -.10074502E+04 E0= -.10074464E+04  d E =-.759831E-02
   1 F= -.10072576E+04 E0= -.10072576E+04  d E =-.100726E+04
   2 F= -.10078686E+04 E0= -.10078686E+04  d E =-.100787E+04
   3 F= -.10085772E+04 E0= -.10085772E+04  d E =-.100858E+04
   4 F= -.10093243E+04 E0= -.10093243E+04  d E =-.100932E+04
   5 F= -.10093727E+04 E0= -.10093727E+04  d E =-.100937E+04
   6 F= -.10091224E+04 E0= -.10091224E+04  d E =-.100912E+04
   7 F= -.10097660E+04 E0= -.10097660E+04  d E =-.100977E+04
   8 F= -.10085677E+04 E0= -.10085677E+04  d E =-.100857E+04
   9 F= -.10103627E+04 E0= -.10103627E+04  d E =-.101036E+04
  10 F= -.10092448E+04 E0= -.10092448E+04  d E =-.100924E+04
  11 F= -.10106202E+04 E0= -.10106202E+04  d E =-.101062E+04
  12 F= -.10108508E+04 E0= -.10108508E+04  d E =-.101085E+04
  13 F= -.10101162E+04 E0= -.10101162E+04  d E =-.101012E+04
  14 F= -.10111895E+04 E0= -.10111895E+04  d E =-.101119E+04
  15 F= -.10100259E+04 E0= -.10100259E+04  d E =-.101003E+04
  16 F= -.10112789E+04 E0= -.10112789E+04  d E =-.101128E+04
  17 F= -.10112119E+04 E0= -.10112119E+04  d E =-.101121E+04
  18 F= -.10114691E+04 E0= -.10114691E+04  d E =-.101147E+04
  19 F= -.10111529E+04 E0= -.10111529E+04  d E =-.101115E+04
  20 F= -.10115518E+04 E0= -.10115518E+04  d E =-.101155E+04
  21 F= -.10114083E+04 E0= -.10114083E+04  d E =-.101141E+04
  22 F= -.10115004E+04 E0= -.10115004E+04  d E =-.101150E+04
  23 F= -.10116260E+04 E0= -.10116260E+04  d E =-.101163E+04
  24 F= -.10115872E+04 E0= -.10115872E+04  d E =-.101159E+04
  25 F= -.10116666E+04 E0= -.10116666E+04  d E =-.101167E+04
  26 F= -.10116814E+04 E0= -.10116814E+04  d E =-.101168E+04
  27 F= -.10116131E+04 E0= -.10116131E+04  d E =-.101161E+04
  28 F= -.10116852E+04 E0= -.10116852E+04  d E =-.101169E+04
  29 F= -.10116647E+04 E0= -.10116647E+04  d E =-.101166E+04
  30 F= -.10116994E+04 E0= -.10116994E+04  d E =-.101170E+04
  31 F= -.10116793E+04 E0= -.10116793E+04  d E =-.101168E+04
  32 F= -.10117116E+04 E0= -.10117116E+04  d E =-.101171E+04
  33 F= -.10117023E+04 E0= -.10117023E+04  d E =-.101170E+04
  34 F= -.10117114E+04 E0= -.10117114E+04  d E =-.101171E+04
  35 F= -.10116909E+04 E0= -.10116909E+04  d E =-.101169E+04
  36 F= -.10117130E+04 E0= -.10117130E+04  d E =-.101171E+04
  37 F= -.10117046E+04 E0= -.10117046E+04  d E =-.101170E+04
  38 F= -.10117105E+04 E0= -.10117105E+04  d E =-.101171E+04
  39 F= -.10116798E+04 E0= -.10116798E+04  d E =-.101168E+04
   1 F= -.10117106E+04 E0= -.10117106E+04  d E =-.586223E-14

       N       E                     dE             d eps       ncg     rms          rms(c)
...
DAV:   3    -0.101173770171E+04    0.59356E+00   -0.20974E+00   704   0.325E+00    0.197E+00
DAV:   4    -0.101171530672E+04    0.22395E-01   -0.58035E-01   728   0.175E+00    0.128E+00
DAV:   5    -0.101171328361E+04    0.20231E-02   -0.61822E-02   736   0.592E-01    0.625E-01
DAV:   6    -0.101171104432E+04    0.22393E-02   -0.11056E-02   712   0.238E-01    0.368E-01
DAV:   7    -0.101171044243E+04    0.60189E-03   -0.39201E-03   784   0.197E-01    0.113E-01
DAV:   8    -0.101171059106E+04   -0.14863E-03   -0.22002E-03   688   0.116E-01
   1 F= -.10117106E+04 E0= -.10117106E+04  d E =-.586223E-14

  free  energy   TOTEN  =     -1011.71059106 eV
  energy  without entropy=    -1011.71059106  energy(sigma->0) =    -1011.71059106
```

It started from the perfect crystal's positions, slightly shaken. In 41 steps F fell by 4.26 eV, E0 ended at −1011.7106 eV, and the largest force ended at 0.548 eV/Å. Its electrons are even in number, and this run had no unpaired spins.

Its atoms are C 1 to 20, N 21 to 59, F 60 to 99, Si 100 to 105, S 106 to 109, Ge 110 to 115 and Se 116 to 119. These are the relaxed atoms nearest to the defect, and any others that moved far.

| Atom | From the defect (Å) | Offset x, y, z (Å) | Moved (Å) |
|---|---|---|---|
| C20 | 0.67 | −0.22 0.26 0.57 | 0.71 |
| C14 | 1.13 | −0.81 0.42 −0.66 | 0.37 |
| N42 | 1.70 | 0.14 0.18 1.68 | 0.89 |
| C17 | 2.07 | −0.21 0.99 −1.81 | 0.36 |
| C2 | 2.39 | −2.23 0.24 −0.80 | 0.29 |
| F90 | 2.43 | 1.91 −1.41 −0.51 | 0.62 |
| C13 | 2.59 | 1.16 1.13 −2.03 | 0.36 |
| F75 | 3.04 | −1.99 −2.15 0.84 | 0.23 |
| N37 | 3.31 | 0.88 3.15 0.51 | 0.20 |
| F86 | 3.33 | 2.83 −0.18 1.76 | 0.47 |
| Ge111 | 3.35 | −3.18 −1.04 0.25 | 0.25 |
| C19 | 3.38 | 2.37 1.09 −2.14 | 0.27 |
| C1 | 3.45 | −2.71 0.81 −1.96 | 0.25 |
| Si105 | 3.45 | 0.51 0.60 3.36 | 0.55 |
| S107 | 3.57 | −1.43 1.46 −2.94 | 0.32 |
| F94 | 4.02 | 1.44 1.84 3.27 | 0.40 |
| F98 | 4.20 | −0.88 0.91 4.00 | 0.69 |
| F82 | 4.23 | 1.19 −0.65 4.01 | 0.67 |
| F88 | 6.35 | 1.05 1.40 6.10 | 0.34 |
| F69 | 8.58 | 2.38 3.01 7.67 | 0.38 |

C20 has moved to within 0.67 Å of the emptied site, so the defect has ended as C on the N site. It had been bonded to the removed atom, and now stands where the two did.

VASP's levels round the last filled one were these, in eV.

```
 k-point     1 :       0.2300   -0.2720    0.5000
  band No.  band energies     occupation
    320      -2.1777      2.00000
    321      -2.0958      2.00000
    322      -1.9176      2.00000
    323      -1.1426      2.00000
    324      -1.0455      2.00000
    325      -0.7817      2.00000
    326       0.3004      0.00000
    327       1.0695      0.00000
    328       1.1215      0.00000
    329       1.3629      0.00000
    330       1.7414      0.00000
    331       2.3871      0.00000
```

The mean potential at the atoms differs from the perfect cell's so that +0.095 eV is added to each, and the perfect cell's highest filled level, 0.060 eV, is taken away. The shares are from VASP's projections on the atoms.

| Band | Level (eV) | Filling | Atoms spanned | Largest shares |
|---|---|---|---|---|
| 325 | −0.75 | 1.00 | 13.1 | C7 13%, C9 12%, C2 11% |
| 326 | 0.33 | 0.00 | 10.2 | C17 18%, S107 16%, C19 11% |

The defect, or an ion beside it, has taken one or more electrons from the host, each of which leaves a hole. The orbital that holds the hole, or part of it, spans 10.2 atoms and lies near the valence band's edge, so the hole has gone to the band. From this start the defect doesn't localise that carrier, so this isn't counted as a charge state of its own. The carrier is taken as free, which leaves out any weaker binding.

##### Charge 0

VASP printed this energy after each step of the relaxation, in eV, and then these last iterations.

```
   1 F= -.10098502E+04 E0= -.10098497E+04  d E =-.103591E-02  mag=     1.0000
   1 F= -.10074564E+04 E0= -.10074563E+04  d E =-.100746E+04  mag=     1.0000
   2 F= -.10100471E+04 E0= -.10100463E+04  d E =-.101005E+04  mag=     1.0000
   3 F= -.10090826E+04 E0= -.10090824E+04  d E =-.100908E+04  mag=     0.9999
   4 F= -.10106020E+04 E0= -.10106020E+04  d E =-.101060E+04  mag=     1.0000
   5 F= -.10087727E+04 E0= -.10087727E+04  d E =-.100877E+04  mag=     1.0000
   6 F= -.10108852E+04 E0= -.10108846E+04  d E =-.101089E+04  mag=     1.0000
   7 F= -.10106019E+04 E0= -.10106007E+04  d E =-.101060E+04  mag=     1.0000
   8 F= -.10110100E+04 E0= -.10110093E+04  d E =-.101101E+04  mag=     1.0000
   9 F= -.10108981E+04 E0= -.10108981E+04  d E =-.101090E+04  mag=     1.0000
  10 F= -.10110929E+04 E0= -.10110923E+04  d E =-.101109E+04  mag=     1.0000
  11 F= -.10109681E+04 E0= -.10109673E+04  d E =-.101097E+04  mag=     1.0000
  12 F= -.10111408E+04 E0= -.10111403E+04  d E =-.101114E+04  mag=     1.0000
  13 F= -.10109818E+04 E0= -.10109815E+04  d E =-.101098E+04  mag=     0.9999
  14 F= -.10111556E+04 E0= -.10111554E+04  d E =-.101116E+04  mag=     0.9999
  15 F= -.10110057E+04 E0= -.10110049E+04  d E =-.101101E+04  mag=     1.0000
  16 F= -.10111520E+04 E0= -.10111517E+04  d E =-.101115E+04  mag=     0.9999
  17 F= -.10111033E+04 E0= -.10111024E+04  d E =-.101110E+04  mag=     1.0000
  18 F= -.10111997E+04 E0= -.10111995E+04  d E =-.101120E+04  mag=     1.0000
  19 F= -.10111691E+04 E0= -.10111678E+04  d E =-.101117E+04  mag=     1.0000
  20 F= -.10106080E+04 E0= -.10106056E+04  d E =-.101061E+04  mag=     1.0000
  21 F= -.10111143E+04 E0= -.10111130E+04  d E =-.101111E+04  mag=     1.0000
  22 F= -.10111769E+04 E0= -.10111759E+04  d E =-.101118E+04  mag=     1.0000
  23 F= -.10111839E+04 E0= -.10111831E+04  d E =-.101118E+04  mag=     1.0000
  24 F= -.10111438E+04 E0= -.10111424E+04  d E =-.101114E+04  mag=     1.0000
  25 F= -.10112193E+04 E0= -.10112184E+04  d E =-.101122E+04  mag=     1.0000
  26 F= -.10112071E+04 E0= -.10112066E+04  d E =-.101121E+04  mag=     1.0000
  27 F= -.10111931E+04 E0= -.10111921E+04  d E =-.101119E+04  mag=     1.0000
  28 F= -.10111882E+04 E0= -.10111873E+04  d E =-.101119E+04  mag=     1.0000
  29 F= -.10111799E+04 E0= -.10111794E+04  d E =-.101118E+04  mag=     1.0000
  30 F= -.10111090E+04 E0= -.10111084E+04  d E =-.101111E+04  mag=     1.0000
  31 F= -.10112226E+04 E0= -.10112219E+04  d E =-.101122E+04  mag=     1.0000
  32 F= -.10111559E+04 E0= -.10111553E+04  d E =-.101116E+04  mag=     1.0000
   1 F= -.10112240E+04 E0= -.10112233E+04  d E =-.137172E-02  mag=     1.0000

       N       E                     dE             d eps       ncg     rms          rms(c)
DAV:   1    -0.101122399423E+04   -0.10112E+04   -0.11207E-03   792   0.607E-02    0.342E-02
DAV:   2    -0.101122401411E+04   -0.19886E-04   -0.16399E-04   752   0.238E-02    0.363E-02
DAV:   3    -0.101122401806E+04   -0.39443E-05   -0.52206E-05   752   0.115E-02
   1 F= -.10112240E+04 E0= -.10112233E+04  d E =-.137172E-02  mag=     1.0000

  free  energy   TOTEN  =     -1011.22401806 eV
  energy  without entropy=    -1011.22264633  energy(sigma->0) =    -1011.22333220
```

It started from PET-MAD's structure, slightly shaken. In 34 steps F fell by 1.37 eV, E0 ended at −1011.2233 eV, and the largest force ended at 0.562 eV/Å. The cell's moment is 1.00 μB.

Its atoms are C 1 to 20, N 21 to 59, F 60 to 99, Si 100 to 105, S 106 to 109, Ge 110 to 115 and Se 116 to 119. These are the relaxed atoms nearest to the defect, and any others that moved far or hold much spin, with the moments that VASP found in their spheres.

| Atom | From the defect (Å) | Offset x, y, z (Å) | Moved (Å) | Moment (μB) |
|---|---|---|---|---|
| C20 | 0.67 | −0.29 0.31 0.52 | 0.78 | 0.04 |
| C14 | 1.20 | −0.85 0.46 −0.71 | 0.34 | −0.01 |
| N42 | 1.64 | 0.10 0.16 1.63 | 0.90 | 0.02 |
| C17 | 2.16 | −0.24 1.04 −1.88 | 0.28 | 0.16 |
| C2 | 2.45 | −2.27 0.27 −0.88 | 0.22 | 0.01 |
| F90 | 2.46 | 1.91 −1.45 −0.53 | 0.57 | 0.00 |
| C13 | 2.64 | 1.10 1.12 −2.12 | 0.27 | −0.05 |
| F75 | 3.09 | −2.05 −2.18 0.77 | 0.14 | 0.00 |
| F86 | 3.30 | 2.81 −0.17 1.72 | 0.42 | 0.00 |
| N37 | 3.30 | 0.91 3.15 0.39 | 0.25 | 0.00 |
| Si105 | 3.33 | 0.48 0.63 3.24 | 0.66 | 0.00 |
| Ge111 | 3.34 | −3.19 −1.00 0.17 | 0.17 | 0.00 |
| C19 | 3.40 | 2.33 1.11 −2.22 | 0.19 | 0.12 |
| Ge114 | 3.46 | 3.35 −0.83 0.20 | 0.24 | 0.00 |
| F94 | 3.95 | 1.41 1.88 3.18 | 0.48 | 0.00 |
| F98 | 4.18 | −0.86 0.98 3.97 | 0.72 | 0.00 |
| F82 | 4.20 | 1.17 −0.55 3.99 | 0.69 | 0.00 |
| N54 | 5.31 | 4.37 2.37 1.84 | 0.32 | 0.00 |

C20 has moved to within 0.67 Å of the emptied site, so the defect has ended as C on the N site. It had been bonded to the removed atom, and now stands where the two did.

VASP's levels round the last filled one were these, in eV.

```
 spin component 1
 k-point     1 :       0.2300   -0.2720    0.5000
  band No.  band energies     occupation
    321      -2.1928      1.00000
    322      -1.5451      1.00000
    323      -1.4691      1.00000
    324      -1.4030      1.00000
    325      -0.1470      1.00000
    326       0.6621      0.98075
    327       0.7218      0.01564
    328       0.7294      0.00358
    329       1.9344      0.00000
    330       2.1052      0.00000
    331       2.1249      0.00000
    332       2.2985      0.00000
 spin component 2
 k-point     1 :       0.2300   -0.2720    0.5000
  band No.  band energies     occupation
    320      -2.1922      1.00000
    321      -2.0636      1.00000
    322      -1.4668      1.00000
    323      -1.4012      1.00000
    324      -1.3603      1.00000
    325      -0.0416      1.00000
    326       0.7482      0.00003
    327       0.7626      0.00000
    328       1.2680      0.00000
    329       2.0613      0.00000
    330       2.1066      0.00000
    331       2.1255      0.00000
```

The mean potential at the atoms differs from the perfect cell's so that +0.032 eV is added to each, and the perfect cell's highest filled level, 0.060 eV, is taken away. The shares are from VASP's projections on the atoms.

| Spin | Band | Level (eV) | Filling | Atoms spanned | Largest shares |
|---|---|---|---|---|---|
| up | 326 | 0.63 | 0.98 | 10.7 | S107 17%, C17 17%, C19 10% |
| up | 327 | 0.69 | 0.02 | 8.8 | C8 21%, C6 16%, S106 14% |
| down | 325 | −0.07 | 1.00 | 14.7 | C2 11%, C13 9%, C9 8% |
| down | 326 | 0.72 | 0.00 | 5.7 | C8 28%, C6 22%, S106 18% |

The orbital that holds the electron, or part of it, spans 10.7 atoms and lies near the conduction band's edge, so the electron has gone to the band. From this start the defect doesn't localise that carrier, so this isn't counted as a charge state of its own. The carrier is taken as free, which leaves out any weaker binding.

#### The N interstitial, from void 3

##### Charge +1

VASP printed this energy after each step of the relaxation, in eV, and then these last iterations.

```
   1 F= -.10260926E+04 E0= -.10260926E+04  d E =-.138982E-08  mag=     0.0000
   1 F= -.10272823E+04 E0= -.10272823E+04  d E =-.102728E+04  mag=    -0.0000
   2 F= -.10276419E+04 E0= -.10276419E+04  d E =-.102764E+04  mag=    -0.0000
   3 F= -.10273374E+04 E0= -.10273374E+04  d E =-.102734E+04  mag=     0.0000
   4 F= -.10285371E+04 E0= -.10285371E+04  d E =-.102854E+04  mag=     0.0000
   5 F= -.10275941E+04 E0= -.10275941E+04  d E =-.102759E+04  mag=    -0.0000
   6 F= -.10289607E+04 E0= -.10289607E+04  d E =-.102896E+04  mag=    -0.0000
   7 F= -.10288948E+04 E0= -.10288948E+04  d E =-.102889E+04  mag=     0.0000
   8 F= -.10291570E+04 E0= -.10291570E+04  d E =-.102916E+04  mag=    -0.0000
   9 F= -.10290927E+04 E0= -.10290927E+04  d E =-.102909E+04  mag=     0.0000
  10 F= -.10293238E+04 E0= -.10293238E+04  d E =-.102932E+04  mag=    -0.0000
  11 F= -.10293479E+04 E0= -.10293479E+04  d E =-.102935E+04  mag=    -0.0000
  12 F= -.10285248E+04 E0= -.10285248E+04  d E =-.102852E+04  mag=     0.0000
  13 F= -.10290861E+04 E0= -.10290861E+04  d E =-.102909E+04  mag=    -0.0000
  14 F= -.10294341E+04 E0= -.10294341E+04  d E =-.102943E+04  mag=    -0.0000
  15 F= -.10293400E+04 E0= -.10293400E+04  d E =-.102934E+04  mag=     0.0000
  16 F= -.10294637E+04 E0= -.10294637E+04  d E =-.102946E+04  mag=    -0.0000
  17 F= -.10293727E+04 E0= -.10293727E+04  d E =-.102937E+04  mag=     0.0000
  18 F= -.10294946E+04 E0= -.10294946E+04  d E =-.102949E+04  mag=     0.0000
  19 F= -.10294129E+04 E0= -.10294129E+04  d E =-.102941E+04  mag=    -0.0000
  20 F= -.10295018E+04 E0= -.10295018E+04  d E =-.102950E+04  mag=     0.0000
  21 F= -.10294774E+04 E0= -.10294774E+04  d E =-.102948E+04  mag=    -0.0000
  22 F= -.10295038E+04 E0= -.10295038E+04  d E =-.102950E+04  mag=     0.0000
  23 F= -.10294844E+04 E0= -.10294844E+04  d E =-.102948E+04  mag=    -0.0000
  24 F= -.10294586E+04 E0= -.10294586E+04  d E =-.102946E+04  mag=    -0.0000
  25 F= -.10295109E+04 E0= -.10295109E+04  d E =-.102951E+04  mag=     0.0000
  26 F= -.10294621E+04 E0= -.10294621E+04  d E =-.102946E+04  mag=     0.0000
  27 F= -.10295116E+04 E0= -.10295116E+04  d E =-.102951E+04  mag=    -0.0000
  28 F= -.10294963E+04 E0= -.10294963E+04  d E =-.102950E+04  mag=     0.0000
  29 F= -.10295104E+04 E0= -.10295104E+04  d E =-.102951E+04  mag=     0.0000
  30 F= -.10294497E+04 E0= -.10294497E+04  d E =-.102945E+04  mag=    -0.0000
  31 F= -.10295155E+04 E0= -.10295155E+04  d E =-.102952E+04  mag=    -0.0000
  32 F= -.10294897E+04 E0= -.10294897E+04  d E =-.102949E+04  mag=    -0.0000
   1 F= -.10295163E+04 E0= -.10295163E+04  d E =-.840034E-36  mag=     0.0000

       N       E                     dE             d eps       ncg     rms          rms(c)
DAV:   1    -0.102951633730E+04   -0.10295E+04   -0.35252E-04   784   0.350E-02    0.117E-02
DAV:   2    -0.102951634529E+04   -0.79886E-05   -0.76470E-05   784   0.155E-02    0.146E-02
DAV:   3    -0.102951634727E+04   -0.19858E-05   -0.27660E-05   784   0.794E-03
   1 F= -.10295163E+04 E0= -.10295163E+04  d E =-.840034E-36  mag=     0.0000

  free  energy   TOTEN  =     -1029.51634727 eV
  energy  without entropy=    -1029.51634727  energy(sigma->0) =    -1029.51634727
```

It started from PET-MAD's structure, with the bonds round one or two ions bent to hold the extra charge, slightly shaken. In 34 steps F fell by 3.42 eV, E0 ended at −1029.5164 eV, and the largest force ended at 0.287 eV/Å. The cell's moment is 0.00 μB.

Its atoms are C 1 to 20, N 21 to 61, F 62 to 101, Si 102 to 107, S 108 to 111, Ge 112 to 117 and Se 118 to 121. These are the relaxed atoms nearest to the defect, and any others that moved far or hold much spin, with the moments that VASP found in their spheres.

| Atom | From the defect (Å) | Offset x, y, z (Å) | Moved (Å) | Moment (μB) |
|---|---|---|---|---|
| N61 (the defect's) | 0.00 | 0.00 0.00 0.00 |  | 0.00 |
| C9 | 1.34 | 0.61 −0.80 0.89 | 0.31 | 0.00 |
| C3 | 1.37 | −0.76 −0.72 0.87 | 0.31 | 0.00 |
| C1 | 2.55 | 1.93 −1.14 1.21 | 0.16 | 0.00 |
| C7 | 2.59 | −2.08 −0.99 1.18 | 0.12 | 0.00 |
| N21 | 2.78 | −0.67 −0.62 −2.62 | 0.62 | 0.00 |
| F85 | 2.86 | −1.67 2.32 0.22 | 0.27 | 0.00 |
| N27 | 2.93 | 0.23 −0.03 −2.92 | 0.52 | 0.00 |
| F83 | 3.21 | −0.03 2.70 −1.73 | 0.13 | 0.00 |
| S109 | 3.24 | 3.19 −0.49 0.20 | 0.18 | 0.00 |
| S111 | 3.43 | −3.40 −0.44 0.17 | 0.17 | 0.00 |
| Si106 | 3.44 | −0.70 3.34 −0.48 | 0.09 | 0.00 |
| N43 | 3.47 | −0.42 1.38 3.16 | 0.09 | 0.00 |
| F89 | 3.79 | 0.44 3.72 0.54 | 0.13 | 0.00 |

VASP's levels round the last filled one were these, in eV. The second spin's were the same.

```
 spin component 1
 k-point     1 :       0.2300   -0.2720    0.5000
  band No.  band energies     occupation
    325      -2.0288      1.00000
    326      -1.9912      1.00000
    327      -1.9732      1.00000
    328      -1.3454      1.00000
    329      -1.0056      1.00000
    330      -0.9461      1.00000
    331      -0.0100      0.00000
    332       0.8910      0.00000
    333       1.2051      0.00000
    334       1.2277      0.00000
    335       2.1902      0.00000
    336       2.5098      0.00000
```

The mean potential at the atoms differs from the perfect cell's so that +0.041 eV is added to each, and the perfect cell's highest filled level, 0.060 eV, is taken away. The shares are from VASP's projections on the atoms.

| Band | Level (eV) | Filling | Atoms spanned | Largest shares |
|---|---|---|---|---|
| 330 | −0.96 | 1.00 | 9.5 | Se121 19%, Se120 16%, Se118 10% |
| 331 | −0.03 | 0.00 | 12 | C9 14%, S109 13%, C3 10% |

The orbital that holds the hole, or part of it, spans 12 atoms and lies near the valence band's edge, so the hole has gone to the band. From this start the defect doesn't localise that carrier, so this isn't counted as a charge state of its own. The carrier is taken as free, which leaves out any weaker binding.

##### Charge 0, started as an atom caged in void 1

VASP printed this energy after each step of the relaxation, in eV, and then these last iterations.

```
   1 F= -.10251357E+04 E0= -.10251357E+04  d E =-.351749E-41  mag=     3.0000
   1 F= -.10243802E+04 E0= -.10243802E+04  d E =-.102438E+04  mag=     3.0000
   2 F= -.10253095E+04 E0= -.10253095E+04  d E =-.102531E+04  mag=     3.0000
   3 F= -.10235759E+04 E0= -.10235759E+04  d E =-.102358E+04  mag=     3.0000
   4 F= -.10252688E+04 E0= -.10252688E+04  d E =-.102527E+04  mag=     3.0000
   5 F= -.10253602E+04 E0= -.10253602E+04  d E =-.102536E+04  mag=     3.0000
   6 F= -.10254178E+04 E0= -.10254178E+04  d E =-.102542E+04  mag=     3.0000
   7 F= -.10252477E+04 E0= -.10252477E+04  d E =-.102525E+04  mag=     3.0000
   8 F= -.10254281E+04 E0= -.10254281E+04  d E =-.102543E+04  mag=     3.0000
   9 F= -.10253702E+04 E0= -.10253702E+04  d E =-.102537E+04  mag=     3.0000
  10 F= -.10254475E+04 E0= -.10254475E+04  d E =-.102545E+04  mag=     3.0000
  11 F= -.10254341E+04 E0= -.10254341E+04  d E =-.102543E+04  mag=     3.0000
  12 F= -.10253931E+04 E0= -.10253931E+04  d E =-.102539E+04  mag=     3.0000
  13 F= -.10254580E+04 E0= -.10254580E+04  d E =-.102546E+04  mag=     3.0000
  14 F= -.10254540E+04 E0= -.10254540E+04  d E =-.102545E+04  mag=     3.0000
  15 F= -.10253921E+04 E0= -.10253921E+04  d E =-.102539E+04  mag=     3.0000
  16 F= -.10254637E+04 E0= -.10254637E+04  d E =-.102546E+04  mag=     3.0000
  17 F= -.10254533E+04 E0= -.10254533E+04  d E =-.102545E+04  mag=     3.0000
  18 F= -.10254596E+04 E0= -.10254596E+04  d E =-.102546E+04  mag=     3.0000
  19 F= -.10254260E+04 E0= -.10254260E+04  d E =-.102543E+04  mag=     3.0000
  20 F= -.10254791E+04 E0= -.10254791E+04  d E =-.102548E+04  mag=     3.0000
  21 F= -.10254634E+04 E0= -.10254634E+04  d E =-.102546E+04  mag=     3.0000
  22 F= -.10254696E+04 E0= -.10254696E+04  d E =-.102547E+04  mag=     3.0000
  23 F= -.10254400E+04 E0= -.10254400E+04  d E =-.102544E+04  mag=     3.0000
  24 F= -.10254880E+04 E0= -.10254880E+04  d E =-.102549E+04  mag=     3.0000
  25 F= -.10254693E+04 E0= -.10254693E+04  d E =-.102547E+04  mag=     3.0000
  26 F= -.10254635E+04 E0= -.10254635E+04  d E =-.102546E+04  mag=     3.0000
  27 F= -.10254482E+04 E0= -.10254482E+04  d E =-.102545E+04  mag=     3.0000
  28 F= -.10254143E+04 E0= -.10254143E+04  d E =-.102541E+04  mag=     3.0000
  29 F= -.10254865E+04 E0= -.10254865E+04  d E =-.102549E+04  mag=     3.0000
  30 F= -.10254246E+04 E0= -.10254246E+04  d E =-.102542E+04  mag=     3.0000
  31 F= -.10254919E+04 E0= -.10254919E+04  d E =-.102549E+04  mag=     3.0000
   1 F= -.10254924E+04 E0= -.10254924E+04  d E =-.792408E-21  mag=     3.0000

       N       E                     dE             d eps       ncg     rms          rms(c)
DAV:   1    -0.102549240361E+04   -0.10255E+04   -0.31296E-05   736   0.954E-03    0.415E-03
DAV:   2    -0.102549240453E+04   -0.91655E-06   -0.59055E-06   736   0.389E-03    0.515E-03
DAV:   3    -0.102549240509E+04   -0.56745E-06   -0.17103E-06   736   0.189E-03
   1 F= -.10254924E+04 E0= -.10254924E+04  d E =-.792408E-21  mag=     3.0000

  free  energy   TOTEN  =     -1025.49240509 eV
  energy  without entropy=    -1025.49240509  energy(sigma->0) =    -1025.49240509
```

It has 3 holes more than the nominal charges would give. It started from the perfect crystal's positions, slightly shaken. In 33 steps F fell by 0.36 eV, E0 ended at −1025.4924 eV, and the largest force ended at 0.317 eV/Å. The cell's moment is 3.00 μB.

Its atoms are C 1 to 20, N 21 to 61, F 62 to 101, Si 102 to 107, S 108 to 111, Ge 112 to 117 and Se 118 to 121. These are the relaxed atoms nearest to the defect, and any others that moved far or hold much spin, with the moments that VASP found in their spheres.

| Atom | From the defect (Å) | Offset x, y, z (Å) | Moved (Å) | Moment (μB) |
|---|---|---|---|---|
| N61 (the defect's) | 0.00 | 0.00 0.00 0.00 |  | 1.92 |
| F73 | 2.76 | 1.93 0.55 −1.90 | 0.16 | 0.01 |
| F83 | 2.77 | −2.14 1.14 −1.33 | 0.34 | 0.01 |
| F89 | 2.81 | −1.59 2.11 0.96 | 0.24 | 0.01 |
| S109 | 2.90 | 1.18 −2.58 0.62 | 0.13 | 0.01 |
| N33 | 2.98 | 0.67 1.00 2.73 | 0.14 | 0.00 |
| N27 | 3.10 | −1.64 −1.84 −1.88 | 0.07 | 0.00 |
| N39 | 3.13 | 0.78 −0.07 3.03 | 0.07 | 0.01 |
| F65 | 3.14 | 3.03 0.31 0.77 | 0.03 | 0.00 |
| Si106 | 3.16 | −2.75 1.56 0.06 | 0.18 | 0.00 |
| F85 | 3.48 | −3.39 0.30 0.72 | 0.08 | 0.00 |
| C1 | 3.59 | −0.05 −3.18 1.65 | 0.07 | 0.01 |
| C9 | 3.64 | −1.43 −3.03 1.44 | 0.06 | −0.01 |
| N51 | 3.71 | −0.36 3.39 −1.46 | 0.09 | 0.00 |

VASP's levels round the last filled one were these, in eV.

```
 spin component 1
 k-point     1 :       0.2300   -0.2720    0.5000
  band No.  band energies     occupation
    327      -2.1980      1.00000
    328      -1.5560      1.00000
    329      -1.4213      1.00000
    330      -1.3566      1.00000
    331      -1.2473      1.00000
    332       0.1302      1.00000
    333       0.7685      0.00000
    334       0.8137      0.00000
    335       1.3543      0.00000
    336       2.1158      0.00000
    337       2.1500      0.00000
    338       2.5950      0.00000
 spin component 2
 k-point     1 :       0.2300   -0.2720    0.5000
  band No.  band energies     occupation
    324      -2.1990      1.00000
    325      -1.6050      1.00000
    326      -1.4225      1.00000
    327      -1.3592      1.00000
    328      -1.2794      1.00000
    329       0.1214      1.00000
    330       0.7684      0.00000
    331       0.8134      0.00000
    332       1.2860      0.00000
    333       1.7749      0.00000
    334       1.9372      0.00000
    335       2.0564      0.00000
```

The mean potential at the atoms differs from the perfect cell's so that −0.041 eV is added to each, and the perfect cell's highest filled level, 0.060 eV, is taken away. The shares are from VASP's projections on the atoms.

| Spin | Band | Level (eV) | Filling | Atoms spanned | Largest shares |
|---|---|---|---|---|---|
| up | 332 | 0.03 | 1.00 | 14.9 | C7 11%, C17 11%, C9 9% |
| up | 333 | 0.67 | 0.00 | 5.4 | C18 29%, C16 22%, S110 19% |
| down | 329 | 0.02 | 1.00 | 14.1 | C17 12%, C7 12%, C19 10% |
| down | 330 | 0.67 | 0.00 | 5.4 | C18 29%, C16 22%, S110 19% |

E_defect − E_perfect = −1025.4924 − (−1021.2124) = −4.280 eV.

With the second sampling of k the same atoms gave this.

```
   1 F= -.10261050E+04 E0= -.10261050E+04  d E =-.462010E-29  mag=     3.0000
```

There the difference is −1026.1050 − (−1021.8253) = −4.280 eV. The error bar is √(0.000² + 0.006²), which is rounded to 0.01 eV.

Against the pure elements, with E_F = 0, E_f = −4.280 − (−8.919) = 4.64 ± 0.01 eV. It becomes 4.64 − (0.18) = 4.46 eV when F-rich and 4.64 − (0.18) = 4.46 eV when F-poor.

Another start, started as an atom caged in void 3, ended at nearly the same energy.

```
1 F= -.10254839E+04 E0= -.10254839E+04  d E =-.104110E-24  mag=     3.0000
```

##### Charge 0, another start

VASP printed this energy after each step of the relaxation, in eV, and then these last iterations.

```
   1 F= -.10275370E+04 E0= -.10275370E+04  d E =-.842417E-12  mag=     1.0000
   1 F= -.10270394E+04 E0= -.10270394E+04  d E =-.102704E+04  mag=     1.0000
   2 F= -.10285003E+04 E0= -.10285003E+04  d E =-.102850E+04  mag=     1.0000
   3 F= -.10278949E+04 E0= -.10278949E+04  d E =-.102789E+04  mag=     1.0000
   4 F= -.10289065E+04 E0= -.10289065E+04  d E =-.102891E+04  mag=     1.0000
   5 F= -.10276940E+04 E0= -.10276940E+04  d E =-.102769E+04  mag=     1.0000
   6 F= -.10290407E+04 E0= -.10290407E+04  d E =-.102904E+04  mag=     1.0000
   7 F= -.10287764E+04 E0= -.10287764E+04  d E =-.102878E+04  mag=     1.0000
   8 F= -.10291074E+04 E0= -.10291074E+04  d E =-.102911E+04  mag=     1.0000
   9 F= -.10285187E+04 E0= -.10285187E+04  d E =-.102852E+04  mag=     1.0000
  10 F= -.10291925E+04 E0= -.10291925E+04  d E =-.102919E+04  mag=     1.0000
  11 F= -.10289662E+04 E0= -.10289662E+04  d E =-.102897E+04  mag=     1.0000
  12 F= -.10292202E+04 E0= -.10292202E+04  d E =-.102922E+04  mag=     1.0000
  13 F= -.10290793E+04 E0= -.10290793E+04  d E =-.102908E+04  mag=     1.0000
  14 F= -.10292633E+04 E0= -.10292633E+04  d E =-.102926E+04  mag=     1.0000
  15 F= -.10291296E+04 E0= -.10291296E+04  d E =-.102913E+04  mag=     1.0000
  16 F= -.10292669E+04 E0= -.10292669E+04  d E =-.102927E+04  mag=     1.0000
  17 F= -.10292365E+04 E0= -.10292365E+04  d E =-.102924E+04  mag=     1.0000
  18 F= -.10292760E+04 E0= -.10292760E+04  d E =-.102928E+04  mag=     1.0000
  19 F= -.10292523E+04 E0= -.10292523E+04  d E =-.102925E+04  mag=     1.0000
  20 F= -.10292603E+04 E0= -.10292603E+04  d E =-.102926E+04  mag=     1.0000
  21 F= -.10292578E+04 E0= -.10292578E+04  d E =-.102926E+04  mag=     1.0000
  22 F= -.10291373E+04 E0= -.10291373E+04  d E =-.102914E+04  mag=     1.0000
  23 F= -.10292530E+04 E0= -.10292530E+04  d E =-.102925E+04  mag=     1.0000
  24 F= -.10291865E+04 E0= -.10291865E+04  d E =-.102919E+04  mag=     1.0000
  25 F= -.10292812E+04 E0= -.10292812E+04  d E =-.102928E+04  mag=     1.0000
   1 F= -.10292817E+04 E0= -.10292817E+04  d E =-.128220E-21  mag=     1.0000

       N       E                     dE             d eps       ncg     rms          rms(c)
DAV:   1    -0.102928173855E+04   -0.10293E+04   -0.19246E-05   768   0.601E-03    0.389E-03
DAV:   2    -0.102928173747E+04    0.10834E-05   -0.35789E-06   736   0.286E-03    0.424E-03
DAV:   3    -0.102928173732E+04    0.15254E-06   -0.11840E-06   736   0.145E-03
   1 F= -.10292817E+04 E0= -.10292817E+04  d E =-.128220E-21  mag=     1.0000

  free  energy   TOTEN  =     -1029.28173732 eV
  energy  without entropy=    -1029.28173732  energy(sigma->0) =    -1029.28173732
```

It started from PET-MAD's structure, with the bonds round one or two ions bent to hold the extra charge, slightly shaken. In 27 steps F fell by 1.74 eV, E0 ended at −1029.2817 eV, and the largest force ended at 0.511 eV/Å. The cell's moment is 1.00 μB.

Its atoms are C 1 to 20, N 21 to 61, F 62 to 101, Si 102 to 107, S 108 to 111, Ge 112 to 117 and Se 118 to 121. These are the relaxed atoms nearest to the defect, and any others that moved far or hold much spin, with the moments that VASP found in their spheres.

| Atom | From the defect (Å) | Offset x, y, z (Å) | Moved (Å) | Moment (μB) |
|---|---|---|---|---|
| N61 (the defect's) | 0.00 | 0.00 0.00 0.00 |  | −0.02 |
| C3 | 1.34 | −0.74 −0.71 0.86 | 0.39 | 0.07 |
| C9 | 1.37 | 0.65 −0.81 0.89 | 0.36 | 0.13 |
| C1 | 2.55 | 1.94 −1.17 1.18 | 0.16 | 0.00 |
| C7 | 2.56 | −2.05 −1.00 1.16 | 0.18 | 0.00 |
| N21 | 2.77 | −0.55 −0.68 −2.62 | 0.61 | 0.00 |
| F85 | 2.88 | −1.68 2.33 0.19 | 0.37 | 0.00 |
| N27 | 2.92 | 0.35 −0.09 −2.90 | 0.48 | 0.00 |
| F83 | 3.16 | −0.03 2.63 −1.76 | 0.17 | 0.00 |
| S109 | 3.27 | 3.23 −0.51 0.18 | 0.18 | 0.09 |
| Si106 | 3.39 | −0.65 3.29 −0.49 | 0.09 | 0.00 |
| S111 | 3.41 | −3.37 −0.47 0.15 | 0.20 | 0.06 |
| N43 | 3.44 | −0.36 1.34 3.15 | 0.09 | 0.00 |
| F89 | 3.69 | 0.52 3.61 0.51 | 0.17 | 0.00 |

VASP's levels round the last filled one were these, in eV.

```
 spin component 1
 k-point     1 :       0.2300   -0.2720    0.5000
  band No.  band energies     occupation
    326      -1.7549      1.00000
    327      -1.4978      1.00000
    328      -1.3706      1.00000
    329      -1.3147      1.00000
    330      -0.6328      1.00000
    331       0.4695      1.00000
    332       0.7910      0.00000
    333       0.8340      0.00000
    334       1.6915      0.00000
    335       2.1775      0.00000
    336       2.2106      0.00000
    337       2.6602      0.00000
 spin component 2
 k-point     1 :       0.2300   -0.2720    0.5000
  band No.  band energies     occupation
    325      -2.2424      1.00000
    326      -1.5707      1.00000
    327      -1.3701      1.00000
    328      -1.3436      1.00000
    329      -1.3001      1.00000
    330      -0.5439      1.00000
    331       0.7914      0.00000
    332       0.8342      0.00000
    333       1.0633      0.00000
    334       1.9826      0.00000
    335       2.1778      0.00000
    336       2.2108      0.00000
```

The mean potential at the atoms differs from the perfect cell's so that −0.019 eV is added to each, and the perfect cell's highest filled level, 0.060 eV, is taken away. The shares are from VASP's projections on the atoms.

| Spin | Band | Level (eV) | Filling | Atoms spanned | Largest shares |
|---|---|---|---|---|---|
| up | 331 | 0.39 | 1.00 | 11.1 | C9 15%, S109 15%, C3 10% |
| up | 332 | 0.71 | 0.00 | 5.7 | C18 28%, C16 21%, S110 18% |
| down | 330 | −0.62 | 1.00 | 11.9 | N61 16%, C7 11%, C1 10% |
| down | 331 | 0.71 | 0.00 | 5.7 | C18 28%, C16 21%, S110 18% |

The defect, or an ion beside it, has given up one or more of the electrons that its nominal charge would keep. The orbital that holds the electron, or part of it, spans 11.1 atoms and lies near the conduction band's edge, so the electron has gone to the band. Another start for this charge left no carrier in a band, and that one counts as the defect's own state. Its cell's energy is 3.79 eV higher than this, so in this functional it is only metastable.

##### Charge 0, another start, started as an atom caged in void 2

VASP printed this energy after each step of the relaxation, in eV, and then these last iterations.

```
   1 F= -.10252019E+04 E0= -.10252019E+04  d E =-.477637E-36  mag=     3.0000
   1 F= -.10244008E+04 E0= -.10244008E+04  d E =-.102440E+04  mag=     3.0000
   2 F= -.10253429E+04 E0= -.10253429E+04  d E =-.102534E+04  mag=     3.0000
   3 F= -.10249906E+04 E0= -.10249906E+04  d E =-.102499E+04  mag=     3.0000
   4 F= -.10254016E+04 E0= -.10254016E+04  d E =-.102540E+04  mag=     3.0000
   5 F= -.10251924E+04 E0= -.10251924E+04  d E =-.102519E+04  mag=     3.0000
   6 F= -.10254316E+04 E0= -.10254316E+04  d E =-.102543E+04  mag=     3.0000
   7 F= -.10254410E+04 E0= -.10254410E+04  d E =-.102544E+04  mag=     3.0000
   8 F= -.10252711E+04 E0= -.10252711E+04  d E =-.102527E+04  mag=     3.0000
   9 F= -.10254501E+04 E0= -.10254501E+04  d E =-.102545E+04  mag=     3.0000
  10 F= -.10254102E+04 E0= -.10254102E+04  d E =-.102541E+04  mag=     3.0000
  11 F= -.10254576E+04 E0= -.10254576E+04  d E =-.102546E+04  mag=     3.0000
  12 F= -.10253652E+04 E0= -.10253652E+04  d E =-.102537E+04  mag=     3.0000
  13 F= -.10254674E+04 E0= -.10254674E+04  d E =-.102547E+04  mag=     3.0000
  14 F= -.10254560E+04 E0= -.10254560E+04  d E =-.102546E+04  mag=     3.0000
  15 F= -.10253956E+04 E0= -.10253956E+04  d E =-.102540E+04  mag=     3.0000
  16 F= -.10254641E+04 E0= -.10254641E+04  d E =-.102546E+04  mag=     3.0000
  17 F= -.10254263E+04 E0= -.10254263E+04  d E =-.102543E+04  mag=     3.0000
  18 F= -.10254713E+04 E0= -.10254713E+04  d E =-.102547E+04  mag=     3.0000
  19 F= -.10254354E+04 E0= -.10254354E+04  d E =-.102544E+04  mag=     3.0000
  20 F= -.10254694E+04 E0= -.10254694E+04  d E =-.102547E+04  mag=     3.0000
   1 F= -.10254700E+04 E0= -.10254700E+04  d E =-.247192E-27  mag=     3.0000

       N       E                     dE             d eps       ncg     rms          rms(c)
DAV:   1    -0.102547002626E+04   -0.10255E+04   -0.21464E-05   776   0.564E-03    0.340E-03
DAV:   2    -0.102547002590E+04    0.35628E-06   -0.47498E-06   760   0.281E-03    0.384E-03
DAV:   3    -0.102547002703E+04   -0.11243E-05   -0.15624E-06   736   0.149E-03
   1 F= -.10254700E+04 E0= -.10254700E+04  d E =-.247192E-27  mag=     3.0000

  free  energy   TOTEN  =     -1025.47002703 eV
  energy  without entropy=    -1025.47002703  energy(sigma->0) =    -1025.47002703
```

It has 3 holes more than the nominal charges would give. It started from the perfect crystal's positions, slightly shaken. In 22 steps F fell by 0.27 eV, E0 ended at −1025.4700 eV, and the largest force ended at 0.322 eV/Å. The cell's moment is 3.00 μB.

Its atoms are C 1 to 20, N 21 to 61, F 62 to 101, Si 102 to 107, S 108 to 111, Ge 112 to 117 and Se 118 to 121. These are the relaxed atoms nearest to the defect, and any others that moved far or hold much spin, with the moments that VASP found in their spheres.

| Atom | From the defect (Å) | Offset x, y, z (Å) | Moved (Å) | Moment (μB) |
|---|---|---|---|---|
| N61 (the defect's) | 0.00 | 0.00 0.00 0.00 |  | 1.93 |
| F80 | 2.68 | 2.23 1.00 −1.10 | 0.13 | 0.01 |
| F95 | 2.78 | −0.50 0.50 2.69 | 0.14 | 0.01 |
| F90 | 2.83 | −2.22 1.65 0.60 | 0.07 | 0.01 |
| F84 | 2.85 | −2.53 −0.81 −1.03 | 0.19 | 0.01 |
| N56 | 2.91 | 0.09 −2.44 1.59 | 0.16 | 0.00 |
| N50 | 2.91 | 0.92 −2.12 −1.76 | 0.24 | 0.00 |
| F74 | 2.96 | 0.13 2.91 −0.53 | 0.04 | 0.00 |
| F96 | 3.27 | −2.04 1.49 −2.08 | 0.14 | 0.00 |
| Ge115 | 3.32 | −1.84 1.55 2.29 | 0.05 | 0.00 |
| N58 | 3.36 | −0.73 −3.06 1.19 | 0.12 | 0.01 |
| Si107 | 3.66 | −3.13 0.38 −1.86 | 0.07 | 0.00 |
| N52 | 3.67 | 0.33 −3.01 −2.06 | 0.16 | 0.01 |
| F98 | 3.73 | 1.89 2.92 1.35 | 0.03 | 0.00 |

VASP's levels round the last filled one were these, in eV.

```
 spin component 1
 k-point     1 :       0.2300   -0.2720    0.5000
  band No.  band energies     occupation
    327      -2.1924      1.00000
    328      -1.6039      1.00000
    329      -1.3883      1.00000
    330      -1.3367      1.00000
    331      -1.2776      1.00000
    332       0.1153      1.00000
    333       0.7845      0.00000
    334       0.8590      0.00000
    335       1.3435      0.00000
    336       2.1416      0.00000
    337       2.1908      0.00000
    338       2.5880      0.00000
 spin component 2
 k-point     1 :       0.2300   -0.2720    0.5000
  band No.  band energies     occupation
    324      -2.1931      1.00000
    325      -1.6040      1.00000
    326      -1.3896      1.00000
    327      -1.3388      1.00000
    328      -1.2782      1.00000
    329       0.1153      1.00000
    330       0.7848      0.00000
    331       0.8570      0.00000
    332       1.3435      0.00000
    333       2.1415      0.00000
    334       2.1885      0.00000
    335       2.5857      0.00000
```

The mean potential at the atoms differs from the perfect cell's so that −0.039 eV is added to each, and the perfect cell's highest filled level, 0.060 eV, is taken away. The shares are from VASP's projections on the atoms.

| Spin | Band | Level (eV) | Filling | Atoms spanned | Largest shares |
|---|---|---|---|---|---|
| up | 332 | 0.02 | 1.00 | 14.6 | C7 11%, C17 11%, C19 9% |
| up | 333 | 0.68 | 0.00 | 5.3 | C8 29%, C6 22%, S108 18% |
| down | 329 | 0.02 | 1.00 | 14.6 | C7 11%, C17 11%, C19 9% |
| down | 330 | 0.69 | 0.00 | 5.3 | C8 30%, C6 22%, S108 18% |

E_defect − E_perfect = −1025.4700 − (−1021.2124) = −4.258 eV.

With the second sampling of k the same atoms gave this.

```
   1 F= -.10260799E+04 E0= -.10260799E+04  d E =-.713236E-11  mag=     3.0000
```

There the difference is −1026.0799 − (−1021.8253) = −4.255 eV. The error bar is √(0.003² + 0.007²), which is rounded to 0.01 eV.

Against the pure elements, with E_F = 0, E_f = −4.258 − (−8.919) = 4.66 ± 0.01 eV. It becomes 4.66 − (0.18) = 4.48 eV when F-rich and 4.66 − (0.18) = 4.48 eV when F-poor. The first start shown for this charge has a formation energy lower by 0.022 eV, and that one counts.

Another start, started as an atom caged in void 4, ended at nearly the same energy.

```
1 F= -.10254579E+04 E0= -.10254579E+04  d E =-.836384E-31  mag=     3.0000
```

##### Charge −1

VASP printed this energy after each step of the relaxation, in eV, and then these last iterations.

```
   1 F= -.10261139E+04 E0= -.10261084E+04  d E =-.110909E-01  mag=     0.0000
   1 F= -.10254445E+04 E0= -.10254382E+04  d E =-.102544E+04  mag=     0.0000
   2 F= -.10273573E+04 E0= -.10273511E+04  d E =-.102736E+04  mag=     0.0000
   3 F= -.10272258E+04 E0= -.10272203E+04  d E =-.102723E+04  mag=     0.0000
   4 F= -.10277772E+04 E0= -.10277710E+04  d E =-.102778E+04  mag=     0.0000
   5 F= -.10278014E+04 E0= -.10277953E+04  d E =-.102780E+04  mag=     0.0000
   6 F= -.10263537E+04 E0= -.10263481E+04  d E =-.102635E+04  mag=     0.0000
   7 F= -.10279488E+04 E0= -.10279427E+04  d E =-.102795E+04  mag=     0.0000
   8 F= -.10269831E+04 E0= -.10269770E+04  d E =-.102698E+04  mag=     0.0000
   9 F= -.10279064E+04 E0= -.10279002E+04  d E =-.102791E+04  mag=     0.0000
  10 F= -.10280164E+04 E0= -.10280103E+04  d E =-.102802E+04  mag=     0.0000
  11 F= -.10280655E+04 E0= -.10280592E+04  d E =-.102807E+04  mag=    -0.0000
  12 F= -.10270628E+04 E0= -.10270572E+04  d E =-.102706E+04  mag=    -0.0000
  13 F= -.10280986E+04 E0= -.10280923E+04  d E =-.102810E+04  mag=    -0.0000
  14 F= -.10276453E+04 E0= -.10276393E+04  d E =-.102765E+04  mag=    -0.0000
  15 F= -.10281609E+04 E0= -.10281546E+04  d E =-.102816E+04  mag=    -0.0000
  16 F= -.10280980E+04 E0= -.10280919E+04  d E =-.102810E+04  mag=    -0.0000
  17 F= -.10282125E+04 E0= -.10282062E+04  d E =-.102821E+04  mag=    -0.0000
  18 F= -.10278278E+04 E0= -.10278220E+04  d E =-.102783E+04  mag=    -0.0000
  19 F= -.10265500E+04 E0= -.10265440E+04  d E =-.102655E+04  mag=    -0.0000
  20 F= -.10280147E+04 E0= -.10280086E+04  d E =-.102801E+04  mag=    -0.0000
  21 F= -.10273957E+04 E0= -.10273902E+04  d E =-.102740E+04  mag=    -0.0000
  22 F= -.10279852E+04 E0= -.10279788E+04  d E =-.102799E+04  mag=     0.0000
  23 F= -.10280853E+04 E0= -.10280791E+04  d E =-.102809E+04  mag=    -0.0000
  24 F= -.10280963E+04 E0= -.10280901E+04  d E =-.102810E+04  mag=    -0.0000
   1 F= -.10280991E+04 E0= -.10280933E+04  d E =-.115588E-01  mag=    -0.0000
   1 F= -.10282233E+04 E0= -.10282181E+04  d E =-.104589E-01  mag=    -0.0000
   1 F= -.10282204E+04 E0= -.10282147E+04  d E =-.114012E-01  mag=    -0.0000
   1 F= -.10252010E+04 E0= -.10251952E+04  d E =-.102520E+04  mag=    -0.0000
   2 F= -.10281143E+04 E0= -.10281081E+04  d E =-.102811E+04  mag=    -0.0000
   3 F= -.10282501E+04 E0= -.10282439E+04  d E =-.102825E+04  mag=    -0.0000
   4 F= -.10282416E+04 E0= -.10282354E+04  d E =-.102824E+04  mag=     0.0000
   5 F= -.10278547E+04 E0= -.10278486E+04  d E =-.102785E+04  mag=     0.0000
   6 F= -.10283202E+04 E0= -.10283142E+04  d E =-.102832E+04  mag=    -0.0000
   7 F= -.10279455E+04 E0= -.10279398E+04  d E =-.102795E+04  mag=    -0.0000
   8 F= -.10282364E+04 E0= -.10282306E+04  d E =-.102824E+04  mag=    -0.0000
   9 F= -.10283241E+04 E0= -.10283183E+04  d E =-.102832E+04  mag=    -0.0000
  10 F= -.10281602E+04 E0= -.10281550E+04  d E =-.102816E+04  mag=    -0.0000
  11 F= -.10280017E+04 E0= -.10279966E+04  d E =-.102800E+04  mag=    -0.0000
  12 F= -.10282934E+04 E0= -.10282881E+04  d E =-.102829E+04  mag=    -0.0000
  13 F= -.10280866E+04 E0= -.10280810E+04  d E =-.102809E+04  mag=     0.0000
   1 F= -.10283061E+04 E0= -.10283016E+04  d E =-.909084E-02  mag=    -0.0000
   1 F= -.10283324E+04 E0= -.10283285E+04  d E =-.788552E-02  mag=    -0.0000

       N       E                     dE             d eps       ncg     rms          rms(c)
DAV:   1    -0.102835787050E+04   -0.10284E+04   -0.18300E-01  1470   0.492E-01    0.211E+00
DAV:   2    -0.102833623259E+04    0.21638E-01   -0.14130E-02  1200   0.210E-01    0.211E+00
DAV:   3    -0.102833088605E+04    0.53465E-02   -0.16237E-03   810   0.544E-02    0.184E+00
DAV:   4    -0.102833242629E+04   -0.15402E-02   -0.17835E-03   780   0.468E-02
   1 F= -.10283324E+04 E0= -.10283285E+04  d E =-.788552E-02  mag=    -0.0000

  free  energy   TOTEN  =     -1028.33242629 eV
  energy  without entropy=    -1028.32454077  energy(sigma->0) =    -1028.32848353
```

It started from PET-MAD's structure, with the bonds round one or two ions bent to hold the extra charge, slightly shaken. In 43 steps F fell by 2.22 eV, E0 ended at −1028.3285 eV, and the largest force ended at 0.329 eV/Å. The optimiser still expected 0.46 eV from the forces, but its steps no longer bore that out: the lowest energy so far fell by only 0.012 eV over the last eight. That is taken as what is left in the error bar, and the energy is an upper bound. The cell's moment is 0.00 μB.

Its atoms are C 1 to 20, N 21 to 61, F 62 to 101, Si 102 to 107, S 108 to 111, Ge 112 to 117 and Se 118 to 121. These are the relaxed atoms nearest to the defect, and any others that moved far or hold much spin, with the moments that VASP found in their spheres.

| Atom | From the defect (Å) | Offset x, y, z (Å) | Moved (Å) | Moment (μB) |
|---|---|---|---|---|
| N61 (the defect's) | 0.00 | 0.00 0.00 0.00 |  | −0.01 |
| C3 | 1.34 | −0.73 −0.72 0.86 | 0.39 | 0.06 |
| C9 | 1.36 | 0.67 −0.80 0.87 | 0.39 | 0.10 |
| C1 | 2.54 | 1.95 −1.17 1.14 | 0.17 | 0.01 |
| C7 | 2.55 | −2.03 −1.03 1.14 | 0.16 | 0.00 |
| N21 | 2.74 | −0.59 −0.67 −2.59 | 0.56 | 0.00 |
| F85 | 2.83 | −1.62 2.31 0.23 | 0.31 | 0.00 |
| N27 | 2.90 | 0.32 −0.10 −2.88 | 0.46 | 0.00 |
| F83 | 3.11 | 0.04 2.57 −1.75 | 0.16 | 0.00 |
| S109 | 3.27 | 3.23 −0.52 0.12 | 0.17 | 0.08 |
| Si106 | 3.35 | −0.61 3.25 −0.50 | 0.06 | 0.00 |
| N43 | 3.38 | −0.36 1.33 3.09 | 0.04 | 0.00 |
| S111 | 3.38 | −3.34 −0.50 0.10 | 0.16 | 0.05 |
| F89 | 3.68 | 0.55 3.61 0.50 | 0.14 | 0.00 |
| C18 | 7.73 | 4.32 −2.10 −6.05 | 0.04 | −0.16 |
| C16 | 7.98 | 5.42 0.03 −5.85 | 0.05 | −0.14 |

VASP's levels round the last filled one were these, in eV.

```
 spin component 1
 k-point     1 :       0.2300   -0.2720    0.5000
  band No.  band energies     occupation
    326      -1.7405      1.00000
    327      -1.5190      1.00000
    328      -0.9930      1.00000
    329      -0.9480      1.00000
    330      -0.5761      1.00000
    331       0.5681      1.00000
    332       1.3921      0.00000
    333       1.4351      0.00000
    334       1.7746      0.00000
    335       2.3465      0.00000
    336       2.3977      0.00000
    337       2.7393      0.00000
 spin component 2
 k-point     1 :       0.2300   -0.2720    0.5000
  band No.  band energies     occupation
    326      -1.6148      1.00000
    327      -1.4029      1.00000
    328      -1.0801      1.00000
    329      -1.0275      1.00000
    330      -0.5177      1.00000
    331       0.9250      0.81774
    332       0.9517      0.16304
    333       0.9671      0.01922
    334       1.9591      0.00000
    335       2.3408      0.00000
    336       2.3902      0.00000
    337       2.7615      0.00000
```

The mean potential at the atoms differs from the perfect cell's so that −0.046 eV is added to each, and the perfect cell's highest filled level, 0.060 eV, is taken away. The shares are from VASP's projections on the atoms.

| Spin | Band | Level (eV) | Filling | Atoms spanned | Largest shares |
|---|---|---|---|---|---|
| up | 331 | 0.46 | 1.00 | 11.2 | S109 15%, C9 15%, S111 10% |
| up | 332 | 1.29 | 0.00 | 6.2 | C8 26%, C6 24%, S108 14% |
| down | 331 | 0.82 | 0.82 | 6.9 | C18 25%, C16 19%, S110 17% |
| down | 332 | 0.85 | 0.16 | 13.8 | C8 16%, C6 13%, S108 11% |

The defect, or an ion beside it, has given up one or more of the electrons that its nominal charge would keep. The orbital that holds the electron, or part of it, spans 13.8 atoms and lies near the conduction band's edge, so the electron has gone to the band. From this start the defect doesn't localise that carrier, so this isn't counted as a charge state of its own. The carrier is taken as free, which leaves out any weaker binding.

##### Charge −3

VASP printed this energy after each step of the relaxation, in eV, and then these last iterations.

```
   1 F= -.10240911E+04 E0= -.10240802E+04  d E =-.218725E-01
   1 F= -.10205870E+04 E0= -.10205765E+04  d E =-.102059E+04
   1 F= -.10246954E+04 E0= -.10246843E+04  d E =-.221263E-01
   1 F= -.10238056E+04 E0= -.10238052E+04  d E =-.787308E-03
   1 F= -.10251574E+04 E0= -.10251474E+04  d E =-.199553E-01
   1 F= -.10254499E+04 E0= -.10254491E+04  d E =-.162328E-02
   1 F= -.10231099E+04 E0= -.10231099E+04  d E =-.190045E-06
   1 F= -.10255188E+04 E0= -.10255184E+04  d E =-.662608E-03
   1 F= -.10247070E+04 E0= -.10247063E+04  d E =-.142360E-02
   1 F= -.10256456E+04 E0= -.10256451E+04  d E =-.920980E-03
   1 F= -.10254226E+04 E0= -.10254224E+04  d E =-.432450E-03
   1 F= -.10257552E+04 E0= -.10257551E+04  d E =-.352083E-03
   1 F= -.10256676E+04 E0= -.10256676E+04  d E =-.122878E-03
   1 F= -.10258287E+04 E0= -.10258286E+04  d E =-.188590E-03
   1 F= -.10257925E+04 E0= -.10257925E+04  d E =-.643098E-04
   1 F= -.10258666E+04 E0= -.10258666E+04  d E =-.147740E-03
   1 F= -.10257949E+04 E0= -.10257948E+04  d E =-.881379E-04
   1 F= -.10258892E+04 E0= -.10258892E+04  d E =-.697177E-04
   1 F= -.10258423E+04 E0= -.10258423E+04  d E =-.308162E-04
   1 F= -.10259026E+04 E0= -.10259026E+04  d E =-.639170E-04
   1 F= -.10258838E+04 E0= -.10258838E+04  d E =-.442550E-04
   1 F= -.10258986E+04 E0= -.10258985E+04  d E =-.410023E-04
   1 F= -.10258414E+04 E0= -.10258414E+04  d E =-.219923E-04
   1 F= -.10259207E+04 E0= -.10259207E+04  d E =-.355131E-04
   1 F= -.10259157E+04 E0= -.10259157E+04  d E =-.252180E-04
   1 F= -.10259060E+04 E0= -.10259060E+04  d E =-.217554E-04
   1 F= -.10258937E+04 E0= -.10258937E+04  d E =-.194883E-04
   1 F= -.10258226E+04 E0= -.10258226E+04  d E =-.249684E-04
   1 F= -.10259321E+04 E0= -.10259321E+04  d E =-.199450E-04
   1 F= -.10259094E+04 E0= -.10259094E+04  d E =-.214140E-04
   1 F= -.10259371E+04 E0= -.10259371E+04  d E =-.207376E-04
   1 F= -.10259178E+04 E0= -.10259178E+04  d E =-.253454E-04
   1 F= -.10259282E+04 E0= -.10259282E+04  d E =-.206801E-04
   1 F= -.10258881E+04 E0= -.10258881E+04  d E =-.200268E-04
   1 F= -.10259408E+04 E0= -.10259408E+04  d E =-.234072E-04
   1 F= -.10259037E+04 E0= -.10259036E+04  d E =-.207731E-04
   1 F= -.10259430E+04 E0= -.10259430E+04  d E =-.211066E-04
   1 F= -.10259368E+04 E0= -.10259368E+04  d E =-.248185E-04

       N       E                     dE             d eps       ncg     rms          rms(c)
...
DAV:   9    -0.102593598839E+04    0.17428E-02   -0.19634E-02   688   0.145E-01    0.119E-01
DAV:  10    -0.102593712762E+04   -0.11392E-02   -0.49247E-03   624   0.103E-01    0.207E-01
DAV:  11    -0.102593715280E+04   -0.25188E-04   -0.11468E-02   448   0.640E-02    0.274E-01
DAV:  12    -0.102593657680E+04    0.57600E-03   -0.28535E-03   472   0.588E-02    0.567E-02
DAV:  13    -0.102593688273E+04   -0.30592E-03   -0.15898E-03   416   0.453E-02    0.122E-01
DAV:  14    -0.102593682208E+04    0.60646E-04   -0.88481E-04   392   0.319E-02
   1 F= -.10259368E+04 E0= -.10259368E+04  d E =-.248185E-04

  free  energy   TOTEN  =     -1025.93682208 eV
  energy  without entropy=    -1025.93679726  energy(sigma->0) =    -1025.93680967
```

It started from PET-MAD's structure, slightly shaken. In 38 steps F fell by 1.85 eV, E0 ended at −1025.9368 eV, and the largest force ended at 0.586 eV/Å. Its electrons are even in number, and this run had no unpaired spins.

Its atoms are C 1 to 20, N 21 to 61, F 62 to 101, Si 102 to 107, S 108 to 111, Ge 112 to 117 and Se 118 to 121. These are the relaxed atoms nearest to the defect, and any others that moved far.

| Atom | From the defect (Å) | Offset x, y, z (Å) | Moved (Å) |
|---|---|---|---|
| N61 (the defect's) | 0.00 | 0.00 0.00 0.00 |  |
| C3 | 1.34 | −0.76 −0.68 0.86 | 0.46 |
| C9 | 1.37 | 0.66 −0.79 0.91 | 0.43 |
| C1 | 2.53 | 1.91 −1.19 1.15 | 0.19 |
| C7 | 2.54 | −2.05 −0.99 1.14 | 0.24 |
| N21 | 2.82 | −0.51 −0.81 −2.65 | 0.66 |
| F85 | 2.87 | −1.75 2.27 0.10 | 0.43 |
| N27 | 3.02 | 0.32 −0.17 −3.00 | 0.56 |
| F83 | 3.13 | 0.00 2.55 −1.81 | 0.17 |
| S109 | 3.28 | 3.23 −0.59 0.11 | 0.14 |
| Si106 | 3.31 | −0.67 3.19 −0.55 | 0.14 |
| N43 | 3.41 | −0.33 1.34 3.12 | 0.10 |
| S111 | 3.44 | −3.40 −0.51 0.10 | 0.21 |
| F89 | 3.53 | 0.47 3.47 0.50 | 0.27 |
| F75 | 7.72 | 1.68 −1.41 −7.40 | 0.47 |
| F91 | 7.73 | 1.02 1.05 −7.59 | 0.34 |
| F95 | 8.97 | −4.68 −1.40 −7.53 | 0.61 |
| F71 | 9.36 | −5.38 1.04 −7.60 | 0.33 |
| S110 | 9.50 | 5.59 −2.76 −7.17 | 0.35 |

VASP's levels round the last filled one were these, in eV.

```
 k-point     1 :       0.2300   -0.2720    0.5000
  band No.  band energies     occupation
    327      -1.4748      2.00000
    328      -0.5374      2.00000
    329      -0.4715      2.00000
    330      -0.4493      2.00000
    331       0.7962      2.00000
    332       1.5420      1.99978
    333       1.6464      0.00022
    334       1.9637      0.00000
    335       2.6100      0.00000
    336       2.6396      0.00000
    337       2.6998      0.00000
    338       2.7759      0.00000
```

The mean potential at the atoms differs from the perfect cell's so that −0.102 eV is added to each, and the perfect cell's highest filled level, 0.060 eV, is taken away. The shares are from VASP's projections on the atoms.

| Band | Level (eV) | Filling | Atoms spanned | Largest shares |
|---|---|---|---|---|
| 332 | 1.38 | 1.00 | 12.7 | C16 13%, C18 13%, C6 12% |
| 333 | 1.48 | 0.00 | 12 | C8 14%, C18 13%, C6 12% |

The defect, or an ion beside it, has given up one or more of the electrons that its nominal charge would keep. The orbital that holds the electron, or part of it, spans 12.7 atoms and lies near the conduction band's edge, so the electron has gone to the band. From this start the defect doesn't localise that carrier, so this isn't counted as a charge state of its own. The carrier is taken as free, which leaves out any weaker binding.

#### The N-on-C antisite, on site C9

##### Charge +1

VASP printed this energy after each step of the relaxation, in eV, and then these last iterations.

```
   1 F= -.10199332E+04 E0= -.10199332E+04  d E =-.363382E-18
   1 F= -.10190175E+04 E0= -.10190175E+04  d E =-.101902E+04
   2 F= -.10202380E+04 E0= -.10202380E+04  d E =-.102024E+04
   3 F= -.10183125E+04 E0= -.10183125E+04  d E =-.101831E+04
   4 F= -.10202503E+04 E0= -.10202503E+04  d E =-.102025E+04
   5 F= -.10196996E+04 E0= -.10196996E+04  d E =-.101970E+04
   6 F= -.10203553E+04 E0= -.10203553E+04  d E =-.102036E+04
   7 F= -.10201967E+04 E0= -.10201967E+04  d E =-.102020E+04
   8 F= -.10204722E+04 E0= -.10204722E+04  d E =-.102047E+04
   9 F= -.10198384E+04 E0= -.10198384E+04  d E =-.101984E+04
  10 F= -.10205662E+04 E0= -.10205662E+04  d E =-.102057E+04
  11 F= -.10202003E+04 E0= -.10202003E+04  d E =-.102020E+04
  12 F= -.10205706E+04 E0= -.10205706E+04  d E =-.102057E+04
  13 F= -.10205022E+04 E0= -.10205022E+04  d E =-.102050E+04
  14 F= -.10205978E+04 E0= -.10205978E+04  d E =-.102060E+04
  15 F= -.10205070E+04 E0= -.10205070E+04  d E =-.102051E+04
  16 F= -.10205751E+04 E0= -.10205751E+04  d E =-.102058E+04
  17 F= -.10206215E+04 E0= -.10206215E+04  d E =-.102062E+04
  18 F= -.10205874E+04 E0= -.10205874E+04  d E =-.102059E+04
  19 F= -.10206254E+04 E0= -.10206254E+04  d E =-.102063E+04
  20 F= -.10206218E+04 E0= -.10206218E+04  d E =-.102062E+04
  21 F= -.10206131E+04 E0= -.10206131E+04  d E =-.102061E+04
  22 F= -.10205862E+04 E0= -.10205862E+04  d E =-.102059E+04
  23 F= -.10206178E+04 E0= -.10206178E+04  d E =-.102062E+04
  24 F= -.10206266E+04 E0= -.10206266E+04  d E =-.102063E+04
   1 F= -.10206266E+04 E0= -.10206266E+04  d E =-.216496E-40

       N       E                     dE             d eps       ncg     rms          rms(c)
DAV:   1    -0.102062660848E+04   -0.10206E+04   -0.82779E-04   512   0.129E-01    0.384E-02
DAV:   2    -0.102062657000E+04    0.38480E-04   -0.31958E-04   392   0.476E-02    0.279E-02
DAV:   3    -0.102062658767E+04   -0.17664E-04   -0.21750E-04   408   0.412E-02    0.129E-02
DAV:   4    -0.102062659422E+04   -0.65568E-05   -0.38378E-05   368   0.179E-02
   1 F= -.10206266E+04 E0= -.10206266E+04  d E =-.216496E-40

  free  energy   TOTEN  =     -1020.62659422 eV
  energy  without entropy=    -1020.62659422  energy(sigma->0) =    -1020.62659422
```

It started from the perfect crystal's positions, slightly shaken. In 26 steps F fell by 0.69 eV, E0 ended at −1020.6266 eV, and the largest force ended at 0.353 eV/Å. Its electrons are even in number, and this run had no unpaired spins.

Its atoms are C 1 to 19, N 20 to 60, F 61 to 100, Si 101 to 106, S 107 to 110, Ge 111 to 116 and Se 117 to 120. These are the relaxed atoms nearest to the defect, and any others that moved far.

| Atom | From the defect (Å) | Offset x, y, z (Å) | Moved (Å) |
|---|---|---|---|
| N40 (the defect's) | 0.00 | 0.00 0.00 0.00 | 0.06 |
| C13 | 1.17 | −1.17 0.05 0.01 | 0.08 |
| C11 | 1.38 | 1.36 −0.12 0.21 | 0.05 |
| C12 | 2.43 | 1.91 −0.76 1.31 | 0.06 |
| C17 | 2.55 | −2.54 0.00 0.17 | 0.05 |
| S110 | 2.75 | 2.56 0.57 −0.83 | 0.05 |
| F91 | 3.16 | −0.22 −2.79 1.46 | 0.08 |
| N41 | 3.21 | −1.18 0.80 −2.87 | 0.15 |
| F100 | 3.22 | −0.27 −2.76 −1.64 | 0.06 |
| Ge115 | 3.30 | 1.00 −2.02 2.42 | 0.07 |
| N60 | 3.40 | −2.25 −0.93 2.37 | 0.10 |
| N22 | 3.41 | −0.85 2.52 2.14 | 0.04 |
| C14 | 3.41 | −3.07 −0.59 1.36 | 0.03 |
| N47 | 3.46 | −0.18 1.09 −3.27 | 0.08 |

VASP's levels round the last filled one were these, in eV.

```
 k-point     1 :       0.2300   -0.2720    0.5000
  band No.  band energies     occupation
    323      -2.0811      2.00000
    324      -2.0682      2.00000
    325      -1.9239      2.00000
    326      -1.1160      2.00000
    327      -1.0391      2.00000
    328      -0.9488      2.00000
    329       0.1369      0.00000
    330       1.0666      0.00000
    331       1.1304      0.00000
    332       1.1760      0.00000
    333       2.2331      0.00000
    334       2.3704      0.00000
```

The mean potential at the atoms differs from the perfect cell's so that +0.068 eV is added to each, and the perfect cell's highest filled level, 0.060 eV, is taken away. The shares are from VASP's projections on the atoms.

| Band | Level (eV) | Filling | Atoms spanned | Largest shares |
|---|---|---|---|---|
| 328 | −0.94 | 1.00 | 11.7 | C7 16%, C9 13%, C17 10% |
| 329 | 0.14 | 0.00 | 11.7 | C13 15%, C1 14%, C14 9% |

The orbital that holds the hole, or part of it, spans 11.7 atoms and lies near the valence band's edge, so the hole has gone to the band. From this start the defect doesn't localise that carrier, so this isn't counted as a charge state of its own. The carrier is taken as free, which leaves out any weaker binding.

##### Charge 0

VASP printed this energy after each step of the relaxation, in eV, and then these last iterations.

```
   1 F= -.10199103E+04 E0= -.10199103E+04  d E =-.932997E-04  mag=     0.9999
   1 F= -.10172910E+04 E0= -.10172910E+04  d E =-.101729E+04  mag=     1.0000
   2 F= -.10200419E+04 E0= -.10200419E+04  d E =-.102004E+04  mag=     1.0000
   3 F= -.10197612E+04 E0= -.10197612E+04  d E =-.101976E+04  mag=     1.0000
   4 F= -.10201316E+04 E0= -.10201316E+04  d E =-.102013E+04  mag=     1.0000
   5 F= -.10198550E+04 E0= -.10198550E+04  d E =-.101985E+04  mag=     1.0000
   6 F= -.10201546E+04 E0= -.10201546E+04  d E =-.102015E+04  mag=     1.0000
   7 F= -.10197796E+04 E0= -.10197796E+04  d E =-.101978E+04  mag=     1.0000
   8 F= -.10202386E+04 E0= -.10202386E+04  d E =-.102024E+04  mag=     1.0000
   9 F= -.10201007E+04 E0= -.10201007E+04  d E =-.102010E+04  mag=     1.0000
  10 F= -.10202765E+04 E0= -.10202765E+04  d E =-.102028E+04  mag=     1.0000
  11 F= -.10200382E+04 E0= -.10200382E+04  d E =-.102004E+04  mag=     1.0000
  12 F= -.10202382E+04 E0= -.10202382E+04  d E =-.102024E+04  mag=     1.0000
  13 F= -.10202921E+04 E0= -.10202921E+04  d E =-.102029E+04  mag=     1.0000
  14 F= -.10202566E+04 E0= -.10202566E+04  d E =-.102026E+04  mag=     1.0000
  15 F= -.10202938E+04 E0= -.10202938E+04  d E =-.102029E+04  mag=     1.0000
  16 F= -.10202824E+04 E0= -.10202824E+04  d E =-.102028E+04  mag=     1.0000
  17 F= -.10202197E+04 E0= -.10202197E+04  d E =-.102022E+04  mag=     1.0000
  18 F= -.10202871E+04 E0= -.10202871E+04  d E =-.102029E+04  mag=     1.0000
  19 F= -.10202591E+04 E0= -.10202591E+04  d E =-.102026E+04  mag=     1.0000
  20 F= -.10203007E+04 E0= -.10203007E+04  d E =-.102030E+04  mag=     1.0000
  21 F= -.10202556E+04 E0= -.10202556E+04  d E =-.102026E+04  mag=     1.0000
  22 F= -.10203009E+04 E0= -.10203009E+04  d E =-.102030E+04  mag=     1.0000
  23 F= -.10202874E+04 E0= -.10202874E+04  d E =-.102029E+04  mag=     1.0000
  24 F= -.10202833E+04 E0= -.10202833E+04  d E =-.102028E+04  mag=     1.0000
  25 F= -.10202674E+04 E0= -.10202674E+04  d E =-.102027E+04  mag=     1.0000
  26 F= -.10202630E+04 E0= -.10202630E+04  d E =-.102026E+04  mag=     1.0000
  27 F= -.10202269E+04 E0= -.10202269E+04  d E =-.102023E+04  mag=     1.0000
   1 F= -.10202634E+04 E0= -.10202634E+04  d E =-.860131E-11  mag=     1.0000
   1 F= -.10203016E+04 E0= -.10203016E+04  d E =-.866790E-13  mag=     1.0000

       N       E                     dE             d eps       ncg     rms          rms(c)
DAV:   1    -0.102030156812E+04   -0.10203E+04   -0.37792E-04   784   0.344E-02    0.124E-02
DAV:   2    -0.102030158373E+04   -0.15605E-04   -0.78530E-05   784   0.153E-02    0.149E-02
DAV:   3    -0.102030158671E+04   -0.29853E-05   -0.27230E-05   736   0.764E-03
   1 F= -.10203016E+04 E0= -.10203016E+04  d E =-.866790E-13  mag=     1.0000

  free  energy   TOTEN  =     -1020.30158671 eV
  energy  without entropy=    -1020.30158671  energy(sigma->0) =    -1020.30158671
```

It started from PET-MAD's structure, slightly shaken. In 30 steps F fell by 0.39 eV, E0 ended at −1020.3016 eV, and the largest force ended at 0.259 eV/Å. The cell's moment is 1.00 μB.

Its atoms are C 1 to 19, N 20 to 60, F 61 to 100, Si 101 to 106, S 107 to 110, Ge 111 to 116 and Se 117 to 120. These are the relaxed atoms nearest to the defect, and any others that moved far or hold much spin, with the moments that VASP found in their spheres.

| Atom | From the defect (Å) | Offset x, y, z (Å) | Moved (Å) | Moment (μB) |
|---|---|---|---|---|
| N40 (the defect's) | 0.00 | 0.00 0.00 0.00 | 0.10 | −0.01 |
| C13 | 1.19 | −1.19 −0.09 −0.05 | 0.09 | 0.14 |
| C11 | 1.35 | 1.32 −0.23 0.15 | 0.08 | 0.08 |
| C12 | 2.43 | 1.89 −0.88 1.25 | 0.07 | 0.01 |
| C17 | 2.55 | −2.54 −0.10 0.13 | 0.05 | −0.04 |
| S110 | 2.73 | 2.54 0.49 −0.88 | 0.08 | 0.05 |
| N41 | 3.20 | −1.14 0.69 −2.91 | 0.13 | 0.00 |
| F91 | 3.29 | −0.21 −2.96 1.42 | 0.05 | 0.00 |
| N22 | 3.29 | −0.86 2.39 2.09 | 0.04 | 0.00 |
| F100 | 3.32 | −0.24 −2.85 −1.68 | 0.09 | 0.00 |
| Ge115 | 3.34 | 1.01 −2.14 2.35 | 0.05 | 0.00 |
| N60 | 3.43 | −2.28 −1.09 2.31 | 0.05 | 0.00 |
| C14 | 3.43 | −3.10 −0.69 1.30 | 0.03 | 0.10 |
| N47 | 3.48 | −0.16 0.98 −3.34 | 0.04 | 0.00 |
| C1 | 5.09 | −5.08 −0.23 0.11 | 0.04 | 0.14 |

VASP's levels round the last filled one were these, in eV.

```
 spin component 1
 k-point     1 :       0.2300   -0.2720    0.5000
  band No.  band energies     occupation
    324      -1.6285      1.00000
    325      -1.4559      1.00000
    326      -1.4160      1.00000
    327      -1.3716      1.00000
    328      -0.1456      1.00000
    329       0.5465      1.00000
    330       0.7588      0.00000
    331       0.7897      0.00000
    332       1.8656      0.00000
    333       2.0534      0.00000
    334       2.1051      0.00000
    335       2.5244      0.00000
 spin component 2
 k-point     1 :       0.2300   -0.2720    0.5000
  band No.  band energies     occupation
    323      -2.1636      1.00000
    324      -1.5353      1.00000
    325      -1.4525      1.00000
    326      -1.3929      1.00000
    327      -1.2834      1.00000
    328      -0.0881      1.00000
    329       0.7604      0.00000
    330       0.7907      0.00000
    331       1.2109      0.00000
    332       1.9531      0.00000
    333       2.0538      0.00000
    334       2.1054      0.00000
```

The mean potential at the atoms differs from the perfect cell's so that +0.009 eV is added to each, and the perfect cell's highest filled level, 0.060 eV, is taken away. The shares are from VASP's projections on the atoms.

| Spin | Band | Level (eV) | Filling | Atoms spanned | Largest shares |
|---|---|---|---|---|---|
| up | 329 | 0.49 | 1.00 | 12.1 | C13 15%, C1 12%, S108 10% |
| up | 330 | 0.71 | 0.00 | 5.6 | C18 28%, C16 22%, S109 18% |
| down | 328 | −0.14 | 1.00 | 11.1 | C7 15%, C9 14%, C17 12% |
| down | 329 | 0.71 | 0.00 | 5.5 | C18 29%, C16 22%, S109 18% |

The orbital that holds the electron, or part of it, spans 12.1 atoms and lies near the conduction band's edge, so the electron has gone to the band. From this start the defect doesn't localise that carrier, so this isn't counted as a charge state of its own. The carrier is taken as free, which leaves out any weaker binding.

#### The N-on-Se antisite, on site Se1

##### Charge +1

VASP printed this energy after each step of the relaxation, in eV, and then these last iterations.

```
   1 F= -.10099598E+04 E0= -.10099494E+04  d E =-.209550E-01
   1 F= -.10120529E+04 E0= -.10120431E+04  d E =-.101205E+04
   2 F= -.10140032E+04 E0= -.10139945E+04  d E =-.101400E+04
   3 F= -.10111213E+04 E0= -.10111148E+04  d E =-.101112E+04
   4 F= -.10142210E+04 E0= -.10142131E+04  d E =-.101422E+04
   5 F= -.10141202E+04 E0= -.10141131E+04  d E =-.101412E+04
   6 F= -.10143548E+04 E0= -.10143477E+04  d E =-.101435E+04
   7 F= -.10140684E+04 E0= -.10140598E+04  d E =-.101407E+04
   8 F= -.10144150E+04 E0= -.10144075E+04  d E =-.101442E+04
   9 F= -.10138725E+04 E0= -.10138645E+04  d E =-.101387E+04
  10 F= -.10144046E+04 E0= -.10143963E+04  d E =-.101440E+04
  11 F= -.10140941E+04 E0= -.10140857E+04  d E =-.101409E+04
  12 F= -.10144115E+04 E0= -.10144033E+04  d E =-.101441E+04
  13 F= -.10142770E+04 E0= -.10142689E+04  d E =-.101428E+04
  14 F= -.10144964E+04 E0= -.10144882E+04  d E =-.101450E+04
  15 F= -.10143454E+04 E0= -.10143369E+04  d E =-.101435E+04
  16 F= -.10145172E+04 E0= -.10145089E+04  d E =-.101452E+04
  17 F= -.10144846E+04 E0= -.10144759E+04  d E =-.101448E+04
  18 F= -.10145211E+04 E0= -.10145127E+04  d E =-.101452E+04
  19 F= -.10144923E+04 E0= -.10144837E+04  d E =-.101449E+04
  20 F= -.10145393E+04 E0= -.10145308E+04  d E =-.101454E+04
  21 F= -.10145246E+04 E0= -.10145159E+04  d E =-.101452E+04
  22 F= -.10145184E+04 E0= -.10145099E+04  d E =-.101452E+04
  23 F= -.10145052E+04 E0= -.10144966E+04  d E =-.101451E+04
  24 F= -.10145069E+04 E0= -.10144983E+04  d E =-.101451E+04
  25 F= -.10144732E+04 E0= -.10144644E+04  d E =-.101447E+04
  26 F= -.10145423E+04 E0= -.10145336E+04  d E =-.101454E+04
  27 F= -.10145041E+04 E0= -.10144953E+04  d E =-.101450E+04
   1 F= -.10145424E+04 E0= -.10145337E+04  d E =-.173339E-01

       N       E                     dE             d eps       ncg     rms          rms(c)
...
DAV:  14    -0.101454462641E+04   -0.25811E-02   -0.13843E-01   656   0.201E-01    0.123E+00
DAV:  15    -0.101453619019E+04    0.84362E-02   -0.53583E-02   664   0.200E-01    0.160E-01
DAV:  16    -0.101454254344E+04   -0.63533E-02   -0.67468E-03   648   0.123E-01    0.252E-01
DAV:  17    -0.101454201673E+04    0.52671E-03   -0.67344E-04   408   0.406E-02    0.129E-01
DAV:  18    -0.101454233646E+04   -0.31973E-03   -0.27953E-03   376   0.257E-02    0.192E-01
DAV:  19    -0.101454236606E+04   -0.29595E-04   -0.18049E-04   408   0.312E-02
   1 F= -.10145424E+04 E0= -.10145337E+04  d E =-.173339E-01

  free  energy   TOTEN  =     -1014.54236606 eV
  energy  without entropy=    -1014.52503215  energy(sigma->0) =    -1014.53369910
```

It started from the perfect crystal's positions, slightly shaken. In 29 steps F fell by 4.58 eV, E0 ended at −1014.5337 eV, and the largest force ended at 0.396 eV/Å. Its electrons are even in number, and this run had no unpaired spins.

Its atoms are C 1 to 20, N 21 to 61, F 62 to 101, Si 102 to 107, S 108 to 111, Ge 112 to 117 and Se 118 to 120. These are the relaxed atoms nearest to the defect, and any others that moved far.

| Atom | From the defect (Å) | Offset x, y, z (Å) | Moved (Å) |
|---|---|---|---|
| N61 (the defect's) | 0.00 | 0.00 0.00 0.00 | 0.56 |
| C6 | 1.28 | −0.11 −1.20 −0.44 | 0.17 |
| Ge117 | 1.88 | −1.48 0.39 1.09 | 0.33 |
| C5 | 2.46 | −1.14 −2.17 −0.10 | 0.16 |
| Ge112 | 2.81 | 1.25 −1.75 −1.81 | 0.17 |
| F91 | 2.90 | 2.24 −0.29 −1.81 | 0.12 |
| F86 | 3.07 | −2.49 1.71 0.57 | 0.41 |
| F93 | 3.12 | −1.17 0.87 2.76 | 0.47 |
| F98 | 3.17 | −1.57 −0.61 −2.68 | 0.13 |
| N49 | 3.23 | 0.04 3.02 1.14 | 0.34 |
| Se120 | 3.25 | −2.55 −1.75 1.03 | 0.17 |
| N58 | 3.39 | 0.45 1.97 −2.73 | 0.27 |
| N27 | 3.57 | 1.40 −1.42 2.96 | 0.12 |
| C8 | 3.70 | −1.09 −3.47 −0.65 | 0.05 |

VASP's levels round the last filled one were these, in eV.

```
 k-point     1 :       0.2300   -0.2720    0.5000
  band No.  band energies     occupation
    322      -2.2232      2.00000
    323      -2.1860      2.00000
    324      -1.9908      2.00000
    325      -1.7244      2.00000
    326      -1.0993      2.00000
    327      -0.7286      1.53242
    328      -0.7080      0.46758
    329       0.2491      0.00000
    330       1.0943      0.00000
    331       1.9453      0.00000
    332       2.0238      0.00000
    333       2.1759      0.00000
```

The mean potential at the atoms differs from the perfect cell's so that +0.158 eV is added to each, and the perfect cell's highest filled level, 0.060 eV, is taken away. The shares are from VASP's projections on the atoms.

| Band | Level (eV) | Filling | Atoms spanned | Largest shares |
|---|---|---|---|---|
| 327 | −0.63 | 0.77 | 15.4 | S108 13%, Se120 12%, C5 10% |
| 328 | −0.61 | 0.23 | 12.6 | S108 15%, Se120 15%, C5 13% |
| 329 | 0.35 | 0.00 | 13.6 | C1 11%, C11 11%, S109 10% |

The orbital that holds the hole, or part of it, spans 15.4 atoms and lies near the valence band's edge, so the hole has gone to the band. From this start the defect doesn't localise that carrier, so this isn't counted as a charge state of its own. The carrier is taken as free, which leaves out any weaker binding.

##### Charge 0

VASP printed this energy after each step of the relaxation, in eV, and then these last iterations.

```
   1 F= -.10148072E+04 E0= -.10148047E+04  d E =-.502470E-02  mag=     1.0000
   1 F= -.10136648E+04 E0= -.10136607E+04  d E =-.101366E+04  mag=     1.0000
   2 F= -.10145817E+04 E0= -.10145775E+04  d E =-.101458E+04  mag=     1.0000
   3 F= -.10149906E+04 E0= -.10149867E+04  d E =-.101499E+04  mag=     1.0000
   4 F= -.10151446E+04 E0= -.10151405E+04  d E =-.101514E+04  mag=     1.0000
   5 F= -.10145811E+04 E0= -.10145769E+04  d E =-.101458E+04  mag=     1.0000
   6 F= -.10150218E+04 E0= -.10150179E+04  d E =-.101502E+04  mag=     1.0000
   7 F= -.10151611E+04 E0= -.10151571E+04  d E =-.101516E+04  mag=     1.0000
   8 F= -.10150862E+04 E0= -.10150821E+04  d E =-.101509E+04  mag=     1.0000
   9 F= -.10152108E+04 E0= -.10152068E+04  d E =-.101521E+04  mag=     1.0000
  10 F= -.10151996E+04 E0= -.10151955E+04  d E =-.101520E+04  mag=     1.0000
  11 F= -.10151534E+04 E0= -.10151495E+04  d E =-.101515E+04  mag=     1.0000
  12 F= -.10152190E+04 E0= -.10152151E+04  d E =-.101522E+04  mag=     1.0000
  13 F= -.10152013E+04 E0= -.10151973E+04  d E =-.101520E+04  mag=     1.0000
  14 F= -.10151834E+04 E0= -.10151795E+04  d E =-.101518E+04  mag=     1.0000
  15 F= -.10140363E+04 E0= -.10140320E+04  d E =-.101404E+04  mag=     1.0000
  16 F= -.10151478E+04 E0= -.10151435E+04  d E =-.101515E+04  mag=     1.0000
  17 F= -.10151817E+04 E0= -.10151777E+04  d E =-.101518E+04  mag=     1.0000
  18 F= -.10150772E+04 E0= -.10150729E+04  d E =-.101508E+04  mag=     1.0000
  19 F= -.10152111E+04 E0= -.10152069E+04  d E =-.101521E+04  mag=     1.0000
   1 F= -.10152139E+04 E0= -.10152096E+04  d E =-.875986E-02  mag=     1.0000

       N       E                     dE             d eps       ncg     rms          rms(c)
DAV:   1    -0.101521432397E+04   -0.10152E+04   -0.24412E-03   776   0.124E-01    0.279E-01
DAV:   2    -0.101521361743E+04    0.70655E-03   -0.82327E-04   752   0.422E-02    0.172E-01
DAV:   3    -0.101521393454E+04   -0.31711E-03   -0.11874E-04   752   0.188E-02
   1 F= -.10152139E+04 E0= -.10152096E+04  d E =-.875986E-02  mag=     1.0000

  free  energy   TOTEN  =     -1015.21393454 eV
  energy  without entropy=    -1015.20517468  energy(sigma->0) =    -1015.20955461
```

It started from PET-MAD's structure, slightly shaken. In 21 steps F fell by 0.41 eV, E0 ended at −1015.2096 eV, and the largest force ended at 0.276 eV/Å. The cell's moment is 1.00 μB.

Its atoms are C 1 to 20, N 21 to 61, F 62 to 101, Si 102 to 107, S 108 to 111, Ge 112 to 117 and Se 118 to 120. These are the relaxed atoms nearest to the defect, and any others that moved far or hold much spin, with the moments that VASP found in their spheres.

| Atom | From the defect (Å) | Offset x, y, z (Å) | Moved (Å) | Moment (μB) |
|---|---|---|---|---|
| N61 (the defect's) | 0.00 | 0.00 0.00 0.00 | 0.58 | 0.06 |
| C6 | 1.29 | −0.08 −1.21 −0.43 | 0.19 | −0.02 |
| Ge117 | 1.86 | −1.45 0.36 1.11 | 0.31 | 0.00 |
| C5 | 2.46 | −1.07 −2.21 −0.09 | 0.14 | 0.12 |
| Ge112 | 2.85 | 1.28 −1.80 −1.81 | 0.13 | 0.00 |
| F91 | 2.93 | 2.26 −0.32 −1.84 | 0.10 | 0.00 |
| F86 | 3.05 | −2.48 1.67 0.59 | 0.37 | 0.00 |
| F93 | 3.09 | −1.10 0.88 2.75 | 0.49 | 0.00 |
| F98 | 3.18 | −1.51 −0.63 −2.73 | 0.12 | 0.00 |
| Se120 | 3.22 | −2.47 −1.76 1.08 | 0.12 | 0.08 |
| N49 | 3.23 | 0.08 3.05 1.09 | 0.34 | 0.00 |
| N58 | 3.42 | 0.49 1.92 −2.78 | 0.25 | 0.00 |
| N27 | 3.58 | 1.45 −1.44 2.94 | 0.12 | 0.00 |
| C8 | 3.70 | −1.04 −3.50 −0.63 | 0.05 | −0.03 |
| S108 | 4.41 | 0.00 −4.03 −1.79 | 0.08 | 0.14 |

VASP's levels round the last filled one were these, in eV.

```
 spin component 1
 k-point     1 :       0.2300   -0.2720    0.5000
  band No.  band energies     occupation
    323      -2.0848      1.00000
    324      -1.7601      1.00000
    325      -1.6086      1.00000
    326      -1.2978      1.00000
    327      -0.8617      1.00000
    328      -0.4514      1.00000
    329       0.7381      0.00000
    330       0.9088      0.00000
    331       1.9890      0.00000
    332       2.2498      0.00000
    333       2.3785      0.00000
    334       2.4765      0.00000
 spin component 2
 k-point     1 :       0.2300   -0.2720    0.5000
  band No.  band energies     occupation
    322      -2.1599      1.00000
    323      -2.0392      1.00000
    324      -1.6924      1.00000
    325      -1.5430      1.00000
    326      -1.2962      1.00000
    327      -0.2844      0.76164
    328      -0.2642      0.23836
    329       0.7881      0.00000
    330       0.9099      0.00000
    331       2.0906      0.00000
    332       2.2527      0.00000
    333       2.3836      0.00000
```

The mean potential at the atoms differs from the perfect cell's so that +0.106 eV is added to each, and the perfect cell's highest filled level, 0.060 eV, is taken away. The shares are from VASP's projections on the atoms.

| Spin | Band | Level (eV) | Filling | Atoms spanned | Largest shares |
|---|---|---|---|---|---|
| up | 328 | −0.40 | 1.00 | 14.1 | C7 12%, C17 12%, C19 10% |
| up | 329 | 0.78 | 0.00 | 13.2 | C1 11%, C11 11%, S109 10% |
| down | 327 | −0.24 | 0.76 | 19.3 | S108 9%, C7 8%, C17 8% |
| down | 328 | −0.22 | 0.24 | 8.8 | S108 23%, Se120 16%, C5 15% |

The orbital that holds the hole, or part of it, spans 19.3 atoms and lies near the valence band's edge, so the hole has gone to the band. From this start the defect doesn't localise that carrier, so this isn't counted as a charge state of its own. The carrier is taken as free, which leaves out any weaker binding.

##### Charge −1

VASP printed this energy after each step of the relaxation, in eV, and then these last iterations.

```
   1 F= -.10108534E+04 E0= -.10108534E+04  d E =-.412719E-11
   1 F= -.10132185E+04 E0= -.10132185E+04  d E =-.101322E+04
   2 F= -.10147002E+04 E0= -.10147002E+04  d E =-.101470E+04
   3 F= -.10120667E+04 E0= -.10120667E+04  d E =-.101207E+04
   4 F= -.10150224E+04 E0= -.10150224E+04  d E =-.101502E+04
   5 F= -.10148461E+04 E0= -.10148461E+04  d E =-.101485E+04
   6 F= -.10152023E+04 E0= -.10152023E+04  d E =-.101520E+04
   7 F= -.10149253E+04 E0= -.10149253E+04  d E =-.101493E+04
   8 F= -.10152509E+04 E0= -.10152509E+04  d E =-.101525E+04
   9 F= -.10151441E+04 E0= -.10151441E+04  d E =-.101514E+04
  10 F= -.10153013E+04 E0= -.10153013E+04  d E =-.101530E+04
  11 F= -.10149253E+04 E0= -.10149253E+04  d E =-.101493E+04
  12 F= -.10152401E+04 E0= -.10152401E+04  d E =-.101524E+04
  13 F= -.10153632E+04 E0= -.10153632E+04  d E =-.101536E+04
  14 F= -.10152953E+04 E0= -.10152953E+04  d E =-.101530E+04
  15 F= -.10153966E+04 E0= -.10153966E+04  d E =-.101540E+04
  16 F= -.10152999E+04 E0= -.10152999E+04  d E =-.101530E+04
  17 F= -.10154159E+04 E0= -.10154159E+04  d E =-.101542E+04
  18 F= -.10153880E+04 E0= -.10153880E+04  d E =-.101539E+04
  19 F= -.10154274E+04 E0= -.10154274E+04  d E =-.101543E+04
  20 F= -.10154296E+04 E0= -.10154296E+04  d E =-.101543E+04
  21 F= -.10154157E+04 E0= -.10154157E+04  d E =-.101542E+04
  22 F= -.10154329E+04 E0= -.10154329E+04  d E =-.101543E+04
  23 F= -.10153981E+04 E0= -.10153981E+04  d E =-.101540E+04
  24 F= -.10154483E+04 E0= -.10154483E+04  d E =-.101545E+04
  25 F= -.10154503E+04 E0= -.10154503E+04  d E =-.101545E+04
  26 F= -.10154547E+04 E0= -.10154547E+04  d E =-.101545E+04
  27 F= -.10154506E+04 E0= -.10154506E+04  d E =-.101545E+04
  28 F= -.10154521E+04 E0= -.10154521E+04  d E =-.101545E+04
  29 F= -.10154378E+04 E0= -.10154378E+04  d E =-.101544E+04
  30 F= -.10154402E+04 E0= -.10154402E+04  d E =-.101544E+04
  31 F= -.10154210E+04 E0= -.10154210E+04  d E =-.101542E+04
  32 F= -.10154312E+04 E0= -.10154312E+04  d E =-.101543E+04
   1 F= -.10154314E+04 E0= -.10154314E+04  d E =-.648320E-26
   1 F= -.10154547E+04 E0= -.10154547E+04  d E =-.196586E-18

       N       E                     dE             d eps       ncg     rms          rms(c)
...
DAV:   5    -0.101546274608E+04    0.45804E-01   -0.41652E-01   752   0.148E+00    0.124E+00
DAV:   6    -0.101545831859E+04    0.44275E-02   -0.11039E-01   720   0.778E-01    0.690E-01
DAV:   7    -0.101545432122E+04    0.39974E-02   -0.21977E-02   816   0.470E-01    0.264E-01
DAV:   8    -0.101545488585E+04   -0.56462E-03   -0.15709E-02   784   0.331E-01    0.166E-01
DAV:   9    -0.101545472267E+04    0.16317E-03   -0.31880E-03   744   0.157E-01    0.107E-01
DAV:  10    -0.101545468608E+04    0.36594E-04   -0.13694E-03   624   0.124E-01
   1 F= -.10154547E+04 E0= -.10154547E+04  d E =-.196586E-18

  free  energy   TOTEN  =     -1015.45468608 eV
  energy  without entropy=    -1015.45468608  energy(sigma->0) =    -1015.45468608
```

It started from the perfect crystal's positions, slightly shaken. In 35 steps F fell by 4.60 eV, E0 ended at −1015.4547 eV, and the largest force ended at 0.346 eV/Å. Its electrons are even in number, and this run had no unpaired spins.

Its atoms are C 1 to 20, N 21 to 61, F 62 to 101, Si 102 to 107, S 108 to 111, Ge 112 to 117 and Se 118 to 120. These are the relaxed atoms nearest to the defect, and any others that moved far.

| Atom | From the defect (Å) | Offset x, y, z (Å) | Moved (Å) |
|---|---|---|---|
| N61 (the defect's) | 0.00 | 0.00 0.00 0.00 | 0.51 |
| C6 | 1.30 | −0.09 −1.23 −0.42 | 0.17 |
| Ge117 | 1.86 | −1.45 0.33 1.11 | 0.31 |
| C5 | 2.46 | −1.07 −2.21 −0.10 | 0.09 |
| Ge112 | 2.88 | 1.20 −1.88 −1.83 | 0.12 |
| F91 | 2.94 | 2.17 −0.37 −1.95 | 0.09 |
| F86 | 3.06 | −2.45 1.71 0.67 | 0.39 |
| F93 | 3.09 | −1.08 0.88 2.76 | 0.52 |
| F98 | 3.24 | −1.62 −0.60 −2.74 | 0.13 |
| Se120 | 3.25 | −2.52 −1.74 1.09 | 0.10 |
| N49 | 3.25 | 0.16 3.06 1.09 | 0.35 |
| N58 | 3.33 | 0.34 1.89 −2.72 | 0.38 |
| N27 | 3.51 | 1.40 −1.48 2.86 | 0.11 |
| N56 | 3.68 | 1.19 2.53 −2.39 | 0.38 |
| F83 | 4.14 | 1.48 1.25 3.65 | 0.35 |
| F101 | 5.29 | −0.30 3.05 4.31 | 0.31 |

VASP's levels round the last filled one were these, in eV.

```
 k-point     1 :       0.2300   -0.2720    0.5000
  band No.  band energies     occupation
    323      -1.7678      2.00000
    324      -1.6021      2.00000
    325      -1.3010      2.00000
    326      -0.9670      2.00000
    327      -0.3958      2.00000
    328      -0.0006      2.00000
    329       0.8365      0.00000
    330       0.8822      0.00000
    331       2.2309      0.00000
    332       2.4219      0.00000
    333       2.4578      0.00000
    334       2.5994      0.00000
```

The mean potential at the atoms differs from the perfect cell's so that +0.081 eV is added to each, and the perfect cell's highest filled level, 0.060 eV, is taken away. The shares are from VASP's projections on the atoms.

| Band | Level (eV) | Filling | Atoms spanned | Largest shares |
|---|---|---|---|---|
| 328 | 0.02 | 1.00 | 4.7 | S108 33%, C5 22%, Se120 21% |
| 329 | 0.86 | 0.00 | 14 | C1 11%, C11 11%, S109 10% |

VASP's potentials at the atoms were these, in eV.

```
       1 -58.5551       2 -57.5428       3 -57.4972       4 -58.4945       5 -56.6041
       6 -57.3004       7 -58.0081       8 -58.6786       9 -57.3475      10 -59.4615
      11 -58.5097      12 -57.4934      13 -57.4933      14 -58.5315      15 -58.0878
      16 -57.9523      17 -58.0550      18 -60.1184      19 -57.3628      20 -59.5461
      21 -74.2402      22 -72.3704      23 -74.0283      24 -73.8275      25 -73.9900
      26 -73.7590      27 -74.2367      28 -73.7509      29 -74.2842      30 -73.4761
      31 -74.1462      32 -73.4601      33 -73.9332      34 -73.8476      35 -74.2610
      36 -73.4010      37 -74.0302      38 -73.4187      39 -73.9392      40 -72.9491
      41 -74.3633      42 -72.4525      43 -73.9950      44 -73.8315      45 -74.1365
      46 -73.7694      47 -74.3538      48 -73.7593      49 -73.7408      50 -73.3898
      51 -74.0038      52 -73.3721      53 -73.9126      54 -73.8435      55 -73.7481
      56 -73.0298      57 -73.9971      58 -73.0751      59 -73.9161      60 -73.0298
      61 -71.0340      62 -84.9771      63 -85.9802      64 -85.1467      65 -86.0330
      66 -84.5654      67 -84.9669      68 -85.0518      69 -85.9869      70 -83.3293
      71 -83.7003      72 -85.0435      73 -84.8243      74 -84.9488      75 -83.4793
      76 -84.9883      77 -84.9246      78 -85.2284      79 -86.6145      80 -85.1367
      81 -86.0485      82 -84.9570      83 -85.7690      84 -85.2982      85 -85.8359
      86 -84.0613      87 -85.0606      88 -84.9869      89 -85.8115      90 -84.1355
      91 -82.7368      92 -84.9936      93 -84.2222      94 -84.8614      95 -84.0893
      96 -85.1356      97 -84.8750      98 -85.0513      99 -85.4094     100 -85.2706
     101 -85.8274     102 -93.6879     103 -94.7009     104 -93.7374     105 -93.6866
     106 -94.5385     107 -93.8539     108 -93.6571     109 -96.2909     110 -95.0348
     111 -96.2290     112 -40.5583     113 -42.2287     114 -41.9777     115 -41.4402
     116 -42.1614     117 -41.0684     118 -63.6447     119 -63.3505     120 -62.4141
```

The point-charge model gives +0.352 eV for the images. Beyond 4.85 Å the 92 far atoms' potentials differ from the model's by +0.113 V, with a scatter of 0.099 V. So E_corr = 0.352 − (−1)(0.113) = +0.465 eV.

E_defect − E_perfect = −1015.4547 − (−1021.2124) = 5.758 eV.

With the second sampling of k the same atoms gave this.

```
   1 F= -.10160591E+04 E0= -.10160591E+04  d E =-.102271E-15
```

There the difference is −1016.0591 − (−1021.8253) = 5.766 eV. The error bar is √(0.009² + 0.099² + 0.006²), which is rounded to 0.10 eV.

Against the pure elements, with E_F = 0, E_f = 5.758 + (0.465) + (−14.159) − (−8.919) + (−1)(−0.027) = 1.01 ± 0.10 eV. It becomes 1.01 + (0.18) − (0.18) = 1.01 eV when F-rich and 1.01 + (0.18) − (0.18) = 1.01 eV when F-poor.

##### Its transition levels

Only charge −1 counts as a state of its own, so no level is found.

#### The N-on-S antisite, on site S1

##### Charge +1

VASP printed this energy after each step of the relaxation, in eV, and then these last iterations.

```
   1 F= -.10171187E+04 E0= -.10171079E+04  d E =-.215526E-01
   1 F= -.10186853E+04 E0= -.10186753E+04  d E =-.101869E+04
   2 F= -.10194900E+04 E0= -.10194802E+04  d E =-.101949E+04
   3 F= -.10195755E+04 E0= -.10195663E+04  d E =-.101958E+04
   4 F= -.10188921E+04 E0= -.10188842E+04  d E =-.101889E+04
   1 F= -.10197786E+04 E0= -.10197688E+04  d E =-.196334E-01
   1 F= -.10195867E+04 E0= -.10195769E+04  d E =-.196009E-01
   1 F= -.10199510E+04 E0= -.10199425E+04  d E =-.168457E-01
   1 F= -.10191879E+04 E0= -.10191789E+04  d E =-.178882E-01
   1 F= -.10200428E+04 E0= -.10200333E+04  d E =-.189290E-01
   1 F= -.10198807E+04 E0= -.10198720E+04  d E =-.174032E-01
   1 F= -.10200631E+04 E0= -.10200542E+04  d E =-.178231E-01
   1 F= -.10198300E+04 E0= -.10198215E+04  d E =-.169939E-01
   1 F= -.10201390E+04 E0= -.10201303E+04  d E =-.175059E-01
   1 F= -.10199928E+04 E0= -.10199836E+04  d E =-.184084E-01
   1 F= -.10201634E+04 E0= -.10201539E+04  d E =-.190423E-01
   1 F= -.10200631E+04 E0= -.10200548E+04  d E =-.165343E-01
   1 F= -.10202000E+04 E0= -.10201906E+04  d E =-.187712E-01
   1 F= -.10200255E+04 E0= -.10200161E+04  d E =-.187307E-01
   1 F= -.10202131E+04 E0= -.10202040E+04  d E =-.183814E-01
   1 F= -.10201921E+04 E0= -.10201828E+04  d E =-.187466E-01
   1 F= -.10202280E+04 E0= -.10202186E+04  d E =-.186961E-01
   1 F= -.10202238E+04 E0= -.10202148E+04  d E =-.179563E-01
   1 F= -.10202230E+04 E0= -.10202135E+04  d E =-.188925E-01
   1 F= -.10202027E+04 E0= -.10201932E+04  d E =-.190345E-01
   1 F= -.10202391E+04 E0= -.10202295E+04  d E =-.191823E-01
   1 F= -.10202282E+04 E0= -.10202189E+04  d E =-.184449E-01
   1 F= -.10202336E+04 E0= -.10202242E+04  d E =-.187899E-01
   1 F= -.10202038E+04 E0= -.10201940E+04  d E =-.196191E-01
   1 F= -.10202419E+04 E0= -.10202321E+04  d E =-.196691E-01
   1 F= -.10202124E+04 E0= -.10202031E+04  d E =-.184053E-01
   1 F= -.10202514E+04 E0= -.10202417E+04  d E =-.193789E-01
   1 F= -.10202304E+04 E0= -.10202208E+04  d E =-.192642E-01
   1 F= -.10202550E+04 E0= -.10202451E+04  d E =-.199023E-01
   1 F= -.10202388E+04 E0= -.10202290E+04  d E =-.195299E-01
   1 F= -.10202501E+04 E0= -.10202405E+04  d E =-.192150E-01
   1 F= -.10202353E+04 E0= -.10202256E+04  d E =-.194958E-01
   1 F= -.10202536E+04 E0= -.10202436E+04  d E =-.199011E-01
   1 F= -.10201709E+04 E0= -.10201610E+04  d E =-.196331E-01
   1 F= -.10202546E+04 E0= -.10202449E+04  d E =-.194364E-01

       N       E                     dE             d eps       ncg     rms          rms(c)
...
DAV:  14    -0.102025945208E+04    0.78037E-03   -0.32336E-01   652   0.270E-01    0.157E+00
DAV:  15    -0.102024586976E+04    0.13582E-01   -0.26513E-02   672   0.293E-01    0.516E-01
DAV:  16    -0.102025352690E+04   -0.76571E-02   -0.24243E-03   644   0.968E-02    0.323E-01
DAV:  17    -0.102025404080E+04   -0.51389E-03   -0.33823E-03   408   0.377E-02    0.889E-02
DAV:  18    -0.102025474411E+04   -0.70331E-03   -0.16191E-03   416   0.507E-02    0.158E-01
DAV:  19    -0.102025460302E+04    0.14109E-03   -0.19039E-03   376   0.313E-02
   1 F= -.10202546E+04 E0= -.10202449E+04  d E =-.194364E-01

  free  energy   TOTEN  =     -1020.25460302 eV
  energy  without entropy=    -1020.23516659  energy(sigma->0) =    -1020.24488481
```

It started from the perfect crystal's positions, slightly shaken. In 40 steps F fell by 3.14 eV, E0 ended at −1020.2449 eV, and the largest force ended at 0.192 eV/Å. Its electrons are even in number, and this run had no unpaired spins.

Its atoms are C 1 to 20, N 21 to 61, F 62 to 101, Si 102 to 107, S 108 to 110, Ge 111 to 116 and Se 117 to 120. These are the relaxed atoms nearest to the defect, and any others that moved far.

| Atom | From the defect (Å) | Offset x, y, z (Å) | Moved (Å) |
|---|---|---|---|
| N61 (the defect's) | 0.00 | 0.00 0.00 0.00 | 0.43 |
| C18 | 1.25 | −0.83 0.28 0.89 | 0.27 |
| Ge114 | 1.97 | 1.19 1.55 −0.24 | 0.22 |
| F79 | 2.30 | −1.71 −0.62 1.40 | 0.33 |
| C15 | 2.42 | −0.93 1.60 1.56 | 0.12 |
| F90 | 2.66 | 0.86 1.56 −1.97 | 0.29 |
| F95 | 2.70 | 2.63 0.62 0.17 | 0.07 |
| C16 | 2.73 | 0.11 2.43 1.23 | 0.13 |
| N55 | 3.36 | 1.61 −0.48 2.91 | 0.12 |
| F78 | 3.62 | −1.50 3.12 −1.04 | 0.02 |
| F84 | 3.67 | 0.74 −0.62 −3.54 | 0.11 |
| N58 | 3.70 | 2.21 −2.70 −1.24 | 0.12 |
| N49 | 3.72 | 1.66 −1.59 2.93 | 0.13 |
| F100 | 3.77 | −1.27 1.08 −3.39 | 0.10 |
| F71 | 3.78 | 2.14 3.08 −0.40 | 0.31 |

VASP's levels round the last filled one were these, in eV.

```
 k-point     1 :       0.2300   -0.2720    0.5000
  band No.  band energies     occupation
    322      -2.1560      2.00000
    323      -2.1177      2.00000
    324      -2.0826      2.00000
    325      -1.4099      2.00000
    326      -1.0806      2.00000
    327      -0.8865      1.41532
    328      -0.8710      0.58468
    329       0.0427      0.00000
    330       1.1621      0.00000
    331       1.8270      0.00000
    332       2.0175      0.00000
    333       2.0665      0.00000
```

The mean potential at the atoms differs from the perfect cell's so that +0.152 eV is added to each, and the perfect cell's highest filled level, 0.060 eV, is taken away. The shares are from VASP's projections on the atoms.

| Band | Level (eV) | Filling | Atoms spanned | Largest shares |
|---|---|---|---|---|
| 327 | −0.79 | 0.71 | 10.9 | Se117 16%, Se118 14%, N61 13% |
| 328 | −0.78 | 0.29 | 19.1 | C17 10%, C7 9%, C19 7% |
| 329 | 0.13 | 0.00 | 13.6 | C1 11%, C11 11%, S110 10% |

The orbital that holds the hole, or part of it, spans 10.9 atoms and lies near the valence band's edge, so the hole has gone to the band. From this start the defect doesn't localise that carrier, so this isn't counted as a charge state of its own. The carrier is taken as free, which leaves out any weaker binding.

##### Charge 0

VASP printed this energy after each step of the relaxation, in eV, and then these last iterations.

```
   1 F= -.10204084E+04 E0= -.10204053E+04  d E =-.610683E-02  mag=     1.0000
   1 F= -.10177477E+04 E0= -.10177432E+04  d E =-.101775E+04  mag=     1.0000
   2 F= -.10204840E+04 E0= -.10204793E+04  d E =-.102048E+04  mag=     1.0000
   3 F= -.10187287E+04 E0= -.10187246E+04  d E =-.101873E+04  mag=     1.0000
   4 F= -.10207493E+04 E0= -.10207446E+04  d E =-.102075E+04  mag=     1.0000
   5 F= -.10196318E+04 E0= -.10196275E+04  d E =-.101963E+04  mag=     1.0000
   6 F= -.10207521E+04 E0= -.10207474E+04  d E =-.102075E+04  mag=     1.0000
   7 F= -.10203517E+04 E0= -.10203471E+04  d E =-.102035E+04  mag=     1.0000
   8 F= -.10208272E+04 E0= -.10208226E+04  d E =-.102083E+04  mag=     1.0000
   9 F= -.10207231E+04 E0= -.10207185E+04  d E =-.102072E+04  mag=     1.0000
  10 F= -.10209534E+04 E0= -.10209488E+04  d E =-.102095E+04  mag=     1.0000
  11 F= -.10208353E+04 E0= -.10208307E+04  d E =-.102084E+04  mag=     1.0000
  12 F= -.10209621E+04 E0= -.10209576E+04  d E =-.102096E+04  mag=     1.0000
  13 F= -.10208938E+04 E0= -.10208892E+04  d E =-.102089E+04  mag=     1.0000
  14 F= -.10210049E+04 E0= -.10210003E+04  d E =-.102100E+04  mag=     1.0000
  15 F= -.10209293E+04 E0= -.10209246E+04  d E =-.102093E+04  mag=     1.0000
  16 F= -.10210123E+04 E0= -.10210078E+04  d E =-.102101E+04  mag=     1.0000
  17 F= -.10207978E+04 E0= -.10207931E+04  d E =-.102080E+04  mag=     1.0000
  18 F= -.10210352E+04 E0= -.10210305E+04  d E =-.102104E+04  mag=     1.0000
  19 F= -.10209755E+04 E0= -.10209710E+04  d E =-.102098E+04  mag=     1.0000
  20 F= -.10210441E+04 E0= -.10210394E+04  d E =-.102104E+04  mag=     1.0000
  21 F= -.10210356E+04 E0= -.10210311E+04  d E =-.102104E+04  mag=     1.0000
  22 F= -.10210233E+04 E0= -.10210189E+04  d E =-.102102E+04  mag=     1.0000
  23 F= -.10202393E+04 E0= -.10202348E+04  d E =-.102024E+04  mag=     1.0000
  24 F= -.10209103E+04 E0= -.10209056E+04  d E =-.102091E+04  mag=     1.0000
  25 F= -.10210406E+04 E0= -.10210360E+04  d E =-.102104E+04  mag=     1.0000
  26 F= -.10209945E+04 E0= -.10209899E+04  d E =-.102099E+04  mag=     1.0000
  27 F= -.10210528E+04 E0= -.10210483E+04  d E =-.102105E+04  mag=     1.0000
  28 F= -.10210389E+04 E0= -.10210345E+04  d E =-.102104E+04  mag=     1.0000
  29 F= -.10210271E+04 E0= -.10210226E+04  d E =-.102103E+04  mag=     1.0000
  30 F= -.10209923E+04 E0= -.10209877E+04  d E =-.102099E+04  mag=     1.0000
  31 F= -.10210233E+04 E0= -.10210187E+04  d E =-.102102E+04  mag=     1.0000
  32 F= -.10208794E+04 E0= -.10208749E+04  d E =-.102088E+04  mag=     1.0000
  33 F= -.10210482E+04 E0= -.10210436E+04  d E =-.102105E+04  mag=     1.0000
  34 F= -.10209909E+04 E0= -.10209863E+04  d E =-.102099E+04  mag=     1.0000
   1 F= -.10210472E+04 E0= -.10210444E+04  d E =-.564201E-02  mag=     1.0000

       N       E                     dE             d eps       ncg     rms          rms(c)
DAV:   1    -0.102105370282E+04   -0.10211E+04   -0.18866E-02   792   0.832E-02    0.935E-01
DAV:   2    -0.102104668033E+04    0.70225E-02   -0.32147E-03   880   0.995E-02    0.797E-01
DAV:   3    -0.102104721243E+04   -0.53210E-03   -0.34470E-04   752   0.287E-02
   1 F= -.10210472E+04 E0= -.10210444E+04  d E =-.564201E-02  mag=     1.0000

  free  energy   TOTEN  =     -1021.04721243 eV
  energy  without entropy=    -1021.04157042  energy(sigma->0) =    -1021.04439143
```

It started from PET-MAD's structure, slightly shaken. In 36 steps F fell by 0.64 eV, E0 ended at −1021.0444 eV, and the largest force ended at 0.358 eV/Å. The cell's moment is 1.00 μB.

Its atoms are C 1 to 20, N 21 to 61, F 62 to 101, Si 102 to 107, S 108 to 110, Ge 111 to 116 and Se 117 to 120. These are the relaxed atoms nearest to the defect, and any others that moved far or hold much spin, with the moments that VASP found in their spheres.

| Atom | From the defect (Å) | Offset x, y, z (Å) | Moved (Å) | Moment (μB) |
|---|---|---|---|---|
| N61 (the defect's) | 0.00 | 0.00 0.00 0.00 | 0.51 | 0.03 |
| C18 | 1.25 | −0.85 0.29 0.86 | 0.36 | −0.01 |
| Ge114 | 1.96 | 1.09 1.60 −0.29 | 0.16 | 0.00 |
| F79 | 2.31 | −1.76 −0.61 1.37 | 0.39 | 0.00 |
| C15 | 2.43 | −0.98 1.61 1.52 | 0.18 | 0.02 |
| F90 | 2.66 | 0.67 1.61 −2.00 | 0.24 | 0.00 |
| F95 | 2.69 | 2.60 0.72 0.00 | 0.14 | 0.00 |
| C16 | 2.73 | 0.01 2.47 1.17 | 0.18 | 0.02 |
| N55 | 3.39 | 1.55 −0.50 2.97 | 0.07 | 0.00 |
| N58 | 3.61 | 2.04 −2.69 −1.30 | 0.15 | 0.00 |
| N49 | 3.69 | 1.49 −1.61 2.97 | 0.12 | 0.00 |
| F84 | 3.72 | 0.58 −0.59 −3.63 | 0.10 | 0.00 |
| N56 | 3.73 | 2.92 −2.09 −0.99 | 0.09 | 0.00 |
| F71 | 3.78 | 2.02 3.16 −0.51 | 0.32 | 0.00 |
| F87 | 4.01 | −1.09 −3.36 −1.90 | 0.31 | 0.00 |

VASP's levels round the last filled one were these, in eV.

```
 spin component 1
 k-point     1 :       0.2300   -0.2720    0.5000
  band No.  band energies     occupation
    323      -2.1014      1.00000
    324      -2.0046      1.00000
    325      -1.2021      1.00000
    326      -1.1542      1.00000
    327      -0.8196      1.00000
    328      -0.7693      1.00000
    329       0.3549      0.00000
    330       1.0501      0.00000
    331       2.1100      0.00000
    332       2.1810      0.00000
    333       2.2691      0.00000
    334       2.3477      0.00000
 spin component 2
 k-point     1 :       0.2300   -0.2720    0.5000
  band No.  band energies     occupation
    322      -2.2103      1.00000
    323      -1.9813      1.00000
    324      -1.8711      1.00000
    325      -1.1929      1.00000
    326      -1.1188      1.00000
    327      -0.5123      0.88048
    328      -0.4790      0.11952
    329       0.4455      0.00000
    330       1.0508      0.00000
    331       2.1206      0.00000
    332       2.2518      0.00000
    333       2.2883      0.00000
```

The mean potential at the atoms differs from the perfect cell's so that +0.115 eV is added to each, and the perfect cell's highest filled level, 0.060 eV, is taken away. The shares are from VASP's projections on the atoms.

| Spin | Band | Level (eV) | Filling | Atoms spanned | Largest shares |
|---|---|---|---|---|---|
| up | 328 | −0.71 | 1.00 | 6.4 | Se117 23%, Se118 20%, N61 15% |
| up | 329 | 0.41 | 0.00 | 13 | C1 12%, C11 12%, S109 10% |
| down | 327 | −0.46 | 0.88 | 6.6 | Se117 22%, Se118 18%, N61 15% |
| down | 328 | −0.42 | 0.12 | 16.6 | C17 11%, C7 10%, C19 8% |
| down | 329 | 0.50 | 0.00 | 13.8 | S110 11%, S109 11%, C11 10% |

The orbital that holds the hole, or part of it, spans 16.6 atoms and lies near the valence band's edge, so the hole has gone to the band. From this start the defect doesn't localise that carrier, so this isn't counted as a charge state of its own. The carrier is taken as free, which leaves out any weaker binding.

##### Charge −1

VASP printed this energy after each step of the relaxation, in eV, and then these last iterations.

```
   1 F= -.10179236E+04 E0= -.10179233E+04  d E =-.492722E-03
   1 F= -.10199301E+04 E0= -.10199301E+04  d E =-.101993E+04
   2 F= -.10191224E+04 E0= -.10191224E+04  d E =-.101912E+04
   3 F= -.10202725E+04 E0= -.10202725E+04  d E =-.102027E+04
   4 F= -.10202274E+04 E0= -.10202274E+04  d E =-.102023E+04
   5 F= -.10206468E+04 E0= -.10206468E+04  d E =-.102065E+04
   6 F= -.10211866E+04 E0= -.10211866E+04  d E =-.102119E+04
   7 F= -.10196863E+04 E0= -.10196863E+04  d E =-.101969E+04
   8 F= -.10211709E+04 E0= -.10211709E+04  d E =-.102117E+04
   9 F= -.10212162E+04 E0= -.10212162E+04  d E =-.102122E+04
  10 F= -.10180369E+04 E0= -.10180369E+04  d E =-.101804E+04
  11 F= -.10210952E+04 E0= -.10210952E+04  d E =-.102110E+04
  12 F= -.10213380E+04 E0= -.10213380E+04  d E =-.102134E+04
  13 F= -.10213507E+04 E0= -.10213507E+04  d E =-.102135E+04
  14 F= -.10212100E+04 E0= -.10212100E+04  d E =-.102121E+04
  15 F= -.10214221E+04 E0= -.10214221E+04  d E =-.102142E+04
  16 F= -.10212548E+04 E0= -.10212548E+04  d E =-.102125E+04
  17 F= -.10214598E+04 E0= -.10214598E+04  d E =-.102146E+04
  18 F= -.10213424E+04 E0= -.10213424E+04  d E =-.102134E+04
  19 F= -.10214800E+04 E0= -.10214800E+04  d E =-.102148E+04
  20 F= -.10214645E+04 E0= -.10214645E+04  d E =-.102146E+04
  21 F= -.10214610E+04 E0= -.10214610E+04  d E =-.102146E+04
  22 F= -.10214304E+04 E0= -.10214304E+04  d E =-.102143E+04
  23 F= -.10214891E+04 E0= -.10214891E+04  d E =-.102149E+04
  24 F= -.10214851E+04 E0= -.10214851E+04  d E =-.102149E+04
  25 F= -.10214886E+04 E0= -.10214886E+04  d E =-.102149E+04
  26 F= -.10214674E+04 E0= -.10214674E+04  d E =-.102147E+04
  27 F= -.10214976E+04 E0= -.10214976E+04  d E =-.102150E+04
  28 F= -.10214724E+04 E0= -.10214724E+04  d E =-.102147E+04
  29 F= -.10215075E+04 E0= -.10215075E+04  d E =-.102151E+04
  30 F= -.10215005E+04 E0= -.10215005E+04  d E =-.102150E+04
  31 F= -.10215063E+04 E0= -.10215063E+04  d E =-.102151E+04
  32 F= -.10214889E+04 E0= -.10214889E+04  d E =-.102149E+04
  33 F= -.10215074E+04 E0= -.10215074E+04  d E =-.102151E+04
  34 F= -.10214816E+04 E0= -.10214816E+04  d E =-.102148E+04
  35 F= -.10215146E+04 E0= -.10215146E+04  d E =-.102151E+04
  36 F= -.10215001E+04 E0= -.10215001E+04  d E =-.102150E+04
  37 F= -.10215152E+04 E0= -.10215152E+04  d E =-.102152E+04
  38 F= -.10214877E+04 E0= -.10214877E+04  d E =-.102149E+04
  39 F= -.10215135E+04 E0= -.10215135E+04  d E =-.102151E+04
  40 F= -.10215094E+04 E0= -.10215094E+04  d E =-.102151E+04
  41 F= -.10215156E+04 E0= -.10215156E+04  d E =-.102152E+04
  42 F= -.10215006E+04 E0= -.10215006E+04  d E =-.102150E+04
   1 F= -.10215007E+04 E0= -.10215007E+04  d E =-.902670E-16

       N       E                     dE             d eps       ncg     rms          rms(c)
DAV:   1    -0.102150069927E+04   -0.10215E+04   -0.33037E-04   408   0.797E-02    0.224E-02
DAV:   2    -0.102150070683E+04   -0.75615E-05   -0.14152E-04   376   0.297E-02    0.187E-02
DAV:   3    -0.102150069643E+04    0.10405E-04   -0.54452E-05   384   0.211E-02    0.798E-03
DAV:   4    -0.102150068438E+04    0.12053E-04   -0.11869E-05   368   0.973E-03
   1 F= -.10215007E+04 E0= -.10215007E+04  d E =-.902670E-16

  free  energy   TOTEN  =     -1021.50068438 eV
  energy  without entropy=    -1021.50068438  energy(sigma->0) =    -1021.50068438
```

It started from the perfect crystal's positions, slightly shaken. In 44 steps F fell by 3.58 eV, E0 ended at −1021.5007 eV, and the largest force ended at 0.443 eV/Å. Its electrons are even in number, and this run had no unpaired spins.

Its atoms are C 1 to 20, N 21 to 61, F 62 to 101, Si 102 to 107, S 108 to 110, Ge 111 to 116 and Se 117 to 120. These are the relaxed atoms nearest to the defect, and any others that moved far.

| Atom | From the defect (Å) | Offset x, y, z (Å) | Moved (Å) |
|---|---|---|---|
| N61 (the defect's) | 0.00 | 0.00 0.00 0.00 | 0.55 |
| C18 | 1.24 | −0.87 0.33 0.83 | 0.37 |
| Ge114 | 1.97 | 1.09 1.61 −0.29 | 0.18 |
| F79 | 2.30 | −1.81 −0.56 1.30 | 0.37 |
| C15 | 2.43 | −0.98 1.67 1.46 | 0.22 |
| F90 | 2.67 | 0.65 1.64 −2.00 | 0.24 |
| F95 | 2.69 | 2.59 0.74 −0.02 | 0.14 |
| C16 | 2.74 | 0.01 2.51 1.12 | 0.21 |
| N55 | 3.26 | 1.56 −0.46 2.82 | 0.04 |
| N58 | 3.55 | 1.96 −2.62 −1.37 | 0.20 |
| N49 | 3.59 | 1.54 −1.57 2.84 | 0.05 |
| N56 | 3.66 | 2.85 −2.02 −1.09 | 0.13 |
| F78 | 3.76 | −1.73 3.13 −1.17 | 0.08 |
| F84 | 3.77 | 0.56 −0.56 −3.69 | 0.09 |
| F87 | 4.04 | −1.15 −3.35 −1.95 | 0.36 |

VASP's levels round the last filled one were these, in eV.

```
 k-point     1 :       0.2300   -0.2720    0.5000
  band No.  band energies     occupation
    323      -1.8266      2.00000
    324      -1.7023      2.00000
    325      -1.3361      2.00000
    326      -0.9762      2.00000
    327      -0.4451      2.00000
    328      -0.3640      2.00000
    329       0.8522      0.00000
    330       0.8750      0.00000
    331       2.2061      0.00000
    332       2.3753      0.00000
    333       2.4763      0.00000
    334       2.4917      0.00000
```

The mean potential at the atoms differs from the perfect cell's so that +0.063 eV is added to each, and the perfect cell's highest filled level, 0.060 eV, is taken away. The shares are from VASP's projections on the atoms.

| Band | Level (eV) | Filling | Atoms spanned | Largest shares |
|---|---|---|---|---|
| 328 | −0.36 | 1.00 | 15 | C17 12%, C7 11%, C19 9% |
| 329 | 0.85 | 0.00 | 16.7 | C11 10%, C1 10%, S109 9% |

VASP's potentials at the atoms were these, in eV.

```
       1 -58.5083       2 -57.4893       3 -57.4904       4 -58.5008       5 -58.1068
       6 -57.9607       7 -58.0308       8 -60.1300       9 -57.3578      10 -59.4969
      11 -58.5307      12 -57.5060      13 -57.4842      14 -58.4588      15 -57.0278
      16 -56.5386      17 -57.9765      18 -58.2063      19 -57.3319      20 -59.3478
      21 -74.4652      22 -72.4074      23 -73.9490      24 -73.7391      25 -74.2044
      26 -73.7337      27 -74.4602      28 -73.7233      29 -74.2419      30 -73.3326
      31 -74.1051      32 -73.3147      33 -73.8914      34 -73.7916      35 -74.2284
      36 -73.1752      37 -73.9538      38 -73.2110      39 -73.8946      40 -72.9779
      41 -74.3324      42 -72.2624      43 -73.9783      44 -73.7734      45 -74.0934
      46 -73.6392      47 -74.3365      48 -73.6362      49 -74.2633      50 -73.3677
      51 -74.2126      52 -73.3479      53 -73.8941      54 -73.7566      55 -74.2344
      56 -73.0978      57 -73.9822      58 -73.1162      59 -73.8986      60 -72.8379
      61 -70.0197      62 -84.9977      63 -85.9153      64 -85.2784      65 -85.9478
      66 -84.3249      67 -85.0546      68 -84.9876      69 -85.9251      70 -84.2555
      71 -82.5359      72 -84.9751      73 -84.5684      74 -84.7037      75 -84.0787
      76 -85.0983      77 -84.8624      78 -85.0319      79 -84.7610      80 -85.2551
      81 -85.9530      82 -84.7162      83 -85.9914      84 -84.9647      85 -86.0420
      86 -84.5634      87 -84.7358      88 -85.0170      89 -85.9972      90 -83.1208
      91 -83.6401      92 -84.9946      93 -84.9293      94 -84.9415      95 -83.2115
      96 -84.8497      97 -84.8502      98 -85.0858      99 -86.5963     100 -85.0048
     101 -86.0333     102 -93.6772     103 -94.6208     104 -93.8514     105 -93.4952
     106 -94.7066     107 -93.6332     108 -95.0376     109 -96.2251     110 -96.2665
     111 -41.4504     112 -42.1646     113 -41.5355     114 -40.1600     115 -42.1789
     116 -42.0164     117 -62.8223     118 -62.8349     119 -63.6461     120 -63.4000
```

The point-charge model gives +0.352 eV for the images. Beyond 4.85 Å the 95 far atoms' potentials differ from the model's by +0.073 V, with a scatter of 0.131 V. So E_corr = 0.352 − (−1)(0.073) = +0.426 eV.

E_defect − E_perfect = −1021.5007 − (−1021.2124) = −0.288 eV.

With the second sampling of k the same atoms gave this.

```
   1 F= -.10221128E+04 E0= -.10221128E+04  d E =-.833009E-21
```

There the difference is −1022.1128 − (−1021.8253) = −0.287 eV. The error bar is √(0.001² + 0.131² + 0.021²), which is rounded to 0.13 eV.

Against the pure elements, with E_F = 0, E_f = −0.288 + (0.426) + (−7.878) − (−8.919) + (−1)(−0.027) = 1.21 ± 0.13 eV. It becomes 1.21 + (0.18) − (0.18) = 1.21 eV when F-rich and 1.21 + (0.18) − (0.18) = 1.21 eV when F-poor.

##### Its transition levels

Only charge −1 counts as a state of its own, so no level is found.

#### The N-on-F antisite, on site F9

##### Charge 0, from the atoms of charge −1

VASP printed this energy after each step of the relaxation, in eV, and then these last iterations.

```
   1 F= -.10199320E+04 E0= -.10199317E+04  d E =-.582394E-03
   1 F= -.10182428E+04 E0= -.10182424E+04  d E =-.101824E+04
   1 F= -.10200533E+04 E0= -.10200529E+04  d E =-.814038E-03
   1 F= -.10200190E+04 E0= -.10200180E+04  d E =-.187317E-02
   1 F= -.10201209E+04 E0= -.10201203E+04  d E =-.111094E-02
   1 F= -.10201605E+04 E0= -.10201590E+04  d E =-.285459E-02
   1 F= -.10200618E+04 E0= -.10200581E+04  d E =-.734448E-02
   1 F= -.10202257E+04 E0= -.10202237E+04  d E =-.403370E-02
   1 F= -.10203439E+04 E0= -.10203401E+04  d E =-.750572E-02
   1 F= -.10207392E+04 E0= -.10207337E+04  d E =-.109650E-01
   1 F= -.10208807E+04 E0= -.10208727E+04  d E =-.160683E-01
   1 F= -.10206341E+04 E0= -.10206264E+04  d E =-.154963E-01
   1 F= -.10211999E+04 E0= -.10211950E+04  d E =-.986819E-02
   1 F= -.10213863E+04 E0= -.10213809E+04  d E =-.106905E-01
   1 F= -.10204914E+04 E0= -.10204909E+04  d E =-.112481E-02
   1 F= -.10216425E+04 E0= -.10216387E+04  d E =-.755375E-02
   1 F= -.10204739E+04 E0= -.10204693E+04  d E =-.935523E-02
   1 F= -.10218192E+04 E0= -.10218181E+04  d E =-.215304E-02
   1 F= -.10218424E+04 E0= -.10218422E+04  d E =-.376383E-03
   1 F= -.10210339E+04 E0= -.10210339E+04  d E =-.130677E-15
   1 F= -.10220067E+04 E0= -.10220064E+04  d E =-.716185E-03
   1 F= -.10205969E+04 E0= -.10205969E+04  d E =-.219035E-11
   1 F= -.10221286E+04 E0= -.10221285E+04  d E =-.178132E-03
   1 F= -.10214204E+04 E0= -.10214204E+04  d E =-.345885E-16
   1 F= -.10223387E+04 E0= -.10223387E+04  d E =-.808934E-11
   1 F= -.10221897E+04 E0= -.10221897E+04  d E =-.260445E-21
   1 F= -.10224303E+04 E0= -.10224303E+04  d E =-.375529E-08
   1 F= -.10222581E+04 E0= -.10222581E+04  d E =-.177671E-19
   1 F= -.10224697E+04 E0= -.10224697E+04  d E =-.260332E-13
   1 F= -.10223864E+04 E0= -.10223864E+04  d E =-.472161E-30
   1 F= -.10225013E+04 E0= -.10225013E+04  d E =-.584932E-13
   1 F= -.10224672E+04 E0= -.10224672E+04  d E =-.233626E-41
   1 F= -.10225332E+04 E0= -.10225332E+04  d E =-.492891E-22
   1 F= -.10225451E+04 E0= -.10225451E+04  d E =-.759474E-34
   1 F= -.10225110E+04 E0= -.10225110E+04  d E =-.778009E-33
   1 F= -.10225734E+04 E0= -.10225734E+04  d E =-.130747E-22
   1 F= -.10226125E+04 E0= -.10226125E+04  d E =-.107806E-19
   1 F= -.10226603E+04 E0= -.10226603E+04  d E =-.666544E-12
   1 F= -.10226182E+04 E0= -.10226182E+04  d E =-.211551E-32
   1 F= -.10227036E+04 E0= -.10227036E+04  d E =-.989135E-17
   1 F= -.10227261E+04 E0= -.10227261E+04  d E =-.113805E-35
   1 F= -.10225762E+04 E0= -.10225762E+04  d E =-.156932E-17
   1 F= -.10227333E+04 E0= -.10227333E+04  d E =-.236798E-25
   1 F= -.10226717E+04 E0= -.10226717E+04  d E =-.153648E-23
   1 F= -.10227819E+04 E0= -.10227819E+04  d E =-.822568E-30
   1 F= -.10227787E+04 E0= -.10227787E+04  d E =-.284429E-21
   1 F= -.10227785E+04 E0= -.10227785E+04  d E =-.394514E-36
   1 F= -.10227745E+04 E0= -.10227745E+04  d E =-.769242E-33
   1 F= -.10227609E+04 E0= -.10227609E+04  d E =-.294437E-19
   1 F= -.10227350E+04 E0= -.10227350E+04  d E =-.133466E-28
   1 F= -.10228077E+04 E0= -.10228077E+04  d E =-.351818E-19
   1 F= -.10227383E+04 E0= -.10227383E+04  d E =-.313365E-11
   1 F= -.10228192E+04 E0= -.10228192E+04  d E =-.162397E-24
   1 F= -.10228061E+04 E0= -.10228061E+04  d E =-.950301E-23
   1 F= -.10228197E+04 E0= -.10228197E+04  d E =-.492843E-28
   1 F= -.10227908E+04 E0= -.10227908E+04  d E =-.342428E-26
   1 F= -.10228308E+04 E0= -.10228308E+04  d E =-.100982E-17
   1 F= -.10228115E+04 E0= -.10228115E+04  d E =-.203796E-27
   1 F= -.10228239E+04 E0= -.10228239E+04  d E =-.257265E-24
   1 F= -.10227740E+04 E0= -.10227740E+04  d E =-.247295E-24
   1 F= -.10228305E+04 E0= -.10228305E+04  d E =-.223721E-21

       N       E                     dE             d eps       ncg     rms          rms(c)
...
DAV:   4    -0.102284156358E+04    0.41083E-01   -0.86007E-01   760   0.220E+00    0.131E+00
DAV:   5    -0.102283636726E+04    0.51963E-02   -0.87695E-02   728   0.708E-01    0.701E-01
DAV:   6    -0.102283254489E+04    0.38224E-02   -0.21790E-02   728   0.344E-01    0.353E-01
DAV:   7    -0.102283080256E+04    0.17423E-02   -0.46872E-03   824   0.211E-01    0.153E-01
DAV:   8    -0.102283052129E+04    0.28127E-03   -0.30649E-03   864   0.213E-01    0.712E-02
DAV:   9    -0.102283049767E+04    0.23623E-04   -0.10411E-03   576   0.118E-01
   1 F= -.10228305E+04 E0= -.10228305E+04  d E =-.223721E-21

  free  energy   TOTEN  =     -1022.83049767 eV
  energy  without entropy=    -1022.83049767  energy(sigma->0) =    -1022.83049767
```

It has 2 holes more than the nominal charges would give. It started from an earlier relaxed structure of charge −1, whose atoms had ended in other places. In 61 steps F fell by 2.90 eV, E0 ended at −1022.8305 eV, and the largest force ended at 0.236 eV/Å. Its electrons are even in number, and this run had no unpaired spins.

Its atoms are C 1 to 20, N 21 to 61, F 62 to 100, Si 101 to 106, S 107 to 110, Ge 111 to 116 and Se 117 to 120. These are the relaxed atoms nearest to the defect, and any others that moved far.

| Atom | From the defect (Å) | Offset x, y, z (Å) | Moved (Å) |
|---|---|---|---|
| N61 (the defect's) | 0.00 | 0.00 0.00 0.00 | 1.71 |
| S109 | 1.57 | −1.13 −0.83 0.71 | 0.55 |
| Ge114 | 1.80 | 0.70 1.42 0.86 | 0.07 |
| C18 | 2.71 | −1.71 −0.13 2.10 | 0.14 |
| F94 | 2.84 | 2.33 0.96 1.32 | 0.67 |
| F99 | 2.89 | −1.77 0.51 −2.23 | 0.31 |
| F84 | 2.89 | −0.18 −1.51 −2.46 | 0.74 |
| F71 | 3.01 | 1.06 2.81 −0.12 | 1.24 |
| F95 | 3.05 | 0.69 0.88 −2.84 | 0.90 |
| Si106 | 3.06 | −0.53 −0.08 −3.01 | 0.40 |
| C16 | 3.07 | −0.42 1.96 2.33 | 0.09 |
| C15 | 3.26 | −1.47 1.15 2.67 | 0.05 |
| N58 | 3.35 | 1.66 −2.91 0.11 | 0.35 |
| N56 | 3.37 | 2.53 −2.23 0.21 | 0.24 |
| F74 | 4.60 | 2.84 2.84 −2.23 | 0.44 |
| F93 | 4.86 | −3.83 2.41 −1.78 | 0.33 |
| F82 | 5.15 | 0.55 −4.69 −2.04 | 0.37 |
| N38 | 5.52 | −0.31 5.51 −0.29 | 0.36 |
| N46 | 5.76 | −0.54 −3.57 −4.49 | 0.38 |
| F67 | 5.85 | −3.25 4.77 −0.96 | 0.31 |
| N24 | 6.08 | 2.29 2.51 −5.03 | 0.52 |
| N37 | 7.45 | −0.15 3.03 −6.80 | 0.38 |

VASP's levels round the last filled one were these, in eV.

```
 k-point     1 :       0.2300   -0.2720    0.5000
  band No.  band energies     occupation
    322      -1.7232      2.00000
    323      -1.6052      2.00000
    324      -1.4106      2.00000
    325      -1.2813      2.00000
    326      -0.8581      2.00000
    327       0.1095      2.00000
    328       0.7600      0.00000
    329       1.3308      0.00000
    330       1.3655      0.00000
    331       2.0933      0.00000
    332       2.1841      0.00000
    333       2.5037      0.00000
```

The mean potential at the atoms differs from the perfect cell's so that −0.016 eV is added to each, and the perfect cell's highest filled level, 0.060 eV, is taken away. The shares are from VASP's projections on the atoms.

| Band | Level (eV) | Filling | Atoms spanned | Largest shares |
|---|---|---|---|---|
| 327 | 0.03 | 1.00 | 14.5 | C17 12%, C7 11%, C19 9% |
| 328 | 0.68 | 0.00 | 5.4 | C8 29%, C6 22%, S107 19% |

E_defect − E_perfect = −1022.8305 − (−1021.2124) = −1.618 eV.

With the second sampling of k the same atoms gave this.

```
   1 F= -.10234321E+04 E0= -.10234321E+04  d E =-.168057E-23
```

There the difference is −1023.4321 − (−1021.8253) = −1.607 eV. The error bar is √(0.011² + 0.011²), which is rounded to 0.02 eV.

Against the pure elements, with E_F = 0, E_f = −1.618 − (−8.919) + (−2.857) = 4.44 ± 0.02 eV. It becomes 4.44 − (0.18) + (−2.46) = 1.81 eV when F-rich and 4.44 − (0.18) + (−2.66) = 1.60 eV when F-poor.

Another start ended at nearly the same energy.

```
1 F= -.10228222E+04 E0= -.10228222E+04  d E =-.780645E-28  mag=    -0.0000
```

##### Charge −1

VASP printed this energy after each step of the relaxation, in eV, and then these last iterations.

```
   1 F= -.10193139E+04 E0= -.10193085E+04  d E =-.107938E-01  mag=     2.2082
   1 F= -.10189798E+04 E0= -.10189765E+04  d E =-.101898E+04  mag=     1.3000
   2 F= -.10195011E+04 E0= -.10194954E+04  d E =-.101950E+04  mag=     1.6736
   3 F= -.10194587E+04 E0= -.10194587E+04  d E =-.101946E+04  mag=     1.0000
   4 F= -.10196758E+04 E0= -.10196721E+04  d E =-.101968E+04  mag=     1.3416
   5 F= -.10196602E+04 E0= -.10196602E+04  d E =-.101966E+04  mag=     1.0021
   6 F= -.10192045E+04 E0= -.10192045E+04  d E =-.101920E+04  mag=     1.0000
   7 F= -.10198400E+04 E0= -.10198400E+04  d E =-.101984E+04  mag=     1.0000
   8 F= -.10192380E+04 E0= -.10192380E+04  d E =-.101924E+04  mag=     1.0000
   9 F= -.10200761E+04 E0= -.10200761E+04  d E =-.102008E+04  mag=     1.0000
  10 F= -.10203079E+04 E0= -.10203079E+04  d E =-.102031E+04  mag=     1.0000
  11 F= -.10201041E+04 E0= -.10201041E+04  d E =-.102010E+04  mag=     1.0000
  12 F= -.10204412E+04 E0= -.10204412E+04  d E =-.102044E+04  mag=     1.0000
  13 F= -.10198168E+04 E0= -.10198168E+04  d E =-.101982E+04  mag=     1.0000
  14 F= -.10205582E+04 E0= -.10205582E+04  d E =-.102056E+04  mag=     1.0000
  15 F= -.10203848E+04 E0= -.10203848E+04  d E =-.102038E+04  mag=     1.0000
  16 F= -.10206413E+04 E0= -.10206413E+04  d E =-.102064E+04  mag=     1.0000
  17 F= -.10203339E+04 E0= -.10203339E+04  d E =-.102033E+04  mag=     1.0000
  18 F= -.10207090E+04 E0= -.10207090E+04  d E =-.102071E+04  mag=     1.0000
  19 F= -.10207182E+04 E0= -.10207182E+04  d E =-.102072E+04  mag=     1.0000
  20 F= -.10206069E+04 E0= -.10206069E+04  d E =-.102061E+04  mag=     1.0000
  21 F= -.10207619E+04 E0= -.10207619E+04  d E =-.102076E+04  mag=     1.0000
  22 F= -.10207536E+04 E0= -.10207536E+04  d E =-.102075E+04  mag=     1.0000
  23 F= -.10207028E+04 E0= -.10207028E+04  d E =-.102070E+04  mag=     1.0000
  24 F= -.10207833E+04 E0= -.10207833E+04  d E =-.102078E+04  mag=     1.0000
  25 F= -.10208092E+04 E0= -.10208092E+04  d E =-.102081E+04  mag=     1.0000
  26 F= -.10207581E+04 E0= -.10207581E+04  d E =-.102076E+04  mag=     1.0000
  27 F= -.10208180E+04 E0= -.10208180E+04  d E =-.102082E+04  mag=     1.0000
  28 F= -.10207899E+04 E0= -.10207899E+04  d E =-.102079E+04  mag=     1.0000
  29 F= -.10208269E+04 E0= -.10208269E+04  d E =-.102083E+04  mag=     1.0000
  30 F= -.10208187E+04 E0= -.10208187E+04  d E =-.102082E+04  mag=     1.0000
  31 F= -.10208259E+04 E0= -.10208259E+04  d E =-.102083E+04  mag=     1.0000
  32 F= -.10208031E+04 E0= -.10208031E+04  d E =-.102080E+04  mag=     1.0000
  33 F= -.10208306E+04 E0= -.10208306E+04  d E =-.102083E+04  mag=     1.0000
  34 F= -.10208211E+04 E0= -.10208211E+04  d E =-.102082E+04  mag=     1.0000
  35 F= -.10208213E+04 E0= -.10208213E+04  d E =-.102082E+04  mag=     1.0000
  36 F= -.10207978E+04 E0= -.10207978E+04  d E =-.102080E+04  mag=     1.0000
   1 F= -.10208218E+04 E0= -.10208218E+04  d E =-.883806E-25  mag=     1.0000

       N       E                     dE             d eps       ncg     rms          rms(c)
DAV:   1    -0.102082178200E+04   -0.10208E+04   -0.41303E-04   768   0.368E-02    0.123E-02
DAV:   2    -0.102082178815E+04   -0.61433E-05   -0.75980E-05   752   0.151E-02    0.151E-02
DAV:   3    -0.102082178875E+04   -0.59749E-06   -0.23850E-05   752   0.728E-03
   1 F= -.10208218E+04 E0= -.10208218E+04  d E =-.883806E-25  mag=     1.0000

  free  energy   TOTEN  =     -1020.82178875 eV
  energy  without entropy=    -1020.82178875  energy(sigma->0) =    -1020.82178875
```

It has 1 hole more than the nominal charges would give. It started from the perfect crystal's positions, with the bonds round one or two ions bent to hold the extra charge, slightly shaken. In 38 steps F fell by 1.51 eV, E0 ended at −1020.8218 eV, and the largest force ended at 0.587 eV/Å. The cell's moment is 1.00 μB.

Its atoms are C 1 to 20, N 21 to 61, F 62 to 100, Si 101 to 106, S 107 to 110, Ge 111 to 116 and Se 117 to 120. These are the relaxed atoms nearest to the defect, and any others that moved far or hold much spin, with the moments that VASP found in their spheres.

| Atom | From the defect (Å) | Offset x, y, z (Å) | Moved (Å) | Moment (μB) |
|---|---|---|---|---|
| N61 (the defect's) | 0.00 | 0.00 0.00 0.00 | 0.80 | 0.62 |
| Ge114 | 1.78 | 0.16 0.46 1.71 | 0.41 | −0.02 |
| Si106 | 1.83 | −0.91 −0.35 −1.54 | 0.53 | −0.01 |
| F95 | 2.38 | −0.02 0.79 −2.24 | 0.16 | 0.02 |
| F84 | 2.39 | −0.61 −1.91 −1.29 | 0.39 | 0.02 |
| F99 | 2.62 | −2.39 0.11 −1.08 | 0.23 | 0.00 |
| F71 | 2.79 | 1.01 2.05 1.61 | 0.55 | 0.01 |
| F94 | 2.94 | 1.50 −0.40 2.50 | 0.15 | 0.00 |
| S109 | 2.97 | −1.20 −1.80 2.03 | 0.28 | 0.04 |
| F74 | 3.05 | 2.22 1.90 −0.89 | 0.23 | 0.00 |
| F78 | 3.48 | −2.63 1.97 1.14 | 0.15 | 0.00 |
| C16 | 3.53 | −1.01 1.06 3.21 | 0.33 | 0.00 |
| F62 | 3.65 | −1.97 2.84 −1.16 | 0.11 | 0.00 |
| N42 | 3.69 | −1.54 −0.83 −3.25 | 0.40 | 0.00 |
| Se117 | 4.73 | −0.65 2.79 3.77 | 0.35 | 0.00 |
| C20 | 4.74 | −1.48 −0.80 −4.43 | 0.34 | 0.00 |
| F73 | 7.93 | −2.31 3.33 6.82 | 0.31 | 0.00 |

VASP's levels round the last filled one were these, in eV.

```
 spin component 1
 k-point     1 :       0.2300   -0.2720    0.5000
  band No.  band energies     occupation
    323      -1.4901      1.00000
    324      -1.4005      1.00000
    325      -1.2363      1.00000
    326      -1.0959      1.00000
    327      -0.7621      1.00000
    328       0.2962      1.00000
    329       0.5945      0.00000
    330       1.1182      0.00000
    331       1.3656      0.00000
    332       1.9721      0.00000
    333       2.1556      0.00000
    334       2.4603      0.00000
 spin component 2
 k-point     1 :       0.2300   -0.2720    0.5000
  band No.  band energies     occupation
    322      -1.5636      1.00000
    323      -1.4021      1.00000
    324      -1.2673      1.00000
    325      -0.7728      1.00000
    326      -0.6338      1.00000
    327       0.2956      1.00000
    328       0.5945      0.00000
    329       1.0835      0.00000
    330       1.3653      0.00000
    331       1.7748      0.00000
    332       1.9758      0.00000
    333       2.1582      0.00000
```

The mean potential at the atoms differs from the perfect cell's so that −0.061 eV is added to each, and the perfect cell's highest filled level, 0.060 eV, is taken away. The shares are from VASP's projections on the atoms.

| Spin | Band | Level (eV) | Filling | Atoms spanned | Largest shares |
|---|---|---|---|---|---|
| up | 328 | 0.18 | 1.00 | 12.4 | C17 16%, C19 11%, N60 11% |
| up | 329 | 0.47 | 0.00 | 5.4 | C8 29%, C6 22%, S107 18% |
| down | 327 | 0.18 | 1.00 | 12.5 | C17 16%, C19 11%, N60 11% |
| down | 328 | 0.47 | 0.00 | 5.4 | C8 29%, C6 22%, S107 18% |

VASP's potentials at the atoms were these, in eV.

```
       1 -57.9884       2 -56.9006       3 -57.0518       4 -58.0689       5 -58.3727
       6 -58.2204       7 -57.5880       8 -60.3949       9 -56.9343      10 -59.1384
      11 -58.0854      12 -56.9927      13 -56.9566      14 -57.7436      15 -57.9358
      16 -57.7430      17 -57.2195      18 -59.7921      19 -56.7292      20 -57.8564
      21 -74.5095      22 -72.0522      23 -73.3219      24 -73.2534      25 -74.2807
      26 -73.3155      27 -74.5127      28 -73.2957      29 -74.5577      30 -72.8911
      31 -74.1809      32 -72.8837      33 -73.4701      34 -73.2560      35 -74.5363
      36 -73.5040      37 -73.3239      38 -73.5294      39 -73.4686      40 -72.6133
      41 -74.4118      42 -70.8636      43 -73.5688      44 -73.2396      45 -74.1656
      46 -73.0836      47 -74.4194      48 -73.0782      49 -74.5661      50 -73.0791
      51 -74.2917      52 -73.0590      53 -73.4567      54 -73.2719      55 -74.5336
      56 -73.5479      57 -73.5705      58 -73.5640      59 -73.4615      60 -71.5921
      61 -70.2108      62 -85.0289      63 -85.8339      64 -85.0412      65 -85.7867
      66 -84.7810      67 -85.0596      68 -84.5578      69 -85.6698      70 -84.4185
      71 -83.5116      72 -84.3967      73 -84.9052      74 -84.8077      75 -84.5424
      76 -84.8648      77 -84.3378      78 -85.3027      79 -86.3672      80 -85.0274
      81 -85.8727      82 -84.9026      83 -85.9036      84 -83.5919      85 -85.8709
      86 -84.8999      87 -84.9903      88 -84.2790      89 -85.8325      90 -83.9738
      91 -84.5336      92 -85.0504      93 -84.9245      94 -83.6773      95 -83.5424
      96 -84.2866      97 -85.3061      98 -86.8970      99 -83.8094     100 -85.8779
     101 -93.7647     102 -94.4790     103 -93.5857     104 -93.6800     105 -94.5552
     106 -92.4799     107 -95.3234     108 -95.6260     109 -94.7032     110 -95.8198
     111 -41.7514     112 -41.6137     113 -42.0547     114 -40.6797     115 -41.6367
     116 -42.2694     117 -63.5797     118 -63.3384     119 -63.9123     120 -63.6670
```

The point-charge model gives +0.352 eV for the images. Beyond 4.85 Å the 91 far atoms' potentials differ from the model's by −0.128 V, with a scatter of 0.269 V. So E_corr = 0.352 − (−1)(−0.128) = +0.225 eV.

E_defect − E_perfect = −1020.8218 − (−1021.2124) = 0.391 eV.

With the second sampling of k the same atoms gave this.

```
   1 F= -.10214567E+04 E0= -.10214567E+04  d E =-.738190E-17  mag=     1.0000
```

There the difference is −1021.4568 − (−1021.8253) = 0.369 eV. The error bar is √(0.022² + 0.269² + 0.015²), which is rounded to 0.27 eV.

Against the pure elements, with E_F = 0, E_f = 0.391 + (0.225) − (−8.919) + (−2.857) + (−1)(−0.027) = 6.70 ± 0.27 eV. It becomes 6.70 − (0.18) + (−2.46) = 4.07 eV when F-rich and 6.70 − (0.18) + (−2.66) = 3.86 eV when F-poor.

##### Charge −2

VASP printed this energy after each step of the relaxation, in eV, and then these last iterations.

```
   1 F= -.10171397E+04 E0= -.10171298E+04  d E =-.197506E-01
   1 F= -.10176308E+04 E0= -.10176217E+04  d E =-.101763E+04
   2 F= -.10163391E+04 E0= -.10163331E+04  d E =-.101634E+04
   3 F= -.10178165E+04 E0= -.10178097E+04  d E =-.101782E+04
   4 F= -.10173437E+04 E0= -.10173408E+04  d E =-.101734E+04
   5 F= -.10183156E+04 E0= -.10183095E+04  d E =-.101832E+04
   6 F= -.10188356E+04 E0= -.10188321E+04  d E =-.101884E+04
   7 F= -.10176398E+04 E0= -.10176390E+04  d E =-.101764E+04
   8 F= -.10188552E+04 E0= -.10188523E+04  d E =-.101886E+04
   9 F= -.10187539E+04 E0= -.10187515E+04  d E =-.101875E+04
  10 F= -.10192180E+04 E0= -.10192162E+04  d E =-.101922E+04
  11 F= -.10182825E+04 E0= -.10182822E+04  d E =-.101828E+04
  12 F= -.10192928E+04 E0= -.10192915E+04  d E =-.101929E+04
  13 F= -.10183031E+04 E0= -.10183031E+04  d E =-.101830E+04
  14 F= -.10195359E+04 E0= -.10195356E+04  d E =-.101954E+04
  15 F= -.10191674E+04 E0= -.10191673E+04  d E =-.101917E+04
  16 F= -.10196620E+04 E0= -.10196620E+04  d E =-.101966E+04
  17 F= -.10195085E+04 E0= -.10195081E+04  d E =-.101951E+04
  18 F= -.10198108E+04 E0= -.10198108E+04  d E =-.101981E+04
  19 F= -.10196197E+04 E0= -.10196182E+04  d E =-.101962E+04
  20 F= -.10199299E+04 E0= -.10199294E+04  d E =-.101993E+04
  21 F= -.10200497E+04 E0= -.10200483E+04  d E =-.102005E+04
  22 F= -.10196770E+04 E0= -.10196747E+04  d E =-.101968E+04
  23 F= -.10201098E+04 E0= -.10201076E+04  d E =-.102011E+04
  24 F= -.10197309E+04 E0= -.10197277E+04  d E =-.101973E+04
  25 F= -.10202270E+04 E0= -.10202247E+04  d E =-.102023E+04
  26 F= -.10200009E+04 E0= -.10199989E+04  d E =-.102000E+04
  27 F= -.10202995E+04 E0= -.10202972E+04  d E =-.102030E+04
  28 F= -.10203357E+04 E0= -.10203332E+04  d E =-.102034E+04
  29 F= -.10202444E+04 E0= -.10202414E+04  d E =-.102024E+04
  30 F= -.10204026E+04 E0= -.10203997E+04  d E =-.102040E+04
  31 F= -.10203982E+04 E0= -.10203952E+04  d E =-.102040E+04
  32 F= -.10199766E+04 E0= -.10199737E+04  d E =-.101998E+04
  33 F= -.10204561E+04 E0= -.10204537E+04  d E =-.102046E+04
  34 F= -.10203814E+04 E0= -.10203791E+04  d E =-.102038E+04
  35 F= -.10204937E+04 E0= -.10204908E+04  d E =-.102049E+04
  36 F= -.10201238E+04 E0= -.10201212E+04  d E =-.102012E+04
  37 F= -.10186137E+04 E0= -.10186106E+04  d E =-.101861E+04
  38 F= -.10200980E+04 E0= -.10200952E+04  d E =-.102010E+04
  39 F= -.10202413E+04 E0= -.10202383E+04  d E =-.102024E+04
  40 F= -.10203913E+04 E0= -.10203884E+04  d E =-.102039E+04
  41 F= -.10197787E+04 E0= -.10197759E+04  d E =-.101978E+04
  42 F= -.10205318E+04 E0= -.10205298E+04  d E =-.102053E+04
  43 F= -.10201639E+04 E0= -.10201617E+04  d E =-.102016E+04
  44 F= -.10205953E+04 E0= -.10205927E+04  d E =-.102060E+04
  45 F= -.10203311E+04 E0= -.10203282E+04  d E =-.102033E+04
  46 F= -.10205702E+04 E0= -.10205679E+04  d E =-.102057E+04
  47 F= -.10206127E+04 E0= -.10206105E+04  d E =-.102061E+04
  48 F= -.10206225E+04 E0= -.10206203E+04  d E =-.102062E+04
  49 F= -.10205806E+04 E0= -.10205780E+04  d E =-.102058E+04
  50 F= -.10189649E+04 E0= -.10189611E+04  d E =-.101896E+04
  51 F= -.10205990E+04 E0= -.10205967E+04  d E =-.102060E+04
  52 F= -.10203992E+04 E0= -.10203971E+04  d E =-.102040E+04
  53 F= -.10205533E+04 E0= -.10205508E+04  d E =-.102055E+04
  54 F= -.10206019E+04 E0= -.10205992E+04  d E =-.102060E+04
  55 F= -.10205817E+04 E0= -.10205793E+04  d E =-.102058E+04
   1 F= -.10205945E+04 E0= -.10205926E+04  d E =-.386854E-02
   1 F= -.10206247E+04 E0= -.10206210E+04  d E =-.748465E-02

       N       E                     dE             d eps       ncg     rms          rms(c)
DAV:   1    -0.102064867607E+04   -0.10206E+04   -0.14894E-02   720   0.218E-01    0.332E+00
DAV:   2    -0.102059688783E+04    0.51788E-01   -0.14592E-02   624   0.254E-01    0.140E+00
DAV:   3    -0.102061966911E+04   -0.22781E-01   -0.50338E-03   480   0.140E-01    0.603E-01
DAV:   4    -0.102062413951E+04   -0.44704E-02   -0.13426E-03   416   0.718E-02    0.331E-01
DAV:   5    -0.102062473920E+04   -0.59969E-03   -0.30223E-04   376   0.280E-02
   1 F= -.10206247E+04 E0= -.10206210E+04  d E =-.748465E-02

  free  energy   TOTEN  =     -1020.62473920 eV
  energy  without entropy=    -1020.61725455  energy(sigma->0) =    -1020.62099687
```

It started from the perfect crystal's positions, slightly shaken. In 58 steps F fell by 3.49 eV, E0 ended at −1020.6210 eV, and the largest force ended at 0.429 eV/Å. Its electrons are even in number, and this run had no unpaired spins.

Its atoms are C 1 to 20, N 21 to 61, F 62 to 100, Si 101 to 106, S 107 to 110, Ge 111 to 116 and Se 117 to 120. These are the relaxed atoms nearest to the defect, and any others that moved far.

| Atom | From the defect (Å) | Offset x, y, z (Å) | Moved (Å) |
|---|---|---|---|
| N61 (the defect's) | 0.00 | 0.00 0.00 0.00 | 0.41 |
| Si106 | 1.64 | −0.77 −0.62 −1.30 | 1.13 |
| Ge114 | 1.72 | 0.24 0.17 1.69 | 0.20 |
| F95 | 2.64 | −0.23 0.07 −2.63 | 0.18 |
| F84 | 2.73 | −0.55 −2.19 −1.53 | 0.15 |
| F99 | 2.75 | −2.36 −0.38 −1.35 | 0.14 |
| F71 | 2.83 | 1.20 1.69 1.92 | 0.18 |
| F74 | 2.84 | 2.07 1.55 −1.18 | 0.23 |
| F94 | 3.01 | 1.50 −0.85 2.47 | 0.35 |
| C16 | 3.38 | −1.04 0.64 3.15 | 0.20 |
| S109 | 3.39 | −1.22 −2.34 2.13 | 0.50 |
| F78 | 3.42 | −2.84 1.66 0.94 | 0.18 |
| F62 | 3.47 | −2.09 2.39 −1.40 | 0.04 |
| Si104 | 3.99 | 3.24 2.28 −0.47 | 0.11 |
| N42 | 4.93 | −2.23 −1.71 −4.05 | 0.58 |
| N60 | 6.51 | −1.29 −1.15 −6.27 | 0.35 |

VASP's levels round the last filled one were these, in eV.

```
 k-point     1 :       0.2300   -0.2720    0.5000
  band No.  band energies     occupation
    323      -1.2339      2.00000
    324      -1.2221      2.00000
    325      -0.5471      2.00000
    326      -0.5204      2.00000
    327      -0.3221      2.00000
    328       0.5523      1.86264
    329       0.5943      0.13736
    330       1.2531      0.00000
    331       1.3814      0.00000
    332       1.8799      0.00000
    333       2.1570      0.00000
    334       2.3431      0.00000
```

The mean potential at the atoms differs from the perfect cell's so that −0.068 eV is added to each, and the perfect cell's highest filled level, 0.060 eV, is taken away. The shares are from VASP's projections on the atoms.

| Band | Level (eV) | Filling | Atoms spanned | Largest shares |
|---|---|---|---|---|
| 328 | 0.42 | 0.93 | 9.3 | C17 19%, N60 16%, C19 12% |
| 329 | 0.47 | 0.07 | 5.5 | C8 29%, C6 22%, S107 18% |

The defect, or an ion beside it, has given up one or more of the electrons that its nominal charge would keep. The orbital that holds the electron, or part of it, spans 9.3 atoms and lies near the conduction band's edge, so the electron has gone to the band. From this start the defect doesn't localise that carrier, so this isn't counted as a charge state of its own. The carrier is taken as free, which leaves out any weaker binding.

##### Its transition levels

Of these states, that at 0 is lowest for every Fermi level in the gap.

#### The F vacancy, on site F10

##### Charge +1

VASP printed this energy after each step of the relaxation, in eV, and then these last iterations.

```
   1 F= -.10130911E+04 E0= -.10130799E+04  d E =-.224877E-01
   1 F= -.10138273E+04 E0= -.10138203E+04  d E =-.101383E+04
   2 F= -.10136073E+04 E0= -.10135994E+04  d E =-.101361E+04
   3 F= -.10139998E+04 E0= -.10139932E+04  d E =-.101400E+04
   4 F= -.10140107E+04 E0= -.10140045E+04  d E =-.101401E+04
   5 F= -.10132942E+04 E0= -.10132877E+04  d E =-.101329E+04
   6 F= -.10141318E+04 E0= -.10141254E+04  d E =-.101413E+04
   7 F= -.10140139E+04 E0= -.10140071E+04  d E =-.101401E+04
   8 F= -.10142877E+04 E0= -.10142811E+04  d E =-.101429E+04
   9 F= -.10139852E+04 E0= -.10139778E+04  d E =-.101399E+04
  10 F= -.10144220E+04 E0= -.10144150E+04  d E =-.101442E+04
  11 F= -.10138626E+04 E0= -.10138548E+04  d E =-.101386E+04
  12 F= -.10144342E+04 E0= -.10144274E+04  d E =-.101443E+04
  13 F= -.10137223E+04 E0= -.10137156E+04  d E =-.101372E+04
  14 F= -.10145103E+04 E0= -.10145031E+04  d E =-.101451E+04
  15 F= -.10142384E+04 E0= -.10142308E+04  d E =-.101424E+04
  16 F= -.10144829E+04 E0= -.10144757E+04  d E =-.101448E+04
  17 F= -.10145640E+04 E0= -.10145566E+04  d E =-.101456E+04
  18 F= -.10146045E+04 E0= -.10145970E+04  d E =-.101460E+04
  19 F= -.10144655E+04 E0= -.10144582E+04  d E =-.101447E+04
  20 F= -.10145984E+04 E0= -.10145912E+04  d E =-.101460E+04
  21 F= -.10145396E+04 E0= -.10145324E+04  d E =-.101454E+04
  22 F= -.10146168E+04 E0= -.10146096E+04  d E =-.101462E+04
  23 F= -.10145852E+04 E0= -.10145779E+04  d E =-.101459E+04
  24 F= -.10142473E+04 E0= -.10142398E+04  d E =-.101425E+04
  25 F= -.10145559E+04 E0= -.10145487E+04  d E =-.101456E+04
  26 F= -.10145900E+04 E0= -.10145826E+04  d E =-.101459E+04
  27 F= -.10146124E+04 E0= -.10146052E+04  d E =-.101461E+04
  28 F= -.10144414E+04 E0= -.10144346E+04  d E =-.101444E+04
  29 F= -.10133438E+04 E0= -.10133375E+04  d E =-.101334E+04
   1 F= -.10144611E+04 E0= -.10144582E+04  d E =-.579937E-02
   1 F= -.10146198E+04 E0= -.10146124E+04  d E =-.147573E-01

       N       E                     dE             d eps       ncg     rms          rms(c)
DAV:   1    -0.101463024626E+04   -0.10146E+04   -0.78046E-02   672   0.188E-01    0.223E+00
DAV:   2    -0.101460311214E+04    0.27134E-01   -0.38046E-02   504   0.179E-01    0.915E-01
DAV:   3    -0.101461647077E+04   -0.13359E-01   -0.41425E-03   440   0.976E-02    0.288E-01
DAV:   4    -0.101461945773E+04   -0.29870E-02   -0.93000E-04   384   0.567E-02    0.118E-01
DAV:   5    -0.101461978277E+04   -0.32505E-03   -0.19568E-04   360   0.218E-02
   1 F= -.10146198E+04 E0= -.10146124E+04  d E =-.147573E-01

  free  energy   TOTEN  =     -1014.61978277 eV
  energy  without entropy=    -1014.60502546  energy(sigma->0) =    -1014.61240411
```

It started from the perfect crystal's positions, slightly shaken. In 32 steps F fell by 1.53 eV, E0 ended at −1014.6124 eV, and the largest force ended at 0.444 eV/Å. Its electrons are even in number, and this run had no unpaired spins.

Its atoms are C 1 to 20, N 21 to 60, F 61 to 99, Si 100 to 105, S 106 to 109, Ge 110 to 115 and Se 116 to 119. These are the relaxed atoms nearest to the defect, and any others that moved far.

| Atom | From the defect (Å) | Offset x, y, z (Å) | Moved (Å) |
|---|---|---|---|
| F69 | 2.39 | −1.26 −1.28 −1.58 | 0.19 |
| Ge110 | 2.42 | −1.33 −2.02 −0.04 | 0.66 |
| F74 | 2.44 | 0.34 −2.40 0.26 | 0.16 |
| Se118 | 2.70 | −1.85 0.64 1.87 | 0.25 |
| F77 | 2.85 | 2.69 −0.08 −0.91 | 0.05 |
| C6 | 2.86 | −2.26 −1.09 1.37 | 0.22 |
| F92 | 2.97 | 0.98 −0.15 −2.80 | 0.02 |
| N58 | 3.19 | −1.71 2.45 −1.11 | 0.08 |
| Si100 | 3.21 | 2.21 0.62 −2.24 | 0.05 |
| F66 | 3.30 | 1.76 2.08 −1.86 | 0.05 |
| N56 | 3.32 | −0.89 3.11 −0.75 | 0.08 |
| F65 | 3.66 | 1.46 2.09 2.63 | 0.04 |
| Se117 | 3.69 | 1.81 −1.31 2.93 | 0.04 |
| F96 | 3.83 | −3.72 −0.12 −0.90 | 0.03 |
| S106 | 4.65 | −2.55 −3.89 −0.01 | 0.36 |

VASP's levels round the last filled one were these, in eV.

```
 k-point     1 :       0.2300   -0.2720    0.5000
  band No.  band energies     occupation
    319      -2.2724      2.00000
    320      -1.8207      2.00000
    321      -1.6636      2.00000
    322      -1.4262      2.00000
    323      -1.3415      2.00000
    324       0.0388      1.64332
    325       0.0649      0.35668
    326       0.7679      0.00000
    327       1.1808      0.00000
    328       1.6702      0.00000
    329       1.9585      0.00000
    330       2.3379      0.00000
```

The mean potential at the atoms differs from the perfect cell's so that +0.039 eV is added to each, and the perfect cell's highest filled level, 0.060 eV, is taken away. The shares are from VASP's projections on the atoms.

| Band | Level (eV) | Filling | Atoms spanned | Largest shares |
|---|---|---|---|---|
| 324 | 0.02 | 0.82 | 14.9 | C17 12%, C7 11%, C19 9% |
| 325 | 0.04 | 0.18 | 5.3 | C8 31%, C6 23%, Se118 14% |

The defect, or an ion beside it, has taken one or more electrons from the host, each of which leaves a hole. The orbital that holds the hole, or part of it, spans 14.9 atoms and lies near the valence band's edge, so the hole has gone to the band. From this start the defect doesn't localise that carrier, so this isn't counted as a charge state of its own. The carrier is taken as free, which leaves out any weaker binding.

##### Charge 0

VASP printed this energy after each step of the relaxation, in eV, and then these last iterations.

```
   1 F= -.10140652E+04 E0= -.10140652E+04  d E =-.410122E-15  mag=     1.0000
   1 F= -.10119894E+04 E0= -.10119894E+04  d E =-.101199E+04  mag=     1.0000
   2 F= -.10143689E+04 E0= -.10143689E+04  d E =-.101437E+04  mag=     1.0000
   3 F= -.10133465E+04 E0= -.10133465E+04  d E =-.101335E+04  mag=     1.0000
   4 F= -.10144202E+04 E0= -.10144202E+04  d E =-.101442E+04  mag=     1.0000
   5 F= -.10136172E+04 E0= -.10136172E+04  d E =-.101362E+04  mag=     1.0000
   6 F= -.10142773E+04 E0= -.10142773E+04  d E =-.101428E+04  mag=     1.0000
   7 F= -.10145483E+04 E0= -.10145483E+04  d E =-.101455E+04  mag=     1.0000
   8 F= -.10146076E+04 E0= -.10146076E+04  d E =-.101461E+04  mag=     1.0000
   9 F= -.10144364E+04 E0= -.10144364E+04  d E =-.101444E+04  mag=     1.0000
  10 F= -.10146367E+04 E0= -.10146367E+04  d E =-.101464E+04  mag=     1.0000
  11 F= -.10145896E+04 E0= -.10145896E+04  d E =-.101459E+04  mag=     1.0000
  12 F= -.10146800E+04 E0= -.10146800E+04  d E =-.101468E+04  mag=     1.0000
  13 F= -.10145712E+04 E0= -.10145712E+04  d E =-.101457E+04  mag=     1.0000
  14 F= -.10146823E+04 E0= -.10146823E+04  d E =-.101468E+04  mag=     1.0000
  15 F= -.10145948E+04 E0= -.10145948E+04  d E =-.101459E+04  mag=     1.0000
  16 F= -.10146893E+04 E0= -.10146893E+04  d E =-.101469E+04  mag=     1.0000
  17 F= -.10146148E+04 E0= -.10146148E+04  d E =-.101461E+04  mag=     1.0000
  18 F= -.10147094E+04 E0= -.10147094E+04  d E =-.101471E+04  mag=     1.0000
  19 F= -.10146760E+04 E0= -.10146760E+04  d E =-.101468E+04  mag=     1.0000
  20 F= -.10147227E+04 E0= -.10147227E+04  d E =-.101472E+04  mag=     1.0000
  21 F= -.10146891E+04 E0= -.10146891E+04  d E =-.101469E+04  mag=     1.0000
  22 F= -.10147348E+04 E0= -.10147348E+04  d E =-.101473E+04  mag=     1.0000
  23 F= -.10147227E+04 E0= -.10147227E+04  d E =-.101472E+04  mag=     1.0000
  24 F= -.10147316E+04 E0= -.10147316E+04  d E =-.101473E+04  mag=     1.0000
  25 F= -.10147209E+04 E0= -.10147209E+04  d E =-.101472E+04  mag=     1.0000
  26 F= -.10147316E+04 E0= -.10147316E+04  d E =-.101473E+04  mag=     1.0000
  27 F= -.10147064E+04 E0= -.10147064E+04  d E =-.101471E+04  mag=     1.0000
  28 F= -.10147394E+04 E0= -.10147394E+04  d E =-.101474E+04  mag=     1.0000
  29 F= -.10147082E+04 E0= -.10147082E+04  d E =-.101471E+04  mag=     1.0000
   1 F= -.10147400E+04 E0= -.10147400E+04  d E =-.227104E-15  mag=     1.0000

       N       E                     dE             d eps       ncg     rms          rms(c)
DAV:   1    -0.101473999178E+04   -0.10147E+04   -0.48260E-04   800   0.413E-02    0.139E-02
DAV:   2    -0.101474001274E+04   -0.20956E-04   -0.90356E-05   784   0.167E-02    0.169E-02
DAV:   3    -0.101474000950E+04    0.32434E-05   -0.31813E-05   752   0.848E-03
   1 F= -.10147400E+04 E0= -.10147400E+04  d E =-.227104E-15  mag=     1.0000

  free  energy   TOTEN  =     -1014.74000950 eV
  energy  without entropy=    -1014.74000950  energy(sigma->0) =    -1014.74000950
```

It has 1 electron more than the nominal charges would give. It started from PET-MAD's structure, slightly shaken. In 31 steps F fell by 0.67 eV, E0 ended at −1014.7400 eV, and the largest force ended at 0.269 eV/Å. The cell's moment is 1.00 μB.

Its atoms are C 1 to 20, N 21 to 60, F 61 to 99, Si 100 to 105, S 106 to 109, Ge 110 to 115 and Se 116 to 119. These are the relaxed atoms nearest to the defect, and any others that moved far or hold much spin, with the moments that VASP found in their spheres.

| Atom | From the defect (Å) | Offset x, y, z (Å) | Moved (Å) | Moment (μB) |
|---|---|---|---|---|
| F74 | 2.27 | 0.44 −2.22 0.20 | 0.35 | 0.01 |
| F69 | 2.29 | −1.22 −1.16 −1.55 | 0.32 | 0.01 |
| Ge110 | 2.32 | −1.27 −1.95 0.00 | 0.54 | 0.02 |
| F77 | 2.69 | 2.53 −0.04 −0.92 | 0.20 | 0.00 |
| Se118 | 2.75 | −1.83 0.71 1.93 | 0.17 | 0.05 |
| C6 | 2.81 | −2.18 −1.05 1.41 | 0.16 | 0.23 |
| F92 | 3.20 | 1.06 0.03 −3.02 | 0.32 | 0.00 |
| N58 | 3.27 | −1.75 2.53 −1.11 | 0.06 | 0.00 |
| Si100 | 3.29 | 2.26 0.70 −2.28 | 0.15 | 0.00 |
| N56 | 3.34 | −0.86 3.12 −0.81 | 0.07 | 0.00 |
| F66 | 3.47 | 1.87 2.18 −1.94 | 0.23 | 0.00 |
| Se117 | 3.69 | 1.79 −1.27 2.97 | 0.06 | 0.00 |
| F65 | 3.69 | 1.50 2.11 2.64 | 0.10 | 0.00 |
| F96 | 3.90 | −3.80 −0.18 −0.86 | 0.11 | 0.00 |
| C8 | 4.81 | −3.41 −3.14 1.29 | 0.18 | 0.28 |

VASP's levels round the last filled one were these, in eV.

```
 spin component 1
 k-point     1 :       0.2300   -0.2720    0.5000
  band No.  band energies     occupation
    320      -1.6815      1.00000
    321      -1.4581      1.00000
    322      -1.3844      1.00000
    323      -1.3187      1.00000
    324       0.0399      1.00000
    325       0.1444      1.00000
    326       0.7566      0.00000
    327       1.2775      0.00000
    328       2.0937      0.00000
    329       2.1708      0.00000
    330       2.5971      0.00000
    331       2.6134      0.00000
 spin component 2
 k-point     1 :       0.2300   -0.2720    0.5000
  band No.  band energies     occupation
    319      -2.2058      1.00000
    320      -1.6812      1.00000
    321      -1.4453      1.00000
    322      -1.3801      1.00000
    323      -1.1068      1.00000
    324       0.0400      1.00000
    325       0.7569      0.00000
    326       1.2774      0.00000
    327       1.5204      0.00000
    328       2.0971      0.00000
    329       2.1910      0.00000
    330       2.6064      0.00000
```

The mean potential at the atoms differs from the perfect cell's so that +0.006 eV is added to each, and the perfect cell's highest filled level, 0.060 eV, is taken away. The shares are from VASP's projections on the atoms.

| Spin | Band | Level (eV) | Filling | Atoms spanned | Largest shares |
|---|---|---|---|---|---|
| up | 325 | 0.09 | 1.00 | 5.5 | C8 30%, C6 21%, Se118 14% |
| up | 326 | 0.70 | 0.00 | 5.4 | C18 29%, C16 22%, S108 18% |
| down | 324 | −0.01 | 1.00 | 14.7 | C17 11%, C7 11%, C19 9% |
| down | 325 | 0.70 | 0.00 | 5.4 | C18 29%, C16 22%, S108 18% |

E_defect − E_perfect = −1014.7400 − (−1021.2124) = 6.472 eV.

With the second sampling of k the same atoms gave this.

```
   1 F= -.10153385E+04 E0= -.10153385E+04  d E =-.464805E-19  mag=     1.0000
```

There the difference is −1015.3385 − (−1021.8253) = 6.487 eV. The error bar is √(0.014² + 0.006²), which is rounded to 0.02 eV.

Against the pure elements, with E_F = 0, E_f = 6.472 + (−2.857) = 3.62 ± 0.02 eV. It becomes 3.62 + (−2.46) = 1.16 eV when F-rich and 3.62 + (−2.66) = 0.95 eV when F-poor.

##### Charge 0, another start, from the atoms of charge −1

VASP printed this energy after each step of the relaxation, in eV, and then these last iterations.

```
   1 F= -.10136875E+04 E0= -.10136849E+04  d E =-.512548E-02  mag=     0.7675
   1 F= -.10123854E+04 E0= -.10123854E+04  d E =-.101239E+04  mag=     1.0000
   2 F= -.10137957E+04 E0= -.10137957E+04  d E =-.101380E+04  mag=     1.0000
   3 F= -.10127786E+04 E0= -.10127786E+04  d E =-.101278E+04  mag=     1.0000
   4 F= -.10136635E+04 E0= -.10136635E+04  d E =-.101366E+04  mag=     1.0000
   5 F= -.10138648E+04 E0= -.10138648E+04  d E =-.101386E+04  mag=     1.0000
   6 F= -.10138804E+04 E0= -.10138804E+04  d E =-.101388E+04  mag=     1.0000
   7 F= -.10136734E+04 E0= -.10136734E+04  d E =-.101367E+04  mag=     1.0000
   8 F= -.10138038E+04 E0= -.10138038E+04  d E =-.101380E+04  mag=     1.0000
   9 F= -.10139084E+04 E0= -.10139084E+04  d E =-.101391E+04  mag=     1.0000
  10 F= -.10139296E+04 E0= -.10139296E+04  d E =-.101393E+04  mag=     1.0000
  11 F= -.10138514E+04 E0= -.10138514E+04  d E =-.101385E+04  mag=     1.0000
  12 F= -.10139287E+04 E0= -.10139287E+04  d E =-.101393E+04  mag=     1.0000
  13 F= -.10139108E+04 E0= -.10139108E+04  d E =-.101391E+04  mag=     1.0000
  14 F= -.10138512E+04 E0= -.10138512E+04  d E =-.101385E+04  mag=     1.0000
  15 F= -.10139026E+04 E0= -.10139026E+04  d E =-.101390E+04  mag=     1.0000
  16 F= -.10138402E+04 E0= -.10138402E+04  d E =-.101384E+04  mag=     1.0000
  17 F= -.10139354E+04 E0= -.10139354E+04  d E =-.101394E+04  mag=     1.0000
   1 F= -.10139359E+04 E0= -.10139359E+04  d E =-.283243E-26  mag=     1.0000
   1 F= -.10125222E+04 E0= -.10125222E+04  d E =-.119241E-11  mag=     1.0000
   1 F= -.10137604E+04 E0= -.10137604E+04  d E =-.111459E-36  mag=     1.0000
   1 F= -.10138346E+04 E0= -.10138346E+04  d E =-.242102E-24  mag=     1.0000
   1 F= -.10138702E+04 E0= -.10138702E+04  d E =-.215669E-19  mag=     1.0000
   1 F= -.10138263E+04 E0= -.10138263E+04  d E =-.840441E-33  mag=     1.0000
   1 F= -.10138829E+04 E0= -.10138829E+04  d E =-.411866E-21  mag=     1.0000
   1 F= -.10138632E+04 E0= -.10138632E+04  d E =-.162871E-30  mag=     1.0000
   1 F= -.10138631E+04 E0= -.10138631E+04  d E =-.205766E-25  mag=     1.0000
   1 F= -.10104734E+04 E0= -.10104734E+04  d E =-.101047E+04  mag=     1.0000
   2 F= -.10135860E+04 E0= -.10135860E+04  d E =-.101359E+04  mag=     1.0000
   3 F= -.10139149E+04 E0= -.10139149E+04  d E =-.101391E+04  mag=     1.0000
   4 F= -.10137491E+04 E0= -.10137491E+04  d E =-.101375E+04  mag=     1.0000
   5 F= -.10139285E+04 E0= -.10139285E+04  d E =-.101393E+04  mag=     1.0000
   6 F= -.10138368E+04 E0= -.10138368E+04  d E =-.101384E+04  mag=     1.0000
   7 F= -.10139383E+04 E0= -.10139383E+04  d E =-.101394E+04  mag=     1.0000
   8 F= -.10138970E+04 E0= -.10138970E+04  d E =-.101390E+04  mag=     1.0000
   9 F= -.10139508E+04 E0= -.10139508E+04  d E =-.101395E+04  mag=     1.0000
  10 F= -.10139301E+04 E0= -.10139301E+04  d E =-.101393E+04  mag=     1.0000
  11 F= -.10139552E+04 E0= -.10139552E+04  d E =-.101396E+04  mag=     1.0000
  12 F= -.10139370E+04 E0= -.10139370E+04  d E =-.101394E+04  mag=     1.0000
  13 F= -.10139376E+04 E0= -.10139376E+04  d E =-.101394E+04  mag=     1.0000
  14 F= -.10139012E+04 E0= -.10139012E+04  d E =-.101390E+04  mag=     1.0000
  15 F= -.10139562E+04 E0= -.10139562E+04  d E =-.101396E+04  mag=     1.0000
  16 F= -.10139294E+04 E0= -.10139294E+04  d E =-.101393E+04  mag=     1.0000
   1 F= -.10139566E+04 E0= -.10139566E+04  d E =-.178174E-23  mag=     1.0000

       N       E                     dE             d eps       ncg     rms          rms(c)
DAV:   1    -0.101395657551E+04   -0.10140E+04   -0.21563E-04   752   0.261E-02    0.849E-03
DAV:   2    -0.101395657908E+04   -0.35734E-05   -0.35759E-05   720   0.104E-02    0.967E-03
DAV:   3    -0.101395657971E+04   -0.62722E-06   -0.13153E-05   720   0.534E-03
   1 F= -.10139566E+04 E0= -.10139566E+04  d E =-.178174E-23  mag=     1.0000

  free  energy   TOTEN  =     -1013.95657971 eV
  energy  without entropy=    -1013.95657971  energy(sigma->0) =    -1013.95657971
```

It started from an earlier relaxed structure of charge −1, whose atoms had ended in other places. In 44 steps F fell by 0.27 eV, E0 ended at −1013.9566 eV, and the largest force ended at 0.243 eV/Å. The cell's moment is 1.00 μB.

Its atoms are C 1 to 20, N 21 to 60, F 61 to 99, Si 100 to 105, S 106 to 109, Ge 110 to 115 and Se 116 to 119. These are the relaxed atoms nearest to the defect, and any others that moved far or hold much spin, with the moments that VASP found in their spheres.

| Atom | From the defect (Å) | Offset x, y, z (Å) | Moved (Å) | Moment (μB) |
|---|---|---|---|---|
| Ge110 | 1.88 | −1.19 −1.43 −0.30 | 0.38 | 0.00 |
| F74 | 1.89 | 0.52 −1.81 0.13 | 0.78 | 0.00 |
| C6 | 2.67 | −1.97 −0.89 1.58 | 0.29 | 0.00 |
| F92 | 2.74 | 0.78 0.07 −2.63 | 0.37 | 0.00 |
| F77 | 2.80 | 2.64 0.22 −0.89 | 0.36 | 0.00 |
| Se118 | 2.86 | −1.67 0.85 2.16 | 0.29 | 0.00 |
| Si100 | 3.16 | 2.08 0.85 −2.22 | 0.29 | 0.00 |
| N58 | 3.37 | −1.90 2.59 −1.02 | 0.25 | 0.00 |
| N56 | 3.41 | −1.00 3.17 −0.75 | 0.15 | 0.00 |
| F66 | 3.48 | 1.71 2.34 −1.93 | 0.32 | 0.00 |
| Se117 | 3.59 | 1.74 −1.14 2.92 | 0.23 | 0.00 |
| F65 | 3.85 | 1.53 2.27 2.71 | 0.25 | 0.00 |
| C15 | 3.89 | 3.12 −1.58 1.69 | 0.21 | 0.00 |
| F69 | 3.90 | −0.81 −2.99 −2.37 | 1.76 | 0.00 |
| F96 | 4.01 | −3.95 −0.14 −0.62 | 0.36 | 0.00 |
| F81 | 4.32 | −3.11 0.39 −2.97 | 0.40 | 0.00 |
| F78 | 4.47 | 2.01 −3.64 1.64 | 0.36 | 0.00 |
| Si103 | 4.85 | −4.39 0.35 −2.05 | 0.31 | 0.00 |
| F75 | 4.91 | −0.88 −1.87 −4.46 | 0.54 | 0.00 |
| F79 | 5.01 | −3.08 −2.55 −3.02 | 0.63 | 0.00 |
| Si102 | 5.11 | −1.73 −3.01 −3.74 | 0.74 | 0.00 |
| F89 | 5.33 | 4.83 −1.32 −1.81 | 0.33 | 0.00 |
| F86 | 5.64 | −4.99 1.79 −1.94 | 0.39 | 0.00 |
| F85 | 5.97 | −4.84 2.31 2.62 | 0.32 | 0.00 |
| C9 | 8.48 | −0.52 −2.17 8.18 | 0.08 | 0.13 |
| C7 | 9.26 | −3.10 −2.19 8.45 | 0.10 | 0.17 |
| C17 | 9.31 | 3.35 −2.25 8.40 | 0.10 | 0.10 |

VASP's levels round the last filled one were these, in eV.

```
 spin component 1
 k-point     1 :       0.2300   -0.2720    0.5000
  band No.  band energies     occupation
    320      -1.9096      1.00000
    321      -1.6068      1.00000
    322      -1.2665      1.00000
    323      -0.8900      1.00000
    324      -0.6599      1.00000
    325      -0.5265      1.00000
    326       0.5131      0.00000
    327       0.9150      0.00000
    328       1.5942      0.00000
    329       2.1179      0.00000
    330       2.2373      0.00000
    331       2.3421      0.00000
 spin component 2
 k-point     1 :       0.2300   -0.2720    0.5000
  band No.  band energies     occupation
    319      -1.9938      1.00000
    320      -1.9093      1.00000
    321      -1.3464      1.00000
    322      -1.2660      1.00000
    323      -0.8893      1.00000
    324      -0.5265      1.00000
    325      -0.0291      0.00000
    326       0.6004      0.00000
    327       0.9151      0.00000
    328       1.5944      0.00000
    329       2.1373      0.00000
    330       2.2386      0.00000
```

The mean potential at the atoms differs from the perfect cell's so that +0.032 eV is added to each, and the perfect cell's highest filled level, 0.060 eV, is taken away. The shares are from VASP's projections on the atoms.

| Spin | Band | Level (eV) | Filling | Atoms spanned | Largest shares |
|---|---|---|---|---|---|
| up | 325 | −0.55 | 1.00 | 4.2 | Ge110 44%, C6 15%, F74 11% |
| up | 326 | 0.49 | 0.00 | 12.4 | C11 13%, C1 13%, C13 10% |
| down | 324 | −0.55 | 1.00 | 4.2 | Ge110 44%, C6 15%, F74 11% |
| down | 325 | −0.06 | 0.00 | 12.9 | C7 15%, N40 12%, C9 9% |
| down | 326 | 0.57 | 0.00 | 14.4 | S107 11%, C1 10%, S109 9% |

The defect, or an ion beside it, has taken one or more electrons from the host, each of which leaves a hole. The orbital that holds the hole, or part of it, spans 12.9 atoms and lies near the valence band's edge, so the hole has gone to the band. Another start for this charge left no carrier in a band, and that one counts as the defect's own state. Its cell's energy is 0.78 eV lower than this.

##### Charge −1

VASP printed this energy after each step of the relaxation, in eV, and then these last iterations.

```
   1 F= -.10117658E+04 E0= -.10117556E+04  d E =-.203568E-01
   1 F= -.10117158E+04 E0= -.10117079E+04  d E =-.101172E+04
   2 F= -.10120768E+04 E0= -.10120698E+04  d E =-.101208E+04
   1 F= -.10123958E+04 E0= -.10123958E+04  d E =-.111519E-24
   1 F= -.10120902E+04 E0= -.10120902E+04  d E =-.134696E-42
   1 F= -.10126119E+04 E0= -.10126119E+04  d E =-.750013E-12
   1 F= -.10127807E+04 E0= -.10127807E+04  d E =-.107615E-20
   1 F= -.10129752E+04 E0= -.10129752E+04  d E =-.702805E-13
   1 F= -.10128004E+04 E0= -.10128004E+04  d E =-.217229E-13
   1 F= -.10131282E+04 E0= -.10131282E+04  d E =-.701058E-26
   1 F= -.10126890E+04 E0= -.10126890E+04  d E =-.376919E-11
   1 F= -.10133289E+04 E0= -.10133289E+04  d E =-.107368E-32
   1 F= -.10133950E+04 E0= -.10133950E+04  d E =-.130233E-25
   1 F= -.10128807E+04 E0= -.10128807E+04  d E =-.102553E-29
   1 F= -.10134902E+04 E0= -.10134902E+04  d E =-.428903E-15
   1 F= -.10128978E+04 E0= -.10128978E+04  d E =-.555325E-29
   1 F= -.10135634E+04 E0= -.10135634E+04  d E =-.308967E-23
   1 F= -.10135812E+04 E0= -.10135812E+04  d E =-.110288E-20
   1 F= -.10134543E+04 E0= -.10134543E+04  d E =-.597037E-27
   1 F= -.10136107E+04 E0= -.10136107E+04  d E =-.823666E-26
   1 F= -.10134531E+04 E0= -.10134531E+04  d E =-.175956E-12
   1 F= -.10136502E+04 E0= -.10136502E+04  d E =-.244179E-28
   1 F= -.10136730E+04 E0= -.10136730E+04  d E =-.262802E-19
   1 F= -.10136105E+04 E0= -.10136105E+04  d E =-.415335E-12
   1 F= -.10136935E+04 E0= -.10136935E+04  d E =-.996744E-35
   1 F= -.10136996E+04 E0= -.10136996E+04  d E =-.220602E-12
   1 F= -.10136735E+04 E0= -.10136735E+04  d E =-.106278E-28
   1 F= -.10137115E+04 E0= -.10137115E+04  d E =-.804070E-17
   1 F= -.10137162E+04 E0= -.10137162E+04  d E =-.971080E-29
   1 F= -.10137010E+04 E0= -.10137010E+04  d E =-.134258E-28
   1 F= -.10137207E+04 E0= -.10137207E+04  d E =-.110532E-20
   1 F= -.10136642E+04 E0= -.10136642E+04  d E =-.146581E-20
   1 F= -.10137399E+04 E0= -.10137399E+04  d E =-.103486E-22
   1 F= -.10137540E+04 E0= -.10137540E+04  d E =-.398655E-23
   1 F= -.10137405E+04 E0= -.10137405E+04  d E =-.119617E-27
   1 F= -.10137602E+04 E0= -.10137602E+04  d E =-.247752E-18
   1 F= -.10137127E+04 E0= -.10137127E+04  d E =-.395400E-24
   1 F= -.10137709E+04 E0= -.10137709E+04  d E =-.105131E-14
   1 F= -.10137805E+04 E0= -.10137805E+04  d E =-.608096E-23
   1 F= -.10137701E+04 E0= -.10137701E+04  d E =-.644021E-25
   1 F= -.10137834E+04 E0= -.10137834E+04  d E =-.359167E-23
   1 F= -.10137629E+04 E0= -.10137629E+04  d E =-.397334E-26
   1 F= -.10137902E+04 E0= -.10137902E+04  d E =-.943610E-27
   1 F= -.10137981E+04 E0= -.10137981E+04  d E =-.153828E-21
   1 F= -.10137870E+04 E0= -.10137870E+04  d E =-.110404E-36
   1 F= -.10138038E+04 E0= -.10138038E+04  d E =-.145570E-34
   1 F= -.10137739E+04 E0= -.10137739E+04  d E =-.136947E-22
   1 F= -.10138104E+04 E0= -.10138104E+04  d E =-.205609E-32
   1 F= -.10138148E+04 E0= -.10138148E+04  d E =-.446382E-29
   1 F= -.10138092E+04 E0= -.10138092E+04  d E =-.564977E-30
   1 F= -.10138172E+04 E0= -.10138172E+04  d E =-.231599E-29
   1 F= -.10138042E+04 E0= -.10138042E+04  d E =-.864035E-25
   1 F= -.10138215E+04 E0= -.10138215E+04  d E =-.152600E-24
   1 F= -.10137918E+04 E0= -.10137918E+04  d E =-.127200E-29
   1 F= -.10138229E+04 E0= -.10138229E+04  d E =-.168674E-26
   1 F= -.10138210E+04 E0= -.10138210E+04  d E =-.175109E-20
   1 F= -.10138234E+04 E0= -.10138234E+04  d E =-.354827E-21
   1 F= -.10138156E+04 E0= -.10138156E+04  d E =-.257589E-28
   1 F= -.10138242E+04 E0= -.10138242E+04  d E =-.300395E-24
   1 F= -.10138061E+04 E0= -.10138061E+04  d E =-.156470E-25
   1 F= -.10138240E+04 E0= -.10138240E+04  d E =-.202102E-22

       N       E                     dE             d eps       ncg     rms          rms(c)
...
DAV:   5    -0.101384033094E+04    0.48791E-01   -0.21711E-01   808   0.120E+00    0.808E-01
DAV:   6    -0.101383224609E+04    0.80848E-02   -0.50575E-02   720   0.548E-01    0.459E-01
DAV:   7    -0.101382684176E+04    0.54043E-02   -0.75651E-03   864   0.327E-01    0.208E-01
DAV:   8    -0.101382478068E+04    0.20611E-02   -0.74694E-03   896   0.296E-01    0.924E-02
DAV:   9    -0.101382418614E+04    0.59454E-03   -0.30627E-03   776   0.190E-01    0.741E-02
DAV:  10    -0.101382397424E+04    0.21190E-03   -0.66046E-04   488   0.986E-02
   1 F= -.10138240E+04 E0= -.10138240E+04  d E =-.202102E-22

  free  energy   TOTEN  =     -1013.82397424 eV
  energy  without entropy=    -1013.82397424  energy(sigma->0) =    -1013.82397424
```

It has 2 electrons more than the nominal charges would give. It started from the perfect crystal's positions, slightly shaken. In 61 steps F fell by 2.06 eV, E0 ended at −1013.8240 eV, and the largest force ended at 0.458 eV/Å. Its electrons are even in number, and this run had no unpaired spins.

Its atoms are C 1 to 20, N 21 to 60, F 61 to 99, Si 100 to 105, S 106 to 109, Ge 110 to 115 and Se 116 to 119. These are the relaxed atoms nearest to the defect, and any others that moved far.

| Atom | From the defect (Å) | Offset x, y, z (Å) | Moved (Å) |
|---|---|---|---|
| Ge110 | 1.89 | −1.19 −1.43 −0.37 | 0.42 |
| F74 | 1.92 | 0.51 −1.84 0.08 | 0.76 |
| C6 | 2.65 | −1.96 −0.89 1.55 | 0.28 |
| F92 | 2.79 | 0.79 0.08 −2.67 | 0.35 |
| F77 | 2.80 | 2.64 0.18 −0.91 | 0.32 |
| Se118 | 2.85 | −1.66 0.83 2.16 | 0.30 |
| Si100 | 3.18 | 2.09 0.84 −2.24 | 0.27 |
| N58 | 3.32 | −1.87 2.56 −0.99 | 0.22 |
| N56 | 3.41 | −0.98 3.18 −0.75 | 0.13 |
| F66 | 3.44 | 1.71 2.32 −1.89 | 0.28 |
| Se117 | 3.58 | 1.71 −1.15 2.93 | 0.23 |
| F65 | 3.81 | 1.50 2.24 2.69 | 0.20 |
| F69 | 3.83 | −0.87 −2.89 −2.36 | 1.66 |
| C15 | 3.88 | 3.11 −1.58 1.70 | 0.22 |
| F96 | 4.02 | −3.95 −0.25 −0.68 | 0.34 |
| F81 | 4.31 | −3.08 0.46 −2.97 | 0.35 |
| F78 | 4.46 | 2.02 −3.64 1.62 | 0.36 |
| F75 | 4.89 | −0.84 −1.84 −4.45 | 0.55 |
| F79 | 4.96 | −3.09 −2.43 −3.02 | 0.55 |
| Si102 | 5.12 | −1.78 −2.95 −3.79 | 0.65 |
| N36 | 5.25 | 0.76 −5.12 −0.91 | 0.33 |
| F89 | 5.34 | 4.87 −1.28 −1.80 | 0.31 |
| F85 | 5.93 | −4.81 2.30 2.60 | 0.32 |
| F63 | 6.13 | −1.50 −4.54 −3.83 | 0.91 |

VASP's levels round the last filled one were these, in eV.

```
 k-point     1 :       0.2300   -0.2720    0.5000
  band No.  band energies     occupation
    320      -1.5925      2.00000
    321      -1.4612      2.00000
    322      -1.1875      2.00000
    323      -0.8108      2.00000
    324      -0.7494      2.00000
    325       0.2716      2.00000
    326       0.5847      0.00000
    327       1.2824      0.00000
    328       1.3432      0.00000
    329       1.8993      0.00000
    330       2.1259      0.00000
    331       2.4129      0.00000
```

The mean potential at the atoms differs from the perfect cell's so that −0.045 eV is added to each, and the perfect cell's highest filled level, 0.060 eV, is taken away. The shares are from VASP's projections on the atoms.

| Band | Level (eV) | Filling | Atoms spanned | Largest shares |
|---|---|---|---|---|
| 325 | 0.17 | 1.00 | 12.7 | C7 16%, C9 11%, N40 10% |
| 326 | 0.48 | 0.00 | 5.3 | C18 29%, C16 22%, S108 18% |

VASP's potentials at the atoms were these, in eV.

```
       1 -58.0923       2 -57.0033       3 -56.9504       4 -57.7933       5 -57.6744
       6 -57.1874       7 -57.2467       8 -59.6981       9 -56.7364      10 -57.9361
      11 -58.0118      12 -56.9413      13 -57.0618      14 -58.0796      15 -58.3933
      16 -58.2439      17 -57.6047      18 -60.4202      19 -56.9392      20 -59.1602
      21 -74.3862      22 -70.8912      23 -73.5734      24 -73.3261      25 -74.1768
      26 -73.1075      27 -74.3990      28 -73.0996      29 -74.6153      30 -73.0946
      31 -74.2708      32 -73.0781      33 -73.4879      34 -73.3034      35 -74.5799
      36 -73.5489      37 -73.5741      38 -73.5700      39 -73.4966      40 -71.6857
      41 -74.5052      42 -72.0723      43 -73.3637      44 -73.2882      45 -74.2607
      46 -73.3879      47 -74.5034      48 -73.3766      49 -74.5003      50 -73.0818
      51 -74.1940      52 -73.0767      53 -73.4209      54 -73.3454      55 -74.4910
      56 -73.7597      57 -73.3688      58 -73.7833      59 -73.4206      60 -72.6339
      61 -85.3160      62 -85.9323      63 -83.6680      64 -85.8658      65 -84.9935
      66 -85.2783      67 -84.3924      68 -85.8136      69 -83.1877      70 -84.0108
      71 -84.5545      72 -85.1916      73 -85.0822      74 -83.4219      75 -83.5271
      76 -84.3347      77 -85.5249      78 -86.9338      79 -83.7913      80 -85.8654
      81 -85.0495      82 -85.8483      83 -85.0987      84 -85.7524      85 -84.7327
      86 -85.1627      87 -84.5028      88 -85.6917      89 -84.4340      90 -84.4453
      91 -84.8256      92 -85.2501      93 -84.4656      94 -84.9037      95 -84.3145
      96 -85.3667      97 -86.3936      98 -85.0645      99 -85.8214     100 -93.9943
     101 -94.5637     102 -92.6057     103 -93.8447     104 -94.4639     105 -93.6343
     106 -94.8554     107 -95.8312     108 -95.3239     109 -95.6544     110 -39.9693
     111 -41.6552     112 -42.3317     113 -41.7520     114 -41.6299     115 -41.9547
     116 -63.9518     117 -63.6775     118 -63.3976     119 -63.1466
```

The point-charge model gives +0.352 eV for the images. Beyond 4.85 Å the 94 far atoms' potentials differ from the model's by −0.208 V, with a scatter of 0.399 V. So E_corr = 0.352 − (−1)(−0.208) = +0.145 eV.

E_defect − E_perfect = −1013.8240 − (−1021.2124) = 7.388 eV.

With the second sampling of k the same atoms gave this.

```
   1 F= -.10144562E+04 E0= -.10144562E+04  d E =-.393873E-16
```

There the difference is −1014.4562 − (−1021.8253) = 7.369 eV. The error bar is √(0.019² + 0.399² + 0.006²), which is rounded to 0.40 eV.

Against the pure elements, with E_F = 0, E_f = 7.388 + (0.145) + (−2.857) + (−1)(−0.027) = 4.70 ± 0.40 eV. It becomes 4.70 + (−2.46) = 2.24 eV when F-rich and 4.70 + (−2.66) = 2.04 eV when F-poor.

##### Charge −1, another start, from the atoms of charge 0

VASP printed this energy after each step of the relaxation, in eV, and then these last iterations.

```
   1 F= -.10132966E+04 E0= -.10132886E+04  d E =-.160177E-01
   1 F= -.10102930E+04 E0= -.10102870E+04  d E =-.101029E+04
   2 F= -.10132162E+04 E0= -.10132136E+04  d E =-.101322E+04
   3 F= -.10133660E+04 E0= -.10133650E+04  d E =-.101337E+04
   4 F= -.10132981E+04 E0= -.10132981E+04  d E =-.101330E+04
   5 F= -.10133741E+04 E0= -.10133647E+04  d E =-.101337E+04
   6 F= -.10132979E+04 E0= -.10132909E+04  d E =-.101330E+04
   7 F= -.10134174E+04 E0= -.10134131E+04  d E =-.101342E+04
   8 F= -.10134490E+04 E0= -.10134423E+04  d E =-.101345E+04
   1 F= -.10130621E+04 E0= -.10130552E+04  d E =-.137412E-01
   1 F= -.10133567E+04 E0= -.10133497E+04  d E =-.139348E-01
   1 F= -.10133886E+04 E0= -.10133823E+04  d E =-.126430E-01
   1 F= -.10131288E+04 E0= -.10131239E+04  d E =-.980620E-02
   1 F= -.10133623E+04 E0= -.10133570E+04  d E =-.105023E-01
   1 F= -.10134142E+04 E0= -.10134089E+04  d E =-.105330E-01
   1 F= -.10134188E+04 E0= -.10134140E+04  d E =-.961463E-02
   1 F= -.10133102E+04 E0= -.10133035E+04  d E =-.133685E-01
   1 F= -.10133104E+04 E0= -.10133033E+04  d E =-.141995E-01
   1 F= -.10116009E+04 E0= -.10115957E+04  d E =-.101160E+04
   1 F= -.10129634E+04 E0= -.10129589E+04  d E =-.888140E-02
   1 F= -.10133867E+04 E0= -.10133810E+04  d E =-.114872E-01
   1 F= -.10133179E+04 E0= -.10133138E+04  d E =-.818233E-02
   1 F= -.10133958E+04 E0= -.10133904E+04  d E =-.108905E-01
   1 F= -.10132874E+04 E0= -.10132830E+04  d E =-.889700E-02
   1 F= -.10134127E+04 E0= -.10134094E+04  d E =-.660488E-02
   1 F= -.10132781E+04 E0= -.10132724E+04  d E =-.115515E-01
   1 F= -.10134097E+04 E0= -.10134052E+04  d E =-.897086E-02
   1 F= -.10133814E+04 E0= -.10133770E+04  d E =-.880694E-02
   1 F= -.10134396E+04 E0= -.10134355E+04  d E =-.819863E-02
   1 F= -.10134166E+04 E0= -.10134129E+04  d E =-.741912E-02
   1 F= -.10134499E+04 E0= -.10134464E+04  d E =-.703321E-02
   1 F= -.10134346E+04 E0= -.10134326E+04  d E =-.397184E-02
   1 F= -.10134391E+04 E0= -.10134346E+04  d E =-.892548E-02
   1 F= -.10133866E+04 E0= -.10133824E+04  d E =-.830690E-02
   1 F= -.10134546E+04 E0= -.10134508E+04  d E =-.768902E-02
   1 F= -.10134474E+04 E0= -.10134433E+04  d E =-.820358E-02
   1 F= -.10134381E+04 E0= -.10134328E+04  d E =-.105063E-01
   1 F= -.10134076E+04 E0= -.10134033E+04  d E =-.871650E-02
   1 F= -.10134545E+04 E0= -.10134503E+04  d E =-.856282E-02

       N       E                     dE             d eps       ncg     rms          rms(c)
...
DAV:  17    -0.101345323042E+04    0.13041E-01   -0.12151E-02   504   0.150E-01    0.630E-01
DAV:  18    -0.101345353444E+04   -0.30402E-03   -0.30477E-03   584   0.797E-02    0.412E-01
DAV:  19    -0.101345455048E+04   -0.10160E-02   -0.43052E-04   400   0.371E-02    0.389E-01
DAV:  20    -0.101345452756E+04    0.22915E-04   -0.82691E-03   400   0.733E-02    0.306E-01
DAV:  21    -0.101345459304E+04   -0.65480E-04   -0.33059E-03   520   0.729E-02    0.252E-01
DAV:  22    -0.101345454753E+04    0.45514E-04   -0.34334E-04   392   0.277E-02
   1 F= -.10134545E+04 E0= -.10134503E+04  d E =-.856282E-02

  free  energy   TOTEN  =     -1013.45454753 eV
  energy  without entropy=    -1013.44598471  energy(sigma->0) =    -1013.45026612
```

It started from an earlier relaxed structure of charge 0, whose atoms had ended in other places. In 39 steps F fell by 0.16 eV, E0 ended at −1013.4503 eV, and the largest force ended at 0.394 eV/Å. Its electrons are even in number, and this run had no unpaired spins.

Its atoms are C 1 to 20, N 21 to 60, F 61 to 99, Si 100 to 105, S 106 to 109, Ge 110 to 115 and Se 116 to 119. These are the relaxed atoms nearest to the defect, and any others that moved far.

| Atom | From the defect (Å) | Offset x, y, z (Å) | Moved (Å) |
|---|---|---|---|
| F74 | 2.20 | 0.47 −2.15 0.07 | 0.46 |
| Ge110 | 2.29 | −1.26 −1.91 0.01 | 0.50 |
| F69 | 2.36 | −1.29 −1.18 −1.60 | 0.27 |
| F77 | 2.66 | 2.51 0.01 −0.90 | 0.24 |
| Se118 | 2.76 | −1.76 0.70 2.01 | 0.22 |
| C6 | 2.78 | −2.08 −1.08 1.50 | 0.25 |
| F92 | 3.18 | 1.05 0.07 −3.01 | 0.33 |
| Si100 | 3.28 | 2.26 0.73 −2.27 | 0.16 |
| N58 | 3.29 | −1.81 2.52 −1.10 | 0.11 |
| N56 | 3.31 | −0.88 3.08 −0.83 | 0.12 |
| F66 | 3.51 | 1.89 2.23 −1.95 | 0.27 |
| Se117 | 3.65 | 1.80 −1.27 2.91 | 0.07 |
| F65 | 3.70 | 1.50 2.12 2.64 | 0.10 |
| F96 | 3.92 | −3.83 −0.17 −0.82 | 0.14 |
| S106 | 4.51 | −2.30 −3.87 0.18 | 0.31 |
| F93 | 6.17 | −1.33 6.02 −0.03 | 0.32 |

VASP's levels round the last filled one were these, in eV.

```
 k-point     1 :       0.2300   -0.2720    0.5000
  band No.  band energies     occupation
    320      -1.8228      2.00000
    321      -1.5385      2.00000
    322      -1.0470      2.00000
    323      -0.8237      2.00000
    324      -0.0542      2.00000
    325       1.0892      1.83660
    326       1.1286      0.16284
    327       1.1577      0.00056
    328       2.3571      0.00000
    329       2.4738      0.00000
    330       2.6384      0.00000
    331       2.6950      0.00000
```

The mean potential at the atoms differs from the perfect cell's so that −0.013 eV is added to each, and the perfect cell's highest filled level, 0.060 eV, is taken away. The shares are from VASP's projections on the atoms.

| Band | Level (eV) | Filling | Atoms spanned | Largest shares |
|---|---|---|---|---|
| 325 | 1.02 | 0.92 | 10.2 | C8 19%, C6 18%, Se118 9% |
| 326 | 1.06 | 0.08 | 14.9 | C1 11%, C11 10%, S107 10% |

The orbital that holds the electron, or part of it, spans 10.2 atoms and lies near the conduction band's edge, so the electron has gone to the band. Another start for this charge left no carrier in a band, and that one counts as the defect's own state. Its cell's energy is 0.37 eV lower than this.

##### Its transition levels

Of these states, that at 0 is lowest for every Fermi level in the gap.

#### The F interstitial, from void 3

##### Charge +1, started with one S oxidised by two

VASP printed this energy after each step of the relaxation, in eV, and then these last iterations.

```
   1 F= -.98636612E+03 E0= -.98636046E+03  d E =-.113318E-01
   1 F= -.99758728E+03 E0= -.99758131E+03  d E =-.997587E+03
   2 F= -.10092148E+04 E0= -.10092084E+04  d E =-.100921E+04
   3 F= -.10184653E+04 E0= -.10184590E+04  d E =-.101847E+04
   4 F= -.10133374E+04 E0= -.10133302E+04  d E =-.101334E+04
   5 F= -.10221810E+04 E0= -.10221742E+04  d E =-.102218E+04
   6 F= -.10229992E+04 E0= -.10229928E+04  d E =-.102300E+04
   7 F= -.10226784E+04 E0= -.10226743E+04  d E =-.102268E+04
   8 F= -.10239453E+04 E0= -.10239453E+04  d E =-.102395E+04
   9 F= -.10241579E+04 E0= -.10241577E+04  d E =-.102416E+04
  10 F= -.10247301E+04 E0= -.10247301E+04  d E =-.102473E+04
  11 F= -.10249187E+04 E0= -.10249187E+04  d E =-.102492E+04
   1 F= -.10246568E+04 E0= -.10246510E+04  d E =-.117544E-01
   1 F= -.10250172E+04 E0= -.10250158E+04  d E =-.278735E-02
   1 F= -.10244848E+04 E0= -.10244828E+04  d E =-.403900E-02
   1 F= -.10254004E+04 E0= -.10253983E+04  d E =-.413353E-02
   1 F= -.10243706E+04 E0= -.10243661E+04  d E =-.901171E-02
   1 F= -.10254747E+04 E0= -.10254735E+04  d E =-.239292E-02
   1 F= -.10249135E+04 E0= -.10249095E+04  d E =-.796411E-02
   1 F= -.10254789E+04 E0= -.10254768E+04  d E =-.424441E-02
   1 F= -.10253307E+04 E0= -.10253283E+04  d E =-.481263E-02
   1 F= -.10255202E+04 E0= -.10255171E+04  d E =-.618795E-02
   1 F= -.10254891E+04 E0= -.10254885E+04  d E =-.127514E-02
   1 F= -.10255522E+04 E0= -.10255517E+04  d E =-.101058E-02
   1 F= -.10255529E+04 E0= -.10255505E+04  d E =-.471056E-02
   1 F= -.10255570E+04 E0= -.10255554E+04  d E =-.324218E-02
   1 F= -.10255647E+04 E0= -.10255625E+04  d E =-.437633E-02
   1 F= -.10255666E+04 E0= -.10255632E+04  d E =-.680657E-02
   1 F= -.10255755E+04 E0= -.10255730E+04  d E =-.515925E-02
   1 F= -.10255676E+04 E0= -.10255660E+04  d E =-.312581E-02
   1 F= -.10256017E+04 E0= -.10256017E+04  d E =-.260311E-10
   1 F= -.10255679E+04 E0= -.10255655E+04  d E =-.488626E-02
   1 F= -.10255928E+04 E0= -.10255903E+04  d E =-.496605E-02
   1 F= -.10255832E+04 E0= -.10255813E+04  d E =-.385222E-02
   1 F= -.10256105E+04 E0= -.10256105E+04  d E =-.607894E-08
   1 F= -.10255879E+04 E0= -.10255856E+04  d E =-.454781E-02
   1 F= -.10256201E+04 E0= -.10256201E+04  d E =-.746003E-09
   1 F= -.10256006E+04 E0= -.10255978E+04  d E =-.553743E-02
   1 F= -.10256121E+04 E0= -.10256099E+04  d E =-.443327E-02
   1 F= -.10256098E+04 E0= -.10256095E+04  d E =-.657763E-03
   1 F= -.10256282E+04 E0= -.10256282E+04  d E =-.429782E-08
   1 F= -.10256022E+04 E0= -.10256008E+04  d E =-.270727E-02
   1 F= -.10256134E+04 E0= -.10256116E+04  d E =-.349055E-02
   1 F= -.10256170E+04 E0= -.10256156E+04  d E =-.286786E-02
   1 F= -.10256194E+04 E0= -.10256182E+04  d E =-.223797E-02
   1 F= -.10256383E+04 E0= -.10256383E+04  d E =-.260487E-11
   1 F= -.10256208E+04 E0= -.10256187E+04  d E =-.412030E-02
   1 F= -.10256232E+04 E0= -.10256211E+04  d E =-.423084E-02
   1 F= -.10256262E+04 E0= -.10256260E+04  d E =-.566635E-03
   1 F= -.10256421E+04 E0= -.10256421E+04  d E =-.111546E-10
   1 F= -.10256279E+04 E0= -.10256268E+04  d E =-.219900E-02
   1 F= -.10256416E+04 E0= -.10256416E+04  d E =-.417192E-11
   1 F= -.10256293E+04 E0= -.10256284E+04  d E =-.186039E-02

       N       E                     dE             d eps       ncg     rms          rms(c)
...
DAV:  11    -0.102563852907E+04    0.73218E-02   -0.30509E-03   736   0.240E-01    0.291E-01
DAV:  12    -0.102563593264E+04    0.25964E-02   -0.25277E-03   672   0.124E-01    0.265E-01
DAV:  13    -0.102563562359E+04    0.30905E-03   -0.22729E-04   392   0.354E-02    0.261E-01
DAV:  14    -0.102563138279E+04    0.42408E-02   -0.25476E-03   464   0.141E-01    0.215E-01
DAV:  15    -0.102562953220E+04    0.18506E-02   -0.30021E-03   624   0.101E-01    0.140E-01
DAV:  16    -0.102562929876E+04    0.23343E-03   -0.77492E-04   416   0.587E-02
   1 F= -.10256293E+04 E0= -.10256284E+04  d E =-.186039E-02

  free  energy   TOTEN  =     -1025.62929876 eV
  energy  without entropy=    -1025.62743837  energy(sigma->0) =    -1025.62836857
```

It started from the atoms of charge −1, with that cation's neighbours drawn in. In 53 steps F fell by 39.26 eV, E0 ended at −1025.6284 eV, and the largest force ended at 0.316 eV/Å. Its electrons are even in number, and this run had no unpaired spins.

Its atoms are C 1 to 20, N 21 to 60, F 61 to 101, Si 102 to 107, S 108 to 111, Ge 112 to 117 and Se 118 to 121. These are the relaxed atoms nearest to the defect, and any others that moved far.

| Atom | From the defect (Å) | Offset x, y, z (Å) | Moved (Å) |
|---|---|---|---|
| F101 (the defect's) | 0.00 | 0.00 0.00 0.00 |  |
| Si106 | 1.69 | −1.12 1.22 −0.33 | 0.60 |
| F82 | 2.33 | −0.70 1.16 −1.89 | 0.15 |
| F88 | 2.33 | −0.33 2.18 0.76 | 0.39 |
| F84 | 2.34 | −2.32 0.24 0.17 | 0.23 |
| C9 | 2.79 | −0.39 −2.65 0.78 | 0.18 |
| N39 | 3.02 | 1.95 0.07 2.30 | 0.10 |
| S109 | 3.04 | 2.20 −2.10 −0.10 | 0.22 |
| N27 | 3.06 | −0.41 −1.96 −2.32 | 0.33 |
| C1 | 3.11 | 0.97 −2.79 0.96 | 0.19 |
| N33 | 3.11 | 1.94 1.17 2.14 | 0.26 |
| C3 | 3.18 | −1.63 −2.63 0.76 | 0.15 |
| N43 | 3.27 | −1.21 −0.21 3.03 | 0.17 |
| F100 | 3.35 | −2.17 2.48 −0.63 | 0.54 |
| N55 | 5.90 | −1.95 3.91 −3.98 | 0.38 |
| N31 | 6.06 | 3.00 −5.02 −1.61 | 0.71 |

VASP's levels round the last filled one were these, in eV.

```
 k-point     1 :       0.2300   -0.2720    0.5000
  band No.  band energies     occupation
    326      -2.1885      2.00000
    327      -2.1813      2.00000
    328      -2.1185      2.00000
    329      -2.0391      2.00000
    330      -1.0825      2.00000
    331      -0.9707      1.97453
    332      -0.9075      0.02547
    333      -0.1407      0.00000
    334       1.1185      0.00000
    335       1.1678      0.00000
    336       1.7133      0.00000
    337       1.9789      0.00000
```

The mean potential at the atoms differs from the perfect cell's so that +0.086 eV is added to each, and the perfect cell's highest filled level, 0.060 eV, is taken away. The shares are from VASP's projections on the atoms.

| Band | Level (eV) | Filling | Atoms spanned | Largest shares |
|---|---|---|---|---|
| 331 | −0.95 | 0.99 | 6.9 | Se121 26%, Se120 20%, S108 12% |
| 332 | −0.88 | 0.01 | 14.3 | C7 13%, C17 13%, C9 10% |

The orbital that holds the hole, or part of it, spans 14.3 atoms and lies near the valence band's edge, so the hole has gone to the band. From this start the defect doesn't localise that carrier, so this isn't counted as a charge state of its own. The carrier is taken as free, which leaves out any weaker binding.

##### Charge 0, started as an atom caged in void 4

VASP printed this energy after each step of the relaxation, in eV, and then these last iterations.

```
   1 F= -.10241478E+04 E0= -.10241427E+04  d E =-.100844E-01  mag=     1.0000
   1 F= -.10242982E+04 E0= -.10242932E+04  d E =-.102430E+04  mag=     1.0000
   2 F= -.10242019E+04 E0= -.10241971E+04  d E =-.102420E+04  mag=     1.0000
   3 F= -.10244942E+04 E0= -.10244897E+04  d E =-.102449E+04  mag=     1.0000
   4 F= -.10243192E+04 E0= -.10243150E+04  d E =-.102432E+04  mag=     1.0000
   5 F= -.10247455E+04 E0= -.10247409E+04  d E =-.102475E+04  mag=     1.0000
   6 F= -.10247061E+04 E0= -.10247021E+04  d E =-.102471E+04  mag=     1.0000
   7 F= -.10247814E+04 E0= -.10247773E+04  d E =-.102478E+04  mag=     1.0000
   8 F= -.10246547E+04 E0= -.10246504E+04  d E =-.102465E+04  mag=     1.0000
   9 F= -.10248479E+04 E0= -.10248438E+04  d E =-.102485E+04  mag=     1.0000
  10 F= -.10247706E+04 E0= -.10247668E+04  d E =-.102477E+04  mag=     1.0000
  11 F= -.10249197E+04 E0= -.10249156E+04  d E =-.102492E+04  mag=     1.0000
  12 F= -.10249715E+04 E0= -.10249673E+04  d E =-.102497E+04  mag=     1.0000
  13 F= -.10250399E+04 E0= -.10250357E+04  d E =-.102504E+04  mag=     1.0000
  14 F= -.10252833E+04 E0= -.10252786E+04  d E =-.102528E+04  mag=     1.0000
  15 F= -.10254854E+04 E0= -.10254808E+04  d E =-.102549E+04  mag=     1.0000
  16 F= -.10248524E+04 E0= -.10248481E+04  d E =-.102485E+04  mag=     1.0000
  17 F= -.10257718E+04 E0= -.10257672E+04  d E =-.102577E+04  mag=     1.0000
  18 F= -.10258075E+04 E0= -.10258029E+04  d E =-.102581E+04  mag=     1.0000
  19 F= -.10246791E+04 E0= -.10246749E+04  d E =-.102468E+04  mag=     1.0000
  20 F= -.10258825E+04 E0= -.10258781E+04  d E =-.102588E+04  mag=     1.0000
  21 F= -.10251587E+04 E0= -.10251545E+04  d E =-.102516E+04  mag=     1.0000
  22 F= -.10260207E+04 E0= -.10260163E+04  d E =-.102602E+04  mag=     1.0000
  23 F= -.10259191E+04 E0= -.10259146E+04  d E =-.102592E+04  mag=     1.0000
  24 F= -.10261339E+04 E0= -.10261294E+04  d E =-.102613E+04  mag=     1.0000
  25 F= -.10261768E+04 E0= -.10261723E+04  d E =-.102618E+04  mag=     1.0000
  26 F= -.10256628E+04 E0= -.10256583E+04  d E =-.102566E+04  mag=     1.0000
  27 F= -.10262593E+04 E0= -.10262546E+04  d E =-.102626E+04  mag=     1.0000
  28 F= -.10261330E+04 E0= -.10261283E+04  d E =-.102613E+04  mag=     1.0000
  29 F= -.10262826E+04 E0= -.10262779E+04  d E =-.102628E+04  mag=     1.0000
  30 F= -.10258532E+04 E0= -.10258485E+04  d E =-.102585E+04  mag=     1.0000
  31 F= -.10263430E+04 E0= -.10263383E+04  d E =-.102634E+04  mag=     1.0000
  32 F= -.10261938E+04 E0= -.10261893E+04  d E =-.102619E+04  mag=     1.0000
  33 F= -.10263659E+04 E0= -.10263612E+04  d E =-.102637E+04  mag=     1.0000
  34 F= -.10263602E+04 E0= -.10263556E+04  d E =-.102636E+04  mag=     1.0000
  35 F= -.10261974E+04 E0= -.10261930E+04  d E =-.102620E+04  mag=     1.0000
  36 F= -.10263550E+04 E0= -.10263505E+04  d E =-.102636E+04  mag=     1.0000
  37 F= -.10263604E+04 E0= -.10263558E+04  d E =-.102636E+04  mag=     1.0000
  38 F= -.10262874E+04 E0= -.10262827E+04  d E =-.102629E+04  mag=     1.0000
  39 F= -.10264149E+04 E0= -.10264102E+04  d E =-.102641E+04  mag=     1.0000
  40 F= -.10263274E+04 E0= -.10263228E+04  d E =-.102633E+04  mag=     1.0000
  41 F= -.10264325E+04 E0= -.10264279E+04  d E =-.102643E+04  mag=     1.0000
  42 F= -.10264046E+04 E0= -.10264000E+04  d E =-.102640E+04  mag=     1.0000
  43 F= -.10264461E+04 E0= -.10264415E+04  d E =-.102645E+04  mag=     1.0000
  44 F= -.10264549E+04 E0= -.10264503E+04  d E =-.102645E+04  mag=     1.0000
  45 F= -.10264298E+04 E0= -.10264252E+04  d E =-.102643E+04  mag=     1.0000
  46 F= -.10264618E+04 E0= -.10264573E+04  d E =-.102646E+04  mag=     1.0000
  47 F= -.10264254E+04 E0= -.10264207E+04  d E =-.102643E+04  mag=     1.0000
  48 F= -.10264659E+04 E0= -.10264613E+04  d E =-.102647E+04  mag=     1.0000
  49 F= -.10264576E+04 E0= -.10264530E+04  d E =-.102646E+04  mag=     1.0000
  50 F= -.10264004E+04 E0= -.10263957E+04  d E =-.102640E+04  mag=     1.0000
   1 F= -.10264594E+04 E0= -.10264548E+04  d E =-.931115E-02  mag=     1.0000
   1 F= -.10264568E+04 E0= -.10264537E+04  d E =-.629407E-02  mag=     1.0000
   1 F= -.10260059E+04 E0= -.10260015E+04  d E =-.102601E+04  mag=     1.0000
   2 F= -.10264439E+04 E0= -.10264395E+04  d E =-.102644E+04  mag=     1.0000
   3 F= -.10264002E+04 E0= -.10263957E+04  d E =-.102640E+04  mag=     1.0000
   4 F= -.10264773E+04 E0= -.10264727E+04  d E =-.102648E+04  mag=     1.0000
   5 F= -.10264506E+04 E0= -.10264460E+04  d E =-.102645E+04  mag=     1.0000
   6 F= -.10264874E+04 E0= -.10264828E+04  d E =-.102649E+04  mag=     1.0000
   7 F= -.10264516E+04 E0= -.10264470E+04  d E =-.102645E+04  mag=     1.0000
   8 F= -.10264937E+04 E0= -.10264891E+04  d E =-.102649E+04  mag=     1.0000
   9 F= -.10264725E+04 E0= -.10264679E+04  d E =-.102647E+04  mag=     1.0000
  10 F= -.10265010E+04 E0= -.10264964E+04  d E =-.102650E+04  mag=     1.0000
  11 F= -.10265041E+04 E0= -.10264995E+04  d E =-.102650E+04  mag=     1.0000
  12 F= -.10264771E+04 E0= -.10264726E+04  d E =-.102648E+04  mag=     1.0000
  13 F= -.10265117E+04 E0= -.10265071E+04  d E =-.102651E+04  mag=     1.0000
  14 F= -.10264578E+04 E0= -.10264531E+04  d E =-.102646E+04  mag=     1.0000
  15 F= -.10265164E+04 E0= -.10265117E+04  d E =-.102652E+04  mag=     1.0000
  16 F= -.10265049E+04 E0= -.10265002E+04  d E =-.102650E+04  mag=     1.0000
  17 F= -.10264818E+04 E0= -.10264773E+04  d E =-.102648E+04  mag=     1.0000
  18 F= -.10265165E+04 E0= -.10265118E+04  d E =-.102652E+04  mag=     1.0000
  19 F= -.10264743E+04 E0= -.10264698E+04  d E =-.102647E+04  mag=     1.0000
  20 F= -.10265216E+04 E0= -.10265171E+04  d E =-.102652E+04  mag=     1.0000
  21 F= -.10264993E+04 E0= -.10264948E+04  d E =-.102650E+04  mag=     1.0000
  22 F= -.10265259E+04 E0= -.10265213E+04  d E =-.102653E+04  mag=     1.0000
  23 F= -.10264977E+04 E0= -.10264931E+04  d E =-.102650E+04  mag=     1.0000
  24 F= -.10265301E+04 E0= -.10265256E+04  d E =-.102653E+04  mag=     1.0000
  25 F= -.10265099E+04 E0= -.10265053E+04  d E =-.102651E+04  mag=     1.0000
  26 F= -.10265320E+04 E0= -.10265275E+04  d E =-.102653E+04  mag=     1.0000
  27 F= -.10264924E+04 E0= -.10264878E+04  d E =-.102649E+04  mag=     1.0000
  28 F= -.10265332E+04 E0= -.10265287E+04  d E =-.102653E+04  mag=     1.0000
  29 F= -.10265185E+04 E0= -.10265140E+04  d E =-.102652E+04  mag=     1.0000
  30 F= -.10265148E+04 E0= -.10265101E+04  d E =-.102651E+04  mag=     1.0000
  31 F= -.10264699E+04 E0= -.10264653E+04  d E =-.102647E+04  mag=     1.0000
   1 F= -.10265147E+04 E0= -.10265091E+04  d E =-.112463E-01  mag=    -0.2436
   1 F= -.10265306E+04 E0= -.10265284E+04  d E =-.436160E-02  mag=    -0.2861

       N       E                     dE             d eps       ncg     rms          rms(c)
DAV:   1    -0.102654221230E+04   -0.10265E+04   -0.36482E-02  1485   0.338E-01    0.112E+00
DAV:   2    -0.102653079195E+04    0.11420E-01   -0.55309E-03  1020   0.145E-01    0.102E+00
DAV:   3    -0.102653056962E+04    0.22233E-03   -0.41496E-04   780   0.395E-02
   1 F= -.10265306E+04 E0= -.10265284E+04  d E =-.436160E-02  mag=    -0.2861

  free  energy   TOTEN  =     -1026.53056962 eV
  energy  without entropy=    -1026.52620802  energy(sigma->0) =    -1026.52838882
```

It started from the perfect crystal's positions, slightly shaken. In 86 steps F fell by 2.38 eV, E0 ended at −1026.5284 eV, and the largest force ended at 0.455 eV/Å. The cell's moment is −0.83 μB.

Its atoms are C 1 to 20, N 21 to 60, F 61 to 101, Si 102 to 107, S 108 to 111, Ge 112 to 117 and Se 118 to 121. These are the relaxed atoms nearest to the defect, and any others that moved far or hold much spin, with the moments that VASP found in their spheres.

| Atom | From the defect (Å) | Offset x, y, z (Å) | Moved (Å) | Moment (μB) |
|---|---|---|---|---|
| F101 (the defect's) | 0.00 | 0.00 0.00 0.00 |  | 0.00 |
| Ge117 | 1.77 | 0.20 −1.41 1.04 | 0.28 | 0.00 |
| F85 | 2.55 | −1.45 −1.23 1.69 | 1.51 | 0.00 |
| F78 | 2.81 | −1.74 2.18 −0.36 | 0.05 | 0.00 |
| F92 | 2.90 | 0.92 −0.91 2.59 | 0.56 | 0.00 |
| N49 | 2.93 | 2.38 1.35 1.04 | 0.45 | 0.00 |
| Se120 | 2.97 | 2.43 −1.71 −0.06 | 0.13 | 0.03 |
| N55 | 3.15 | 1.91 2.34 0.91 | 0.16 | 0.00 |
| S110 | 3.20 | 0.11 2.39 −2.12 | 0.04 | 0.00 |
| C18 | 3.22 | −0.82 2.98 −0.92 | 0.04 | 0.00 |
| N45 | 3.24 | −0.81 1.77 2.59 | 0.10 | 0.00 |
| Se121 | 3.83 | −0.35 −3.74 0.77 | 0.17 | 0.02 |
| F97 | 3.94 | 0.48 −2.59 −2.93 | 0.03 | 0.00 |
| F86 | 3.94 | −0.49 −0.42 −3.89 | 0.02 | 0.00 |

VASP's levels round the last filled one were these, in eV.

```
 spin component 1
 k-point     1 :       0.2300   -0.2720    0.5000
  band No.  band energies     occupation
    326      -1.9915      1.00000
    327      -1.8867      1.00000
    328      -1.7935      1.00000
    329      -1.4484      1.00000
    330      -0.9911      1.00000
    331      -0.6423      1.00000
    332      -0.3618      0.08398
    333       0.5971      0.00000
    334       1.2228      0.00000
    335       1.3363      0.00000
    336       2.3251      0.00000
    337       2.3914      0.00000
 spin component 2
 k-point     1 :       0.2300   -0.2720    0.5000
  band No.  band energies     occupation
    327      -1.9178      1.00000
    328      -1.7215      1.00000
    329      -1.3878      1.00000
    330      -0.9886      1.00000
    331      -0.6891      1.00000
    332      -0.4008      0.91602
    333       0.5000      0.00000
    334       1.2233      0.00000
    335       1.4061      0.00000
    336       2.3039      0.00000
    337       2.3191      0.00000
    338       2.4443      0.00000
```

The mean potential at the atoms differs from the perfect cell's so that +0.025 eV is added to each, and the perfect cell's highest filled level, 0.060 eV, is taken away. The shares are from VASP's projections on the atoms.

| Spin | Band | Level (eV) | Filling | Atoms spanned | Largest shares |
|---|---|---|---|---|---|
| up | 331 | −0.68 | 1.00 | 5 | Se121 31%, Se120 26%, S108 15% |
| up | 332 | −0.40 | 0.08 | 15.1 | C7 11%, C17 11%, C19 8% |
| up | 333 | 0.56 | 0.00 | 13.6 | S109 11%, S111 11%, C1 10% |
| down | 332 | −0.44 | 0.92 | 5 | Se121 30%, Se120 27%, S108 15% |
| down | 333 | 0.47 | 0.00 | 12.9 | C1 12%, C11 11%, S109 11% |

The orbital that holds the hole, or part of it, spans 15.1 atoms and lies near the valence band's edge, so the hole has gone to the band. From this start the defect doesn't localise that carrier, so this isn't counted as a charge state of its own. The carrier is taken as free, which leaves out any weaker binding.

##### Charge 0, another start, started as an atom caged in void 1

VASP printed this energy after each step of the relaxation, in eV, and then these last iterations.

```
   1 F= -.10241146E+04 E0= -.10241146E+04  d E =-.149411E-13  mag=     1.0000
   1 F= -.10241906E+04 E0= -.10241906E+04  d E =-.102419E+04  mag=     1.0000
   2 F= -.10244999E+04 E0= -.10244999E+04  d E =-.102450E+04  mag=     1.0000
   3 F= -.10249020E+04 E0= -.10249020E+04  d E =-.102490E+04  mag=     1.0000
   4 F= -.10250406E+04 E0= -.10250406E+04  d E =-.102504E+04  mag=     1.0000
   5 F= -.10244925E+04 E0= -.10244925E+04  d E =-.102449E+04  mag=     1.0000
   6 F= -.10251562E+04 E0= -.10251562E+04  d E =-.102516E+04  mag=     1.0000
   7 F= -.10245799E+04 E0= -.10245799E+04  d E =-.102458E+04  mag=     1.0000
   8 F= -.10251904E+04 E0= -.10251904E+04  d E =-.102519E+04  mag=     1.0000
   9 F= -.10245145E+04 E0= -.10245145E+04  d E =-.102451E+04  mag=     1.0000
  10 F= -.10252616E+04 E0= -.10252616E+04  d E =-.102526E+04  mag=     1.0000
  11 F= -.10249370E+04 E0= -.10249370E+04  d E =-.102494E+04  mag=     1.0000
  12 F= -.10252885E+04 E0= -.10252885E+04  d E =-.102529E+04  mag=     1.0000
  13 F= -.10252609E+04 E0= -.10252609E+04  d E =-.102526E+04  mag=     1.0000
  14 F= -.10253406E+04 E0= -.10253406E+04  d E =-.102534E+04  mag=     1.0000
  15 F= -.10253673E+04 E0= -.10253673E+04  d E =-.102537E+04  mag=     1.0000
  16 F= -.10253924E+04 E0= -.10253924E+04  d E =-.102539E+04  mag=     1.0000
  17 F= -.10258307E+04 E0= -.10258307E+04  d E =-.102583E+04  mag=     1.0000
  18 F= -.10248391E+04 E0= -.10248391E+04  d E =-.102484E+04  mag=     1.0000
  19 F= -.10260236E+04 E0= -.10260236E+04  d E =-.102602E+04  mag=     1.0000
  20 F= -.10260642E+04 E0= -.10260642E+04  d E =-.102606E+04  mag=     1.0000
  21 F= -.10259019E+04 E0= -.10259019E+04  d E =-.102590E+04  mag=     1.0000
  22 F= -.10262396E+04 E0= -.10262396E+04  d E =-.102624E+04  mag=     1.0000
  23 F= -.10261918E+04 E0= -.10261918E+04  d E =-.102619E+04  mag=     1.0000
  24 F= -.10263505E+04 E0= -.10263505E+04  d E =-.102635E+04  mag=     1.0000
  25 F= -.10261686E+04 E0= -.10261686E+04  d E =-.102617E+04  mag=     1.0000
  26 F= -.10263768E+04 E0= -.10263768E+04  d E =-.102638E+04  mag=     1.0000
  27 F= -.10262154E+04 E0= -.10262154E+04  d E =-.102622E+04  mag=     1.0000
  28 F= -.10264054E+04 E0= -.10264054E+04  d E =-.102641E+04  mag=     1.0000
  29 F= -.10263984E+04 E0= -.10263984E+04  d E =-.102640E+04  mag=     1.0000
  30 F= -.10263591E+04 E0= -.10263591E+04  d E =-.102636E+04  mag=     1.0000
  31 F= -.10263669E+04 E0= -.10263669E+04  d E =-.102637E+04  mag=     1.0000
  32 F= -.10264189E+04 E0= -.10264189E+04  d E =-.102642E+04  mag=     1.0000
  33 F= -.10264243E+04 E0= -.10264243E+04  d E =-.102642E+04  mag=     1.0000
  34 F= -.10263718E+04 E0= -.10263718E+04  d E =-.102637E+04  mag=     1.0000
  35 F= -.10264215E+04 E0= -.10264215E+04  d E =-.102642E+04  mag=     1.0000
  36 F= -.10264023E+04 E0= -.10264023E+04  d E =-.102640E+04  mag=     1.0000
  37 F= -.10264094E+04 E0= -.10264094E+04  d E =-.102641E+04  mag=     1.0000
  38 F= -.10263347E+04 E0= -.10263347E+04  d E =-.102633E+04  mag=     1.0000
  39 F= -.10264321E+04 E0= -.10264321E+04  d E =-.102643E+04  mag=     1.0000
  40 F= -.10264048E+04 E0= -.10264048E+04  d E =-.102640E+04  mag=     1.0000
  41 F= -.10264439E+04 E0= -.10264439E+04  d E =-.102644E+04  mag=     1.0000
  42 F= -.10264195E+04 E0= -.10264195E+04  d E =-.102642E+04  mag=     1.0000
  43 F= -.10264532E+04 E0= -.10264532E+04  d E =-.102645E+04  mag=     1.0000
  44 F= -.10264428E+04 E0= -.10264428E+04  d E =-.102644E+04  mag=     1.0000
  45 F= -.10264482E+04 E0= -.10264482E+04  d E =-.102645E+04  mag=     1.0000
  46 F= -.10264315E+04 E0= -.10264315E+04  d E =-.102643E+04  mag=     1.0000
  47 F= -.10264497E+04 E0= -.10264497E+04  d E =-.102645E+04  mag=     1.0000
  48 F= -.10264185E+04 E0= -.10264185E+04  d E =-.102642E+04  mag=     1.0000
  49 F= -.10264578E+04 E0= -.10264578E+04  d E =-.102646E+04  mag=     1.0000
  50 F= -.10264369E+04 E0= -.10264369E+04  d E =-.102644E+04  mag=     1.0000
   1 F= -.10264581E+04 E0= -.10264581E+04  d E =-.314747E-29  mag=     1.0000

       N       E                     dE             d eps       ncg     rms          rms(c)
DAV:   1    -0.102645809520E+04   -0.10265E+04   -0.38469E-04   784   0.353E-02    0.153E-02
DAV:   2    -0.102645810301E+04   -0.78179E-05   -0.76030E-05   768   0.156E-02    0.185E-02
DAV:   3    -0.102645810144E+04    0.15787E-05   -0.26626E-05   736   0.766E-03
   1 F= -.10264581E+04 E0= -.10264581E+04  d E =-.314747E-29  mag=     1.0000

  free  energy   TOTEN  =     -1026.45810144 eV
  energy  without entropy=    -1026.45810144  energy(sigma->0) =    -1026.45810144
```

It started from the perfect crystal's positions, slightly shaken. In 52 steps F fell by 2.34 eV, E0 ended at −1026.4581 eV, and the largest force ended at 0.315 eV/Å. The cell's moment is 1.00 μB.

Its atoms are C 1 to 20, N 21 to 60, F 61 to 101, Si 102 to 107, S 108 to 111, Ge 112 to 117 and Se 118 to 121. These are the relaxed atoms nearest to the defect, and any others that moved far or hold much spin, with the moments that VASP found in their spheres.

| Atom | From the defect (Å) | Offset x, y, z (Å) | Moved (Å) | Moment (μB) |
|---|---|---|---|---|
| F101 (the defect's) | 0.00 | 0.00 0.00 0.00 |  | 0.00 |
| Si106 | 1.69 | −1.15 1.21 −0.28 | 0.62 | 0.00 |
| F82 | 2.32 | −0.80 1.12 −1.87 | 0.27 | 0.00 |
| F88 | 2.33 | −0.34 2.17 0.78 | 0.19 | 0.00 |
| F84 | 2.34 | −2.31 0.23 0.29 | 0.26 | 0.00 |
| C9 | 2.92 | −0.47 −2.70 1.01 | 0.13 | 0.09 |
| S109 | 3.01 | 2.12 −2.12 0.17 | 0.18 | 0.00 |
| N27 | 3.04 | −0.69 −1.84 −2.32 | 0.13 | 0.00 |
| N39 | 3.12 | 1.78 0.05 2.56 | 0.07 | 0.00 |
| N33 | 3.18 | 1.77 1.15 2.38 | 0.23 | 0.00 |
| C1 | 3.20 | 0.90 −2.83 1.19 | 0.14 | 0.01 |
| N21 | 3.29 | −1.71 −2.05 −1.93 | 0.10 | 0.00 |
| C3 | 3.32 | −1.70 −2.67 1.01 | 0.09 | 0.00 |
| F100 | 3.34 | −2.21 2.45 −0.57 | 0.52 | 0.00 |
| C7 | 4.32 | −3.06 −2.80 1.19 | 0.06 | 0.11 |
| C17 | 4.53 | 3.39 −2.77 1.16 | 0.10 | 0.10 |

VASP's levels round the last filled one were these, in eV.

```
 spin component 1
 k-point     1 :       0.2300   -0.2720    0.5000
  band No.  band energies     occupation
    327      -2.2171      1.00000
    328      -2.1639      1.00000
    329      -1.8873      1.00000
    330      -1.2986      1.00000
    331      -1.1369      1.00000
    332      -0.6690      1.00000
    333       0.5022      0.00000
    334       0.8634      0.00000
    335       0.9538      0.00000
    336       2.2513      0.00000
    337       2.3288      0.00000
    338       2.3953      0.00000
 spin component 2
 k-point     1 :       0.2300   -0.2720    0.5000
  band No.  band energies     occupation
    326      -2.3360      1.00000
    327      -2.2146      1.00000
    328      -2.0550      1.00000
    329      -1.7107      1.00000
    330      -1.2980      1.00000
    331      -1.1366      1.00000
    332      -0.1526      0.00000
    333       0.6780      0.00000
    334       0.8637      0.00000
    335       0.9540      0.00000
    336       2.2523      0.00000
    337       2.3548      0.00000
```

The mean potential at the atoms differs from the perfect cell's so that +0.023 eV is added to each, and the perfect cell's highest filled level, 0.060 eV, is taken away. The shares are from VASP's projections on the atoms.

| Spin | Band | Level (eV) | Filling | Atoms spanned | Largest shares |
|---|---|---|---|---|---|
| up | 332 | −0.71 | 1.00 | 14 | C7 13%, C17 13%, C9 10% |
| up | 333 | 0.47 | 0.00 | 12.8 | S109 11%, C1 11%, S111 11% |
| down | 331 | −1.17 | 1.00 | 5.5 | Se121 30%, Se120 22%, S108 13% |
| down | 332 | −0.19 | 0.00 | 15.2 | C7 10%, C17 10%, C9 9% |

The orbital that holds the hole, or part of it, spans 15.2 atoms and lies near the valence band's edge, so the hole has gone to the band. From this start the defect doesn't localise that carrier, so this isn't counted as a charge state of its own. The carrier is taken as free, which leaves out any weaker binding.

Another start, started as an atom caged in void 3, ended at nearly the same energy.

```
1 F= -.10264441E+04 E0= -.10264441E+04  d E =-.692149E-28  mag=     1.0000
```

##### Charge 0, another start

VASP printed this energy after each step of the relaxation, in eV, and then these last iterations.

```
   1 F= -.10244528E+04 E0= -.10244528E+04  d E =-.122849E-13  mag=     1.0000
   1 F= -.10252241E+04 E0= -.10252241E+04  d E =-.102522E+04  mag=     1.0000
   2 F= -.10240203E+04 E0= -.10240203E+04  d E =-.102402E+04  mag=     1.0000
   3 F= -.10258608E+04 E0= -.10258608E+04  d E =-.102586E+04  mag=     1.0000
   4 F= -.10240191E+04 E0= -.10240191E+04  d E =-.102402E+04  mag=     1.0000
   5 F= -.10260508E+04 E0= -.10260508E+04  d E =-.102605E+04  mag=     1.0000
   6 F= -.10252313E+04 E0= -.10252313E+04  d E =-.102523E+04  mag=     1.0000
   7 F= -.10261905E+04 E0= -.10261905E+04  d E =-.102619E+04  mag=     1.0000
   8 F= -.10254343E+04 E0= -.10254343E+04  d E =-.102543E+04  mag=     1.0000
   9 F= -.10262081E+04 E0= -.10262081E+04  d E =-.102621E+04  mag=     1.0000
  10 F= -.10259618E+04 E0= -.10259618E+04  d E =-.102596E+04  mag=     1.0000
  11 F= -.10263265E+04 E0= -.10263265E+04  d E =-.102633E+04  mag=     1.0000
  12 F= -.10258971E+04 E0= -.10258971E+04  d E =-.102590E+04  mag=     1.0000
  13 F= -.10263655E+04 E0= -.10263655E+04  d E =-.102637E+04  mag=     1.0000
  14 F= -.10262105E+04 E0= -.10262105E+04  d E =-.102621E+04  mag=     1.0000
  15 F= -.10264114E+04 E0= -.10264114E+04  d E =-.102641E+04  mag=     1.0000
  16 F= -.10262321E+04 E0= -.10262321E+04  d E =-.102623E+04  mag=     1.0000
  17 F= -.10264114E+04 E0= -.10264114E+04  d E =-.102641E+04  mag=     1.0000
  18 F= -.10263971E+04 E0= -.10263971E+04  d E =-.102640E+04  mag=     1.0000
  19 F= -.10263430E+04 E0= -.10263430E+04  d E =-.102634E+04  mag=     1.0000
  20 F= -.10264215E+04 E0= -.10264215E+04  d E =-.102642E+04  mag=     1.0000
  21 F= -.10263749E+04 E0= -.10263749E+04  d E =-.102637E+04  mag=     1.0000
  22 F= -.10264396E+04 E0= -.10264396E+04  d E =-.102644E+04  mag=     1.0000
  23 F= -.10264304E+04 E0= -.10264304E+04  d E =-.102643E+04  mag=     1.0000
  24 F= -.10264127E+04 E0= -.10264127E+04  d E =-.102641E+04  mag=     1.0000
  25 F= -.10264045E+04 E0= -.10264045E+04  d E =-.102640E+04  mag=     1.0000
  26 F= -.10263598E+04 E0= -.10263598E+04  d E =-.102636E+04  mag=     1.0000
  27 F= -.10264319E+04 E0= -.10264319E+04  d E =-.102643E+04  mag=     1.0000
  28 F= -.10264349E+04 E0= -.10264349E+04  d E =-.102643E+04  mag=     1.0000
  29 F= -.10264136E+04 E0= -.10264136E+04  d E =-.102641E+04  mag=     1.0000
   1 F= -.10264353E+04 E0= -.10264353E+04  d E =-.970391E-33  mag=     1.0000

       N       E                     dE             d eps       ncg     rms          rms(c)
DAV:   1    -0.102643528684E+04   -0.10264E+04   -0.28888E-04   784   0.317E-02    0.994E-03
DAV:   2    -0.102643529957E+04   -0.12729E-04   -0.57893E-05   736   0.134E-02    0.126E-02
DAV:   3    -0.102643529997E+04   -0.40459E-06   -0.20594E-05   736   0.671E-03
   1 F= -.10264353E+04 E0= -.10264353E+04  d E =-.970391E-33  mag=     1.0000

  free  energy   TOTEN  =     -1026.43529997 eV
  energy  without entropy=    -1026.43529997  energy(sigma->0) =    -1026.43529997
```

It started from PET-MAD's structure, with the bonds round one or two ions bent to hold the extra charge, slightly shaken. In 31 steps F fell by 1.98 eV, E0 ended at −1026.4353 eV, and the largest force ended at 0.876 eV/Å. The cell's moment is 1.00 μB.

Its atoms are C 1 to 20, N 21 to 60, F 61 to 101, Si 102 to 107, S 108 to 111, Ge 112 to 117 and Se 118 to 121. These are the relaxed atoms nearest to the defect, and any others that moved far or hold much spin, with the moments that VASP found in their spheres.

| Atom | From the defect (Å) | Offset x, y, z (Å) | Moved (Å) | Moment (μB) |
|---|---|---|---|---|
| F101 (the defect's) | 0.00 | 0.00 0.00 0.00 |  | 0.00 |
| Si106 | 1.69 | −1.16 1.21 −0.26 | 0.57 | 0.00 |
| F88 | 2.32 | −0.32 2.16 0.78 | 0.22 | 0.00 |
| F82 | 2.32 | −0.81 1.14 −1.85 | 0.20 | 0.00 |
| F84 | 2.35 | −2.32 0.23 0.30 | 0.21 | 0.00 |
| C9 | 2.94 | −0.41 −2.74 0.98 | 0.12 | 0.09 |
| N27 | 3.02 | −0.58 −1.80 −2.35 | 0.06 | 0.00 |
| N39 | 3.08 | 1.82 0.05 2.49 | 0.04 | 0.00 |
| S109 | 3.08 | 2.17 −2.18 0.14 | 0.15 | 0.00 |
| N33 | 3.14 | 1.86 1.14 2.26 | 0.17 | 0.00 |
| C1 | 3.25 | 0.96 −2.88 1.16 | 0.11 | 0.02 |
| N21 | 3.28 | −1.60 −2.05 −1.99 | 0.06 | 0.00 |
| C3 | 3.31 | −1.64 −2.71 0.98 | 0.08 | 0.00 |
| F100 | 3.34 | −2.22 2.45 −0.51 | 0.50 | 0.00 |
| C7 | 4.28 | −3.00 −2.83 1.15 | 0.05 | 0.11 |
| C17 | 4.60 | 3.46 −2.82 1.12 | 0.08 | 0.10 |

VASP's levels round the last filled one were these, in eV.

```
 spin component 1
 k-point     1 :       0.2300   -0.2720    0.5000
  band No.  band energies     occupation
    327      -2.2058      1.00000
    328      -2.1586      1.00000
    329      -1.8920      1.00000
    330      -1.3020      1.00000
    331      -1.1426      1.00000
    332      -0.6770      1.00000
    333       0.5069      0.00000
    334       0.8856      0.00000
    335       0.9424      0.00000
    336       2.2318      0.00000
    337       2.3358      0.00000
    338       2.4086      0.00000
 spin component 2
 k-point     1 :       0.2300   -0.2720    0.5000
  band No.  band energies     occupation
    326      -2.3335      1.00000
    327      -2.2031      1.00000
    328      -2.0502      1.00000
    329      -1.7185      1.00000
    330      -1.3015      1.00000
    331      -1.1423      1.00000
    332      -0.1592      0.00000
    333       0.6836      0.00000
    334       0.8859      0.00000
    335       0.9426      0.00000
    336       2.2324      0.00000
    337       2.3606      0.00000
```

The mean potential at the atoms differs from the perfect cell's so that +0.023 eV is added to each, and the perfect cell's highest filled level, 0.060 eV, is taken away. The shares are from VASP's projections on the atoms.

| Spin | Band | Level (eV) | Filling | Atoms spanned | Largest shares |
|---|---|---|---|---|---|
| up | 332 | −0.71 | 1.00 | 13.9 | C7 13%, C17 13%, C9 10% |
| up | 333 | 0.47 | 0.00 | 12.8 | S109 12%, C1 11%, S111 11% |
| down | 331 | −1.18 | 1.00 | 5.6 | Se121 31%, Se120 22%, S108 13% |
| down | 332 | −0.20 | 0.00 | 15.2 | C7 11%, C17 10%, C9 9% |

The orbital that holds the hole, or part of it, spans 15.2 atoms and lies near the valence band's edge, so the hole has gone to the band. From this start the defect doesn't localise that carrier, so this isn't counted as a charge state of its own. The carrier is taken as free, which leaves out any weaker binding.

##### Charge −1

VASP printed this energy after each step of the relaxation, in eV, and then these last iterations.

```
   1 F= -.10255087E+04 E0= -.10255083E+04  d E =-.820171E-03
   1 F= -.10248250E+04 E0= -.10248250E+04  d E =-.102483E+04
   2 F= -.10258496E+04 E0= -.10258496E+04  d E =-.102585E+04
   3 F= -.10254176E+04 E0= -.10254176E+04  d E =-.102542E+04
   4 F= -.10261259E+04 E0= -.10261259E+04  d E =-.102613E+04
   5 F= -.10251672E+04 E0= -.10251672E+04  d E =-.102517E+04
   6 F= -.10262239E+04 E0= -.10262239E+04  d E =-.102622E+04
   7 F= -.10260278E+04 E0= -.10260278E+04  d E =-.102603E+04
   8 F= -.10262900E+04 E0= -.10262900E+04  d E =-.102629E+04
   9 F= -.10262643E+04 E0= -.10262643E+04  d E =-.102626E+04
  10 F= -.10263441E+04 E0= -.10263441E+04  d E =-.102634E+04
  11 F= -.10261062E+04 E0= -.10261062E+04  d E =-.102611E+04
  12 F= -.10263750E+04 E0= -.10263750E+04  d E =-.102638E+04
  13 F= -.10262587E+04 E0= -.10262587E+04  d E =-.102626E+04
  14 F= -.10263798E+04 E0= -.10263798E+04  d E =-.102638E+04
  15 F= -.10263547E+04 E0= -.10263547E+04  d E =-.102635E+04
  16 F= -.10264010E+04 E0= -.10264010E+04  d E =-.102640E+04
  17 F= -.10263601E+04 E0= -.10263601E+04  d E =-.102636E+04
  18 F= -.10264136E+04 E0= -.10264136E+04  d E =-.102641E+04
  19 F= -.10263996E+04 E0= -.10263996E+04  d E =-.102640E+04
  20 F= -.10264135E+04 E0= -.10264135E+04  d E =-.102641E+04
  21 F= -.10263694E+04 E0= -.10263694E+04  d E =-.102637E+04
  22 F= -.10264100E+04 E0= -.10264100E+04  d E =-.102641E+04
  23 F= -.10264071E+04 E0= -.10264071E+04  d E =-.102641E+04
  24 F= -.10263961E+04 E0= -.10263961E+04  d E =-.102640E+04
  25 F= -.10264019E+04 E0= -.10264019E+04  d E =-.102640E+04
   1 F= -.10264019E+04 E0= -.10264019E+04  d E =-.375226E-14

       N       E                     dE             d eps       ncg     rms          rms(c)
DAV:   1    -0.102640186904E+04   -0.10264E+04   -0.43602E-04   464   0.825E-02    0.273E-02
DAV:   2    -0.102640186536E+04    0.36800E-05   -0.15801E-04   368   0.308E-02    0.179E-02
DAV:   3    -0.102640185981E+04    0.55510E-05   -0.66614E-05   368   0.233E-02    0.784E-03
DAV:   4    -0.102640186201E+04   -0.21983E-05   -0.15051E-05   368   0.110E-02
   1 F= -.10264019E+04 E0= -.10264019E+04  d E =-.375226E-14

  free  energy   TOTEN  =     -1026.40186201 eV
  energy  without entropy=    -1026.40186201  energy(sigma->0) =    -1026.40186201
```

At this charge every ion could keep its nominal one. It started from PET-MAD's structure, slightly shaken. In 27 steps F fell by 0.89 eV, E0 ended at −1026.4019 eV, and the largest force ended at 0.727 eV/Å. Its electrons are even in number, and this run had no unpaired spins.

Its atoms are C 1 to 20, N 21 to 60, F 61 to 101, Si 102 to 107, S 108 to 111, Ge 112 to 117 and Se 118 to 121. These are the relaxed atoms nearest to the defect, and any others that moved far.

| Atom | From the defect (Å) | Offset x, y, z (Å) | Moved (Å) |
|---|---|---|---|
| F101 (the defect's) | 0.00 | 0.00 0.00 0.00 |  |
| Si106 | 1.68 | −1.17 1.19 −0.22 | 0.51 |
| F82 | 2.30 | −0.88 1.07 −1.84 | 0.40 |
| F88 | 2.33 | −0.32 2.17 0.79 | 0.19 |
| F84 | 2.35 | −2.31 0.21 0.40 | 0.19 |
| N27 | 2.91 | −0.55 −1.90 −2.14 | 0.05 |
| C9 | 3.11 | −0.42 −2.85 1.17 | 0.08 |
| N33 | 3.18 | 1.80 1.06 2.40 | 0.08 |
| S109 | 3.18 | 2.17 −2.30 0.37 | 0.12 |
| N39 | 3.21 | 1.77 −0.01 2.68 | 0.06 |
| N21 | 3.22 | −1.58 −2.15 −1.80 | 0.02 |
| F100 | 3.34 | −2.24 2.41 −0.56 | 0.40 |
| C1 | 3.43 | 0.95 −2.99 1.38 | 0.09 |
| C3 | 3.45 | −1.64 −2.80 1.19 | 0.07 |

VASP's levels round the last filled one were these, in eV.

```
 k-point     1 :       0.2300   -0.2720    0.5000
  band No.  band energies     occupation
    327      -2.0786      2.00000
    328      -1.6289      2.00000
    329      -1.5020      2.00000
    330      -1.4454      2.00000
    331      -1.2487      2.00000
    332       0.2327      2.00000
    333       0.5004      0.00000
    334       0.6071      0.00000
    335       1.5147      0.00000
    336       1.9713      0.00000
    337       2.1552      0.00000
    338       2.5264      0.00000
```

The mean potential at the atoms differs from the perfect cell's so that −0.048 eV is added to each, and the perfect cell's highest filled level, 0.060 eV, is taken away. The shares are from VASP's projections on the atoms.

| Band | Level (eV) | Filling | Atoms spanned | Largest shares |
|---|---|---|---|---|
| 332 | 0.13 | 1.00 | 14.7 | C7 11%, C17 10%, C9 10% |
| 333 | 0.39 | 0.00 | 5.4 | C18 29%, C16 22%, S110 18% |
| 334 | 0.50 | 0.00 | 5.4 | C8 29%, C6 22%, S108 17% |

VASP's potentials at the atoms were these, in eV.

```
       1 -57.8953       2 -56.9523       3 -56.7550       4 -57.8526       5 -58.2754
       6 -58.1799       7 -57.3795       8 -60.3708       9 -56.6242      10 -59.1071
      11 -57.7913      12 -56.8216      13 -56.8208      14 -57.9324      15 -58.4148
      16 -58.3026      17 -57.4476      18 -60.4815      19 -56.7294      20 -59.1408
      21 -73.9084      22 -72.0144      23 -73.5566      24 -73.5074      25 -73.5832
      26 -73.5201      27 -73.9371      28 -73.5033      29 -74.6066      30 -73.4483
      31 -73.8907      32 -73.4287      33 -72.9844      34 -73.5479      35 -74.5787
      36 -73.8741      37 -73.5638      38 -73.8950      39 -72.9913      40 -72.5779
      41 -74.3148      42 -72.0494      43 -73.2797      44 -73.5287      45 -73.8835
      46 -73.4642      47 -74.3222      48 -73.4428      49 -74.2601      50 -73.4178
      51 -73.5798      52 -73.3971      53 -73.1143      54 -73.5239      55 -74.2165
      56 -73.8372      57 -73.2940      58 -73.8596      59 -73.1186      60 -72.6228
      61 -85.3346      62 -85.6554      63 -85.1700      64 -85.5633      65 -84.8782
      66 -85.4366      67 -84.5888      68 -85.5503      69 -84.4250      70 -84.0764
      71 -84.5180      72 -84.9618      73 -85.2941      74 -84.5620      75 -84.9783
      76 -84.4245      77 -85.6157      78 -86.9893      79 -85.1723      80 -85.5982
      81 -85.3237      82 -83.1256      83 -85.2126      84 -83.1191      85 -84.7082
      86 -85.4196      87 -84.2580      88 -83.1486      89 -84.5034      90 -84.0312
      91 -84.2090      92 -84.5972      93 -85.3031      94 -84.6130      95 -85.0099
      96 -84.2747      97 -85.5966      98 -86.8662      99 -85.1603     100 -82.2630
     101 -82.2434     102 -94.0936     103 -94.2830     104 -93.6465     105 -94.0792
     106 -92.0283     107 -93.6805     108 -95.2949     109 -95.6279     110 -95.3973
     111 -95.5608     112 -41.7583     113 -41.7205     114 -42.2389     115 -41.8386
     116 -41.4533     117 -42.0111     118 -63.9116     119 -63.6573     120 -63.7866
     121 -63.4420
```

The point-charge model gives +0.352 eV for the images. Beyond 4.85 Å the 93 far atoms' potentials differ from the model's by −0.023 V, with a scatter of 0.126 V. So E_corr = 0.352 − (−1)(−0.023) = +0.330 eV.

E_defect − E_perfect = −1026.4019 − (−1021.2124) = −5.189 eV.

With the second sampling of k the same atoms gave this.

```
   1 F= -.10269827E+04 E0= -.10269827E+04  d E =-.280654E-31
```

There the difference is −1026.9827 − (−1021.8253) = −5.157 eV. The error bar is √(0.032² + 0.126² + 0.018²), which is rounded to 0.13 eV.

Against the pure elements, with E_F = 0, E_f = −5.189 + (0.330) − (−2.857) + (−1)(−0.027) = −1.98 ± 0.13 eV. It becomes −1.98 − (−2.46) = 0.48 eV when F-rich and −1.98 − (−2.66) = 0.69 eV when F-poor.

##### Its transition levels

Only charge −1 counts as a state of its own, so no level is found.

#### The F-on-N antisite, on site N2

##### Charge +2

VASP printed this energy after each step of the relaxation, in eV, and then these last iterations.

```
   1 F= -.10081323E+04 E0= -.10081319E+04  d E =-.840111E-03
   1 F= -.10104478E+04 E0= -.10104478E+04  d E =-.101045E+04
   2 F= -.10115791E+04 E0= -.10115791E+04  d E =-.101158E+04
   3 F= -.10127489E+04 E0= -.10127489E+04  d E =-.101275E+04
   4 F= -.10116532E+04 E0= -.10116532E+04  d E =-.101165E+04
   5 F= -.10132183E+04 E0= -.10132183E+04  d E =-.101322E+04
   6 F= -.10133700E+04 E0= -.10133700E+04  d E =-.101337E+04
   7 F= -.10119669E+04 E0= -.10119669E+04  d E =-.101197E+04
   8 F= -.10139400E+04 E0= -.10139400E+04  d E =-.101394E+04
   9 F= -.10132878E+04 E0= -.10132878E+04  d E =-.101329E+04
  10 F= -.10140557E+04 E0= -.10140557E+04  d E =-.101406E+04
  11 F= -.10136795E+04 E0= -.10136795E+04  d E =-.101368E+04
  12 F= -.10142859E+04 E0= -.10142859E+04  d E =-.101429E+04
  13 F= -.10142369E+04 E0= -.10142369E+04  d E =-.101424E+04
  14 F= -.10144461E+04 E0= -.10144461E+04  d E =-.101445E+04
  15 F= -.10143618E+04 E0= -.10143618E+04  d E =-.101436E+04
  16 F= -.10145254E+04 E0= -.10145254E+04  d E =-.101453E+04
  17 F= -.10144579E+04 E0= -.10144579E+04  d E =-.101446E+04
  18 F= -.10145758E+04 E0= -.10145758E+04  d E =-.101458E+04
  19 F= -.10145199E+04 E0= -.10145199E+04  d E =-.101452E+04
  20 F= -.10146113E+04 E0= -.10146113E+04  d E =-.101461E+04
  21 F= -.10145287E+04 E0= -.10145287E+04  d E =-.101453E+04
  22 F= -.10146469E+04 E0= -.10146469E+04  d E =-.101465E+04
  23 F= -.10146629E+04 E0= -.10146629E+04  d E =-.101466E+04
  24 F= -.10145400E+04 E0= -.10145400E+04  d E =-.101454E+04
  25 F= -.10145909E+04 E0= -.10145909E+04  d E =-.101459E+04
  26 F= -.10146905E+04 E0= -.10146905E+04  d E =-.101469E+04
  27 F= -.10147089E+04 E0= -.10147089E+04  d E =-.101471E+04
  28 F= -.10145542E+04 E0= -.10145542E+04  d E =-.101455E+04
  29 F= -.10147211E+04 E0= -.10147211E+04  d E =-.101472E+04
  30 F= -.10147192E+04 E0= -.10147192E+04  d E =-.101472E+04
  31 F= -.10147137E+04 E0= -.10147137E+04  d E =-.101471E+04
  32 F= -.10147178E+04 E0= -.10147178E+04  d E =-.101472E+04
  33 F= -.10146836E+04 E0= -.10146836E+04  d E =-.101468E+04
  34 F= -.10147558E+04 E0= -.10147558E+04  d E =-.101476E+04
  35 F= -.10147892E+04 E0= -.10147892E+04  d E =-.101479E+04
  36 F= -.10147251E+04 E0= -.10147251E+04  d E =-.101473E+04
  37 F= -.10148030E+04 E0= -.10148030E+04  d E =-.101480E+04
  38 F= -.10148117E+04 E0= -.10148117E+04  d E =-.101481E+04
  39 F= -.10148057E+04 E0= -.10148057E+04  d E =-.101481E+04
  40 F= -.10148188E+04 E0= -.10148188E+04  d E =-.101482E+04
  41 F= -.10148040E+04 E0= -.10148040E+04  d E =-.101480E+04
  42 F= -.10148147E+04 E0= -.10148147E+04  d E =-.101481E+04
  43 F= -.10147906E+04 E0= -.10147906E+04  d E =-.101479E+04
  44 F= -.10148436E+04 E0= -.10148436E+04  d E =-.101484E+04
  45 F= -.10148691E+04 E0= -.10148691E+04  d E =-.101487E+04
  46 F= -.10148656E+04 E0= -.10148656E+04  d E =-.101487E+04
  47 F= -.10148818E+04 E0= -.10148818E+04  d E =-.101488E+04
  48 F= -.10148390E+04 E0= -.10148390E+04  d E =-.101484E+04
  49 F= -.10148979E+04 E0= -.10148979E+04  d E =-.101490E+04
  50 F= -.10149094E+04 E0= -.10149094E+04  d E =-.101491E+04
  51 F= -.10149105E+04 E0= -.10149105E+04  d E =-.101491E+04
  52 F= -.10149191E+04 E0= -.10149191E+04  d E =-.101492E+04
  53 F= -.10149016E+04 E0= -.10149016E+04  d E =-.101490E+04
  54 F= -.10149250E+04 E0= -.10149250E+04  d E =-.101493E+04
  55 F= -.10148666E+04 E0= -.10148666E+04  d E =-.101487E+04
  56 F= -.10149470E+04 E0= -.10149470E+04  d E =-.101495E+04
  57 F= -.10149541E+04 E0= -.10149541E+04  d E =-.101495E+04
  58 F= -.10149052E+04 E0= -.10149052E+04  d E =-.101491E+04
  59 F= -.10149556E+04 E0= -.10149556E+04  d E =-.101496E+04
   1 F= -.10149564E+04 E0= -.10149564E+04  d E =-.383877E-28

       N       E                     dE             d eps       ncg     rms          rms(c)
DAV:   1    -0.101495644348E+04   -0.10150E+04   -0.23225E-05   376   0.757E-03    0.350E-03
DAV:   2    -0.101495644185E+04    0.16326E-05   -0.54989E-06   352   0.359E-03    0.354E-03
DAV:   3    -0.101495644387E+04   -0.20193E-05   -0.19684E-06   352   0.196E-03
   1 F= -.10149564E+04 E0= -.10149564E+04  d E =-.383877E-28

  free  energy   TOTEN  =     -1014.95644387 eV
  energy  without entropy=    -1014.95644387  energy(sigma->0) =    -1014.95644387
```

At this charge every ion could keep its nominal one. It started from the perfect crystal's positions, slightly shaken. In 61 steps F fell by 6.82 eV, E0 ended at −1014.9564 eV, and the largest force ended at 0.557 eV/Å. The relaxation hadn't ended, with about 0.06 eV still to gain, so the energy is an upper bound. Its electrons are even in number, and this run had no unpaired spins.

Its atoms are C 1 to 20, N 21 to 59, F 60 to 100, Si 101 to 106, S 107 to 110, Ge 111 to 116 and Se 117 to 120. These are the relaxed atoms nearest to the defect, and any others that moved far.

| Atom | From the defect (Å) | Offset x, y, z (Å) | Moved (Å) |
|---|---|---|---|
| F80 (the defect's) | 0.00 | 0.00 0.00 0.00 | 0.65 |
| C20 | 1.29 | 0.02 −0.12 −1.28 | 0.91 |
| N59 | 2.29 | −0.15 0.66 −2.19 | 0.28 |
| F87 | 2.65 | 2.46 0.45 −0.87 | 0.28 |
| F83 | 2.69 | 1.86 −0.21 1.93 | 0.96 |
| F99 | 2.88 | −0.14 1.26 2.58 | 0.78 |
| N45 | 2.94 | 1.01 −2.68 0.65 | 0.56 |
| N47 | 2.95 | 1.67 −2.42 −0.20 | 0.33 |
| Si106 | 2.96 | 1.40 1.24 2.29 | 1.10 |
| N30 | 2.96 | −2.08 −1.27 1.68 | 0.29 |
| N34 | 3.00 | −1.83 2.36 −0.22 | 0.68 |
| F75 | 3.00 | −2.13 −1.46 −1.54 | 0.16 |
| F95 | 3.10 | 1.76 2.26 1.18 | 0.42 |
| C14 | 3.52 | −0.82 1.03 −3.26 | 0.23 |
| N43 | 4.05 | −2.38 3.28 0.10 | 0.62 |
| F89 | 4.52 | 2.11 1.59 3.66 | 1.23 |
| N24 | 4.79 | −0.91 −4.70 −0.20 | 0.34 |
| F60 | 4.99 | −0.23 4.16 2.76 | 0.42 |
| N49 | 5.20 | 4.61 −1.45 1.93 | 0.40 |
| N51 | 5.21 | 4.26 −2.48 1.67 | 0.58 |
| F93 | 5.21 | −2.61 3.29 3.07 | 0.40 |
| F81 | 5.30 | 1.70 −4.04 2.98 | 0.47 |
| F72 | 5.50 | −0.81 −4.67 2.80 | 0.40 |
| Si101 | 5.74 | −1.47 4.12 3.72 | 0.34 |

VASP's levels round the last filled one were these, in eV.

```
 k-point     1 :       0.2300   -0.2720    0.5000
  band No.  band energies     occupation
    323      -2.2886      2.00000
    324      -2.2559      2.00000
    325      -1.7690      2.00000
    326      -1.6553      2.00000
    327      -1.1744      2.00000
    328      -0.5412      2.00000
    329       0.0335      0.00000
    330       0.2337      0.00000
    331       1.0018      0.00000
    332       1.0365      0.00000
    333       1.6901      0.00000
    334       1.9111      0.00000
```

The mean potential at the atoms differs from the perfect cell's so that +0.096 eV is added to each, and the perfect cell's highest filled level, 0.060 eV, is taken away. The shares are from VASP's projections on the atoms.

| Band | Level (eV) | Filling | Atoms spanned | Largest shares |
|---|---|---|---|---|
| 328 | −0.50 | 1.00 | 14.3 | C20 13%, C7 10%, C9 9% |
| 329 | 0.07 | 0.00 | 5.2 | C18 32%, C16 22%, Se117 14% |
| 330 | 0.27 | 0.00 | 8.5 | C20 19%, C17 17%, N59 13% |

VASP's potentials at the atoms were these, in eV.

```
       1 -58.5583       2 -57.4499       3 -57.4480       4 -58.3855       5 -57.9455
       6 -57.8182       7 -58.0974       8 -59.9307       9 -57.3440      10 -59.0796
      11 -58.3958      12 -57.4112      13 -57.6841      14 -58.8618      15 -58.6505
      16 -58.6547      17 -58.8666      18 -61.0840      19 -57.8202      20 -60.5331
      21 -74.1998      22 -71.9806      23 -73.3410      24 -73.2122      25 -73.7832
      26 -73.0430      27 -74.2097      28 -73.0555      29 -74.3422      30 -72.8376
      31 -73.9140      32 -72.8308      33 -73.1688      34 -73.1027      35 -74.3109
      36 -73.2809      37 -73.3350      38 -73.2705      39 -73.1845      40 -72.5606
      41 -74.3091      42 -73.2101      43 -73.0684      44 -73.9132      45 -73.2525
      46 -74.3100      47 -73.2485      48 -74.2983      49 -72.7811      50 -73.7995
      51 -72.7526      52 -73.2279      53 -73.2290      54 -74.2878      55 -73.3395
      56 -73.2133      57 -73.3542      58 -73.2253      59 -74.4056      60 -84.9430
      61 -85.5214      62 -84.6327      63 -85.5010      64 -84.8788      65 -84.9231
      66 -84.5331      67 -85.4848      68 -83.9143      69 -85.0361      70 -84.6716
      71 -85.0314      72 -84.9244      73 -84.1825      74 -84.4415      75 -84.5868
      76 -85.4774      77 -87.5020      78 -84.7346      79 -85.4861      80 -87.6795
      81 -84.7568      82 -85.3939      83 -85.3712      84 -85.3364      85 -84.5415
      86 -84.9571      87 -84.7344      88 -85.3330      89 -86.0053      90 -83.5471
      91 -84.6398      92 -84.6637      93 -84.8069      94 -85.0822      95 -85.3818
      96 -84.5089      97 -84.9864      98 -86.4687      99 -85.4775     100 -85.4049
     101 -93.6661     102 -94.1606     103 -93.2457     104 -93.5701     105 -94.0347
     106 -94.1916     107 -94.8721     108 -96.5009     109 -96.4021     110 -96.1468
     111 -41.2797     112 -41.8247     113 -42.3205     114 -42.4818     115 -41.8205
     116 -41.8332     117 -64.1811     118 -63.7316     119 -63.5000     120 -63.2187
```

The point-charge model gives +1.410 eV for the images. Beyond 4.85 Å the 92 far atoms' potentials differ from the model's by +0.304 V, with a scatter of 0.606 V. So E_corr = 1.410 − (+2)(0.304) = +0.803 eV.

E_defect − E_perfect = −1014.9564 − (−1021.2124) = 6.256 eV.

With the second sampling of k the same atoms gave this.

```
   1 F= -.10152523E+04 E0= -.10152523E+04  d E =-.578372E-17
```

There the difference is −1015.2523 − (−1021.8253) = 6.573 eV. The error bar is √(0.317² + 1.211² + 0.058²), which is rounded to 1.26 eV.

Against the pure elements, with E_F = 0, E_f = 6.256 + (0.803) + (−8.919) − (−2.857) + (+2)(−0.027) = 0.94 ± 1.26 eV. It becomes 0.94 + (0.18) − (−2.46) = 3.58 eV when F-rich and 0.94 + (0.18) − (−2.66) = 3.78 eV when F-poor.

##### Charge +1

VASP printed this energy after each step of the relaxation, in eV, and then these last iterations.

```
   1 F= -.10090617E+04 E0= -.10090617E+04  d E =-.427801E-43  mag=     1.0000
   1 F= -.10118260E+04 E0= -.10118260E+04  d E =-.101183E+04  mag=     1.0000
   2 F= -.10132800E+04 E0= -.10132800E+04  d E =-.101328E+04  mag=     1.0000
   3 F= -.10139014E+04 E0= -.10139014E+04  d E =-.101390E+04  mag=     1.0000
   4 F= -.10145219E+04 E0= -.10145219E+04  d E =-.101452E+04  mag=     1.0000
   5 F= -.10149515E+04 E0= -.10149515E+04  d E =-.101495E+04  mag=     1.0000
   6 F= -.10116719E+04 E0= -.10116719E+04  d E =-.101167E+04  mag=     1.0000
   7 F= -.10155860E+04 E0= -.10155860E+04  d E =-.101559E+04  mag=     1.0000
   8 F= -.10138602E+04 E0= -.10138602E+04  d E =-.101386E+04  mag=     1.0000
   9 F= -.10157557E+04 E0= -.10157557E+04  d E =-.101576E+04  mag=     1.0000
  10 F= -.10152372E+04 E0= -.10152372E+04  d E =-.101524E+04  mag=     1.0000
  11 F= -.10159887E+04 E0= -.10159887E+04  d E =-.101599E+04  mag=     1.0000
  12 F= -.10160372E+04 E0= -.10160372E+04  d E =-.101604E+04  mag=     1.0000
  13 F= -.10151499E+04 E0= -.10151499E+04  d E =-.101515E+04  mag=     1.0000
  14 F= -.10161855E+04 E0= -.10161855E+04  d E =-.101619E+04  mag=     1.0000
  15 F= -.10157203E+04 E0= -.10157203E+04  d E =-.101572E+04  mag=     1.0000
  16 F= -.10161381E+04 E0= -.10161381E+04  d E =-.101614E+04  mag=     1.0000
  17 F= -.10163157E+04 E0= -.10163157E+04  d E =-.101632E+04  mag=     1.0000
  18 F= -.10163614E+04 E0= -.10163614E+04  d E =-.101636E+04  mag=     1.0000
  19 F= -.10160078E+04 E0= -.10160078E+04  d E =-.101601E+04  mag=     1.0000
  20 F= -.10163968E+04 E0= -.10163968E+04  d E =-.101640E+04  mag=     1.0000
  21 F= -.10162478E+04 E0= -.10162478E+04  d E =-.101625E+04  mag=     1.0000
  22 F= -.10164303E+04 E0= -.10164303E+04  d E =-.101643E+04  mag=     1.0000
  23 F= -.10163233E+04 E0= -.10163233E+04  d E =-.101632E+04  mag=     1.0000
  24 F= -.10164308E+04 E0= -.10164308E+04  d E =-.101643E+04  mag=     1.0000
  25 F= -.10164024E+04 E0= -.10164024E+04  d E =-.101640E+04  mag=     1.0000
  26 F= -.10164791E+04 E0= -.10164791E+04  d E =-.101648E+04  mag=     1.0000
  27 F= -.10164501E+04 E0= -.10164501E+04  d E =-.101645E+04  mag=     1.0000
  28 F= -.10165004E+04 E0= -.10165004E+04  d E =-.101650E+04  mag=     1.0000
  29 F= -.10164915E+04 E0= -.10164915E+04  d E =-.101649E+04  mag=     1.0000
  30 F= -.10164664E+04 E0= -.10164664E+04  d E =-.101647E+04  mag=     1.0000
  31 F= -.10165163E+04 E0= -.10165163E+04  d E =-.101652E+04  mag=     1.0000
  32 F= -.10165099E+04 E0= -.10165099E+04  d E =-.101651E+04  mag=     1.0000
  33 F= -.10165031E+04 E0= -.10165031E+04  d E =-.101650E+04  mag=     1.0000
  34 F= -.10164965E+04 E0= -.10164965E+04  d E =-.101650E+04  mag=     1.0000
  35 F= -.10164166E+04 E0= -.10164166E+04  d E =-.101642E+04  mag=     1.0000
  36 F= -.10165327E+04 E0= -.10165327E+04  d E =-.101653E+04  mag=     1.0000
  37 F= -.10165285E+04 E0= -.10165285E+04  d E =-.101653E+04  mag=     1.0000
  38 F= -.10165237E+04 E0= -.10165237E+04  d E =-.101652E+04  mag=     1.0000
  39 F= -.10165141E+04 E0= -.10165141E+04  d E =-.101651E+04  mag=     1.0000
  40 F= -.10165133E+04 E0= -.10165133E+04  d E =-.101651E+04  mag=     1.0000
  41 F= -.10164738E+04 E0= -.10164738E+04  d E =-.101647E+04  mag=     1.0000
  42 F= -.10165481E+04 E0= -.10165481E+04  d E =-.101655E+04  mag=     1.0000
  43 F= -.10164950E+04 E0= -.10164950E+04  d E =-.101649E+04  mag=     1.0000
  44 F= -.10165580E+04 E0= -.10165580E+04  d E =-.101656E+04  mag=     1.0000
  45 F= -.10165370E+04 E0= -.10165370E+04  d E =-.101654E+04  mag=     1.0000
  46 F= -.10165609E+04 E0= -.10165609E+04  d E =-.101656E+04  mag=     1.0000
  47 F= -.10165525E+04 E0= -.10165525E+04  d E =-.101655E+04  mag=     1.0000
  48 F= -.10165614E+04 E0= -.10165614E+04  d E =-.101656E+04  mag=     1.0000
  49 F= -.10165364E+04 E0= -.10165364E+04  d E =-.101654E+04  mag=     1.0000
  50 F= -.10165624E+04 E0= -.10165624E+04  d E =-.101656E+04  mag=     1.0000
  51 F= -.10165546E+04 E0= -.10165546E+04  d E =-.101655E+04  mag=     1.0000
   1 F= -.10165551E+04 E0= -.10165551E+04  d E =-.162562E-14  mag=     1.0000

       N       E                     dE             d eps       ncg     rms          rms(c)
DAV:   1    -0.101655505419E+04   -0.10166E+04   -0.17962E-05   760   0.555E-03    0.328E-03
DAV:   2    -0.101655505662E+04   -0.24354E-05   -0.41433E-06   736   0.279E-03    0.321E-03
DAV:   3    -0.101655505694E+04   -0.31161E-06   -0.14096E-06   736   0.145E-03
   1 F= -.10165551E+04 E0= -.10165551E+04  d E =-.162562E-14  mag=     1.0000

  free  energy   TOTEN  =     -1016.55505694 eV
  energy  without entropy=    -1016.55505694  energy(sigma->0) =    -1016.55505694
```

It started from the perfect crystal's positions, with the bonds round one or two ions bent to hold the extra charge, slightly shaken. In 53 steps F fell by 7.49 eV, E0 ended at −1016.5551 eV, and the largest force ended at 1.026 eV/Å. The cell's moment is 1.00 μB.

Its atoms are C 1 to 20, N 21 to 59, F 60 to 100, Si 101 to 106, S 107 to 110, Ge 111 to 116 and Se 117 to 120. These are the relaxed atoms nearest to the defect, and any others that moved far or hold much spin, with the moments that VASP found in their spheres.

| Atom | From the defect (Å) | Offset x, y, z (Å) | Moved (Å) | Moment (μB) |
|---|---|---|---|---|
| F80 (the defect's) | 0.00 | 0.00 0.00 0.00 | 1.16 | 0.00 |
| Si106 | 1.58 | 0.93 0.53 1.15 | 0.72 | 0.00 |
| F99 | 2.52 | −0.02 0.99 2.32 | 0.64 | 0.00 |
| F95 | 2.54 | 1.75 1.74 0.60 | 0.89 | 0.00 |
| F83 | 2.57 | 1.88 −0.61 1.64 | 0.51 | 0.00 |
| C20 | 2.75 | 1.95 −0.02 −1.94 | 0.87 | 0.01 |
| N30 | 2.84 | −1.08 −2.23 1.38 | 0.48 | 0.00 |
| N34 | 2.90 | −0.96 2.39 −1.34 | 0.31 | 0.00 |
| F66 | 2.92 | −2.57 −0.12 −1.39 | 0.14 | 0.00 |
| F75 | 3.07 | −0.75 −2.03 −2.18 | 0.07 | 0.00 |
| N59 | 3.16 | 1.26 0.15 −2.89 | 0.07 | 0.00 |
| N45 | 3.40 | 1.65 −2.96 −0.22 | 0.17 | 0.00 |
| Ge112 | 3.42 | −1.82 −0.82 −2.78 | 0.08 | 0.00 |
| N43 | 3.48 | −1.49 3.07 −0.65 | 0.13 | 0.00 |
| N32 | 3.57 | −1.51 −3.12 0.87 | 0.39 | 0.00 |
| F87 | 4.72 | 4.57 −0.54 −1.06 | 0.85 | 0.00 |
| Ge115 | 5.64 | 4.85 −0.99 −2.69 | 0.33 | 0.00 |
| N39 | 5.83 | −0.64 4.14 −4.06 | 0.33 | 0.00 |
| C9 | 6.09 | −2.82 1.17 −5.27 | 0.05 | 0.10 |
| N33 | 6.85 | −0.51 5.16 −4.48 | 0.43 | 0.00 |
| F96 | 6.90 | 6.03 −2.24 −2.50 | 0.52 | 0.00 |
| C7 | 7.46 | −5.40 1.16 −5.01 | 0.04 | 0.13 |

VASP's levels round the last filled one were these, in eV.

```
 spin component 1
 k-point     1 :       0.2300   -0.2720    0.5000
  band No.  band energies     occupation
    324      -2.1948      1.00000
    325      -2.1400      1.00000
    326      -2.1251      1.00000
    327      -1.1590      1.00000
    328      -1.1305      1.00000
    329      -1.0767      1.00000
    330       0.0201      0.00000
    331       1.0977      0.00000
    332       1.1093      0.00000
    333       1.9228      0.00000
    334       1.9567      0.00000
    335       2.1684      0.00000
 spin component 2
 k-point     1 :       0.2300   -0.2720    0.5000
  band No.  band energies     occupation
    323      -2.1949      1.00000
    324      -2.1416      1.00000
    325      -2.1297      1.00000
    326      -2.1199      1.00000
    327      -1.1403      1.00000
    328      -1.0766      1.00000
    329      -0.6113      0.00000
    330       0.2073      0.00000
    331       1.0978      0.00000
    332       1.1094      0.00000
    333       1.9510      0.00000
    334       2.1285      0.00000
```

The mean potential at the atoms differs from the perfect cell's so that +0.086 eV is added to each, and the perfect cell's highest filled level, 0.060 eV, is taken away. The shares are from VASP's projections on the atoms.

| Spin | Band | Level (eV) | Filling | Atoms spanned | Largest shares |
|---|---|---|---|---|---|
| up | 329 | −1.05 | 1.00 | 9.7 | Se118 19%, Se117 15%, Se120 10% |
| up | 330 | 0.05 | 0.00 | 13.2 | S108 12%, S110 11%, C11 10% |
| down | 328 | −1.05 | 1.00 | 9.7 | Se118 19%, Se117 15%, Se120 10% |
| down | 329 | −0.59 | 0.00 | 14.4 | C7 13%, C9 9%, C4 8% |
| down | 330 | 0.23 | 0.00 | 13.5 | S108 13%, S110 10%, C1 9% |

The defect, or an ion beside it, has taken one or more electrons from the host, each of which leaves a hole. The orbital that holds the hole, or part of it, spans 14.4 atoms and lies near the valence band's edge, so the hole has gone to the band. From this start the defect doesn't localise that carrier, so this isn't counted as a charge state of its own. The carrier is taken as free, which leaves out any weaker binding.

##### Charge 0

VASP printed this energy after each step of the relaxation, in eV, and then these last iterations.

```
   1 F= -.10143390E+04 E0= -.10143390E+04  d E =-.163332E-29
   1 F= -.10124743E+04 E0= -.10124743E+04  d E =-.101247E+04
   2 F= -.10157241E+04 E0= -.10157241E+04  d E =-.101572E+04
   3 F= -.10154898E+04 E0= -.10154898E+04  d E =-.101549E+04
   4 F= -.10161603E+04 E0= -.10161603E+04  d E =-.101616E+04
   5 F= -.10163163E+04 E0= -.10163163E+04  d E =-.101632E+04
   6 F= -.10151816E+04 E0= -.10151816E+04  d E =-.101518E+04
   7 F= -.10163513E+04 E0= -.10163513E+04  d E =-.101635E+04
   8 F= -.10146577E+04 E0= -.10146577E+04  d E =-.101466E+04
   9 F= -.10165947E+04 E0= -.10165947E+04  d E =-.101659E+04
  10 F= -.10156236E+04 E0= -.10156236E+04  d E =-.101562E+04
  11 F= -.10166300E+04 E0= -.10166300E+04  d E =-.101663E+04
  12 F= -.10165802E+04 E0= -.10165802E+04  d E =-.101658E+04
  13 F= -.10166242E+04 E0= -.10166242E+04  d E =-.101662E+04
  14 F= -.10166306E+04 E0= -.10166306E+04  d E =-.101663E+04
  15 F= -.10161400E+04 E0= -.10161400E+04  d E =-.101614E+04
  16 F= -.10167928E+04 E0= -.10167928E+04  d E =-.101679E+04
  17 F= -.10166748E+04 E0= -.10166748E+04  d E =-.101667E+04
  18 F= -.10168321E+04 E0= -.10168321E+04  d E =-.101683E+04
  19 F= -.10167308E+04 E0= -.10167308E+04  d E =-.101673E+04
  20 F= -.10168640E+04 E0= -.10168640E+04  d E =-.101686E+04
  21 F= -.10167375E+04 E0= -.10167375E+04  d E =-.101674E+04
  22 F= -.10168850E+04 E0= -.10168850E+04  d E =-.101688E+04
  23 F= -.10168538E+04 E0= -.10168538E+04  d E =-.101685E+04
  24 F= -.10168945E+04 E0= -.10168945E+04  d E =-.101689E+04
  25 F= -.10168773E+04 E0= -.10168773E+04  d E =-.101688E+04
  26 F= -.10168920E+04 E0= -.10168920E+04  d E =-.101689E+04
  27 F= -.10168498E+04 E0= -.10168498E+04  d E =-.101685E+04
  28 F= -.10169054E+04 E0= -.10169054E+04  d E =-.101691E+04
  29 F= -.10168839E+04 E0= -.10168839E+04  d E =-.101688E+04
  30 F= -.10169096E+04 E0= -.10169096E+04  d E =-.101691E+04
  31 F= -.10169070E+04 E0= -.10169070E+04  d E =-.101691E+04
  32 F= -.10169088E+04 E0= -.10169088E+04  d E =-.101691E+04
  33 F= -.10169068E+04 E0= -.10169068E+04  d E =-.101691E+04
  34 F= -.10169085E+04 E0= -.10169085E+04  d E =-.101691E+04
  35 F= -.10169014E+04 E0= -.10169014E+04  d E =-.101690E+04
   1 F= -.10169015E+04 E0= -.10169015E+04  d E =-.184036E-11

       N       E                     dE             d eps       ncg     rms          rms(c)
DAV:   1    -0.101690149708E+04   -0.10169E+04   -0.42174E-04   440   0.105E-01    0.225E-02
DAV:   2    -0.101690148215E+04    0.14933E-04   -0.24317E-04   384   0.336E-02    0.232E-02
DAV:   3    -0.101690146688E+04    0.15274E-04   -0.35761E-05   368   0.153E-02    0.189E-02
DAV:   4    -0.101690145766E+04    0.92156E-05   -0.16509E-05   368   0.162E-02
   1 F= -.10169015E+04 E0= -.10169015E+04  d E =-.184036E-11

  free  energy   TOTEN  =     -1016.90145766 eV
  energy  without entropy=    -1016.90145766  energy(sigma->0) =    -1016.90145766
```

It has 2 electrons more than the nominal charges would give. It started from PET-MAD's structure, slightly shaken. In 37 steps F fell by 2.56 eV, E0 ended at −1016.9015 eV, and the largest force ended at 0.354 eV/Å. Its electrons are even in number, and this run had no unpaired spins.

Its atoms are C 1 to 20, N 21 to 59, F 60 to 100, Si 101 to 106, S 107 to 110, Ge 111 to 116 and Se 117 to 120. These are the relaxed atoms nearest to the defect, and any others that moved far.

| Atom | From the defect (Å) | Offset x, y, z (Å) | Moved (Å) |
|---|---|---|---|
| F80 (the defect's) | 0.00 | 0.00 0.00 0.00 | 2.32 |
| Si106 | 1.56 | 0.05 1.38 0.73 | 1.17 |
| F83 | 2.48 | 1.04 1.14 1.94 | 1.53 |
| F99 | 2.54 | −1.38 1.73 1.26 | 0.99 |
| F95 | 2.60 | 0.60 2.52 −0.17 | 0.68 |
| N45 | 2.71 | −0.59 −1.92 −1.82 | 0.70 |
| N47 | 2.82 | 0.38 −1.63 −2.27 | 0.29 |
| C20 | 3.05 | −1.00 1.30 −2.57 | 0.26 |
| F87 | 3.08 | 1.73 1.09 −2.31 | 0.24 |
| F86 | 3.18 | −1.28 −1.73 2.33 | 0.18 |
| N51 | 3.18 | 2.77 −1.53 −0.23 | 0.25 |
| N49 | 3.21 | 3.17 −0.54 0.11 | 0.21 |
| F81 | 3.27 | 0.19 −3.16 0.82 | 0.15 |
| N30 | 3.39 | −3.37 −0.39 0.09 | 0.20 |
| F89 | 4.41 | 0.18 3.50 2.67 | 0.40 |
| N34 | 5.01 | −3.22 3.40 −1.78 | 0.40 |
| N24 | 5.06 | 2.25 4.21 −1.69 | 0.40 |
| F93 | 5.76 | −3.75 4.12 1.48 | 0.36 |
| F69 | 6.54 | −3.00 −3.78 4.42 | 0.31 |

VASP's levels round the last filled one were these, in eV.

```
 k-point     1 :       0.2300   -0.2720    0.5000
  band No.  band energies     occupation
    324      -2.3827      2.00000
    325      -2.1358      2.00000
    326      -1.5718      2.00000
    327      -1.4642      2.00000
    328      -1.4130      2.00000
    329      -0.1608      2.00000
    330       0.7512      0.00000
    331       0.7660      0.00000
    332       1.0973      0.00000
    333       2.0541      0.00000
    334       2.0924      0.00000
    335       2.4534      0.00000
```

The mean potential at the atoms differs from the perfect cell's so that +0.017 eV is added to each, and the perfect cell's highest filled level, 0.060 eV, is taken away. The shares are from VASP's projections on the atoms.

| Band | Level (eV) | Filling | Atoms spanned | Largest shares |
|---|---|---|---|---|
| 329 | −0.20 | 1.00 | 14.1 | C7 13%, C9 11%, C17 8% |
| 330 | 0.71 | 0.00 | 5.8 | C18 28%, C16 22%, S109 18% |

E_defect − E_perfect = −1016.9015 − (−1021.2124) = 4.311 eV.

With the second sampling of k the same atoms gave this.

```
   1 F= -.10174823E+04 E0= -.10174823E+04  d E =-.417534E-13
```

There the difference is −1017.4823 − (−1021.8253) = 4.343 eV. The error bar is √(0.032² + 0.014²), which is rounded to 0.04 eV.

Against the pure elements, with E_F = 0, E_f = 4.311 + (−8.919) − (−2.857) = −1.75 ± 0.04 eV. It becomes −1.75 + (0.18) − (−2.46) = 0.89 eV when F-rich and −1.75 + (0.18) − (−2.66) = 1.09 eV when F-poor.

##### Its transition levels

Of these states, that at 0 is lowest for every Fermi level in the gap.

### All the formation energies

| Defect | Charge | F-rich (eV) | F-poor (eV) | Error bar (eV) |
|---|---|---|---|---|
| Si-on-Ge antisite | 0 | 0.91 | 0.64 | 0.01 |
| Si-on-C antisite | 0 | 2.91 | 2.10 | 0.03 |
| Si-on-Se antisite | 0 | 7.35 | 6.55 | 0.02 |
| Si-on-S antisite | 0 | 7.94 | 7.14 | 0.41 |
| Ge-on-Si antisite | 0 | −0.34 | −0.07 | 0.01 |
| Ge-on-C antisite | 0 | 0.77 | 0.24 | 0.03 |
| Ge-on-Se antisite | 0 | 2.89 | 2.36 | 0.02 |
| Ge-on-S antisite | 0 | 3.61 | 3.07 | 0.14 |
| C vacancy | 0 | 0.36 | 0.36 | 0.01 |
| C interstitial | 0 | 1.76 | 1.76 | 0.27 |
| C-on-Si antisite | 0 | 0.58 | 1.38 | 0.02 |
| C-on-Ge antisite | 0 | 0.53 | 1.06 | 0.01 |
| C-on-S antisite | 0 | 3.57 | 3.57 | 0.97 |
| C-on-N antisite | 0 | 2.22 | 2.22 | 0.38 |
| Se vacancy | 0 | 1.31 | 1.31 | 0.01 |
| Se vacancy | −1 | 2.51 | 2.51 | 0.24 |
| Se interstitial | 0 | 1.12 | 1.12 | 0.01 |
| Se-on-Si antisite | 0 | 1.65 | 2.45 | 0.03 |
| Se-on-Ge antisite | 0 | 1.20 | 1.74 | 0.01 |
| Se-on-Ge antisite | −1 | 1.82 | 2.36 | 0.21 |
| Se-on-C antisite | 0 | −0.03 | −0.03 | 0.02 |
| Se-on-S antisite | 0 | 0.50 | 0.50 | 0.03 |
| Se-on-N antisite | +1 | 1.86 | 1.86 | 0.27 |
| S vacancy | 0 | 1.99 | 1.99 | 0.01 |
| S interstitial | 0 | 0.85 | 0.85 | 0.06 |
| S-on-Si antisite | 0 | 1.92 | 2.72 | 0.02 |
| S-on-Ge antisite | 0 | 1.64 | 2.17 | 0.02 |
| S-on-Ge antisite | −1 | 1.82 | 2.35 | 0.25 |
| S-on-Ge antisite | −2 | 2.72 | 3.25 | 0.75 |
| S-on-C antisite | 0 | −0.30 | −0.30 | 0.02 |
| S-on-Se antisite | 0 | −0.31 | −0.31 | 0.02 |
| S-on-N antisite | +1 | 1.26 | 1.26 | 0.27 |
| S-on-N antisite | −1 | 2.48 | 2.48 | 0.10 |
| N interstitial | 0 | 4.46 | 4.46 | 0.01 |
| N-on-Se antisite | −1 | 1.01 | 1.01 | 0.10 |
| N-on-S antisite | −1 | 1.21 | 1.21 | 0.13 |
| N-on-F antisite | 0 | 1.81 | 1.60 | 0.02 |
| N-on-F antisite | −1 | 4.07 | 3.86 | 0.27 |
| F vacancy | 0 | 1.16 | 0.95 | 0.02 |
| F vacancy | −1 | 2.24 | 2.04 | 0.40 |
| F interstitial | −1 | 0.48 | 0.69 | 0.13 |
| F-on-N antisite | +2 | 3.58 | 3.78 | 1.26 |
| F-on-N antisite | 0 | 0.89 | 1.09 | 0.04 |

These are for a Fermi level at the valence band's top, and each grows by its charge times the Fermi level.

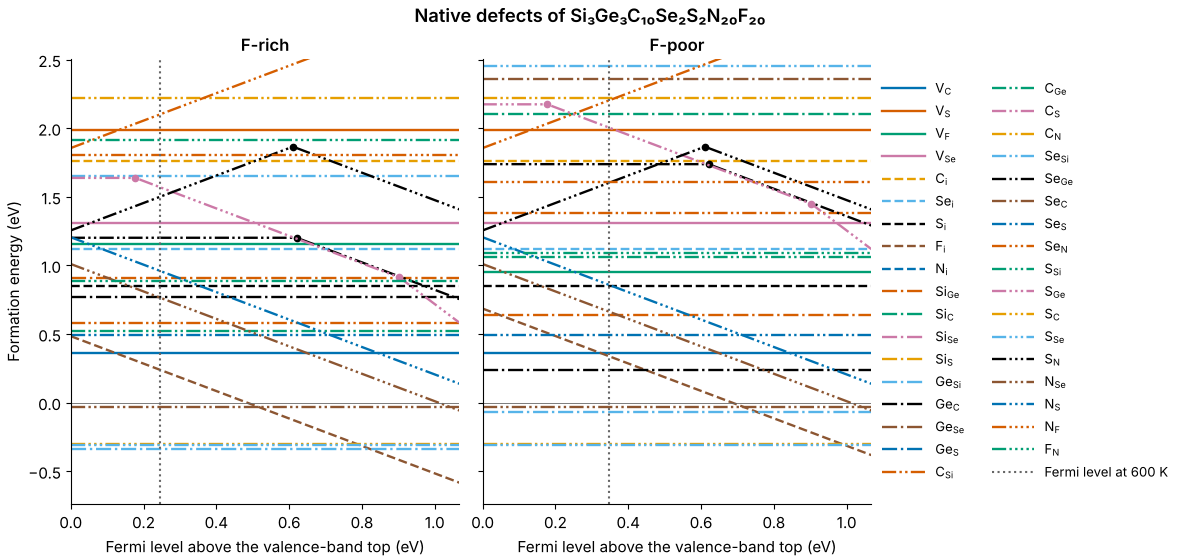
Each defect's formation energy against the Fermi level, in the lowest of the charge states that gave an energy, under F-rich and F-poor conditions. A line's slope is the charge, and a dot is a transition level. Vacancies (V) are solid, interstitials (i) dashed and antisites dash-dotted. The dotted line is the Fermi level at which the undoped crystal is neutral at 600 K. Lines above 2.5 eV or below −0.7 eV are cut off.

| Defect | Transition levels (eV above the valence band's top) |
|---|---|
| Si-on-Ge antisite | only 0 is known (no energy for charge +2) |
| Si-on-C antisite | 0 throughout, of the charges tried |
| Si-on-Se antisite | 0 throughout, of the charges tried |
| Si-on-S antisite | 0 throughout, of the charges tried |
| Ge-on-Si antisite | 0 throughout, of the charges tried |
| Ge-on-C antisite | 0 throughout, of the charges tried |
| Ge-on-Se antisite | 0 throughout, of the charges tried |
| Ge-on-S antisite | 0 throughout, of the charges tried |
| C vacancy | only 0 is known (no energy for charge −4) |
| C interstitial | only 0 is known (no energy for charge +2) |
| C-on-Si antisite | 0 throughout, of the charges tried |
| C-on-Ge antisite | 0 throughout, of the charges tried |
| C-on-S antisite | 0 throughout, of the charges tried |
| C-on-N antisite | only 0 is known (no energy for charge −1) |
| Se interstitial | 0 throughout, of the charges tried |
| Se-on-Si antisite | 0 throughout, of the charges tried |
| Se-on-Ge antisite | (0/−1) at 0.62 ± 0.21 |
| Se-on-C antisite | only 0 is known (no energy for charge +2) |
| Se-on-S antisite | 0 throughout, of the charges tried |
| Se-on-N antisite | only +1 is known (no energy for charge −1) |
| S vacancy | 0 throughout, of the charges tried |
| S interstitial | 0 throughout, of the charges tried |
| S-on-Si antisite | only 0 is known (no energy for charge −1) |
| S-on-Ge antisite | (0/−1) at 0.18 ± 0.25; (−1/−2) at 0.90 ± 0.79 |
| S-on-C antisite | 0 throughout, of the charges tried |
| S-on-Se antisite | only 0 is known (no energy for charge −1) |
| S-on-N antisite | (+1/−1) at 0.61 ± 0.14 |
| N-on-Se antisite | −1 throughout, of the charges tried |
| N-on-S antisite | −1 throughout, of the charges tried |
| N-on-F antisite | 0 throughout, of the charges tried |
| F vacancy | 0 throughout, of the charges tried |
| F interstitial | −1 throughout, of the charges tried |
| F-on-N antisite | 0 throughout, of the charges tried |
| Se vacancy | 0 throughout, of the charges tried |
| N interstitial | only 0 is known (no energy for charge −2) |

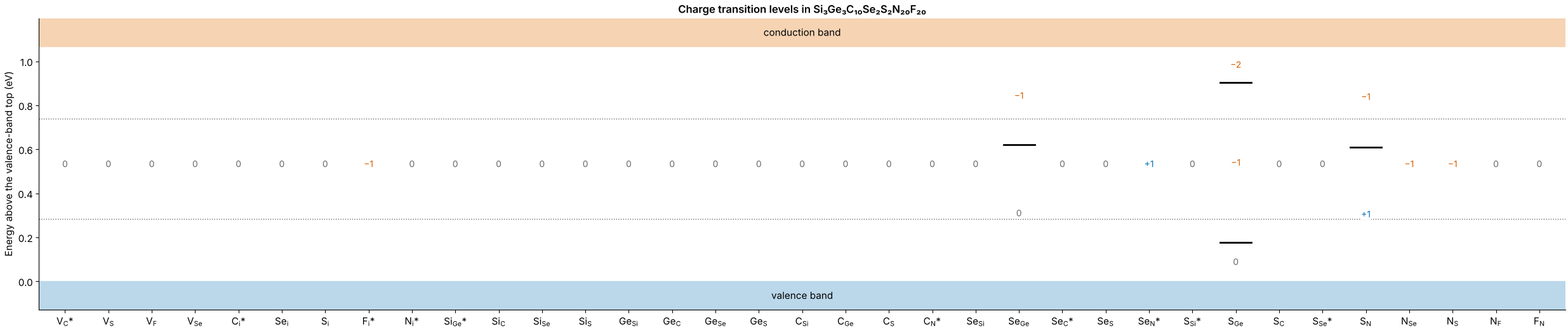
Each defect's transition levels in the gap, as black bars, with the charge that it takes for a Fermi level between them. Only some charges were tried, so a level can be missing, most of all for a dear defect. A defect without a bar keeps one of those charges across the gap, and a range too narrow for a label has none. A star marks one for which some charge gave no energy, so that its levels may be incomplete or misplaced. The band edges are HSE06's, and the dotted lines are those of r²SCAN+rVV10.

### Disorder that keeps the composition

A set of defects that changes neither the composition nor the charge has an energy that depends on no chemical potential or band edge. Its members are far apart, and take the cheapest of their calculated charges that cancel, one for each kind. Where a charge gave no energy, that can force unlikely ones, and the sum is only an upper bound. In its error bar their changes with k add with their signs.

| Set | Defects | Their E_f against the pure elements (eV) | Sum (eV) | For each defect (eV) |
|---|---|---|---|---|
| Se–S exchange | Se-on-S antisite at 0, S-on-Se antisite at 0 | (0.50) + (−0.31) | 0.19 ± 0.03 | 0.09 |
| Si–Ge exchange | Si-on-Ge antisite at 0, Ge-on-Si antisite at 0 | (−3.40) + (3.97) | 0.57 ± 0.02 | 0.28 |
| Ge–C exchange | Ge-on-C antisite at 0, C-on-Ge antisite at 0 | (−0.91) + (2.21) | 1.30 ± 0.03 | 0.65 |
| C Frenkel pair | C vacancy at 0, C interstitial at 0 | (0.19) + (1.94) | 2.12 ± 0.27 | 1.06 |
| Se Frenkel pair | Se vacancy at 0, Se interstitial at 0 | (1.13) + (1.30) | 2.43 ± 0.02 | 1.22 |
| S–N exchange | S-on-N antisite at +1, N-on-S antisite at −1 | (1.26) + (1.21) | 2.46 ± 0.30 | 1.23 |
| N–F exchange | N-on-F antisite at 0, F-on-N antisite at 0 | (4.44) + (−1.75) | 2.69 ± 0.05 | 1.35 |
| S Frenkel pair | S vacancy at 0, S interstitial at 0 | (1.81) + (1.03) | 2.84 ± 0.07 | 1.42 |
| Se–N exchange | Se-on-N antisite at +1, N-on-Se antisite at −1 | (1.86) + (1.01) | 2.87 ± 0.29 | 1.43 |
| C–S exchange | C-on-S antisite at 0, S-on-C antisite at 0 | (3.57) + (−0.30) | 3.27 ± 0.98 | 1.64 |
| Si–C exchange | Si-on-C antisite at 0, C-on-Si antisite at 0 | (−3.08) + (6.57) | 3.49 ± 0.05 | 1.74 |
| Ge–Se exchange | Ge-on-Se antisite at 0, Se-on-Ge antisite at 0 | (1.21) + (2.88) | 4.09 ± 0.03 | 2.05 |
| Ge–S exchange | Ge-on-S antisite at 0, S-on-Ge antisite at 0 | (1.92) + (3.32) | 5.24 ± 0.14 | 2.62 |
| Si–Se exchange | Si-on-Se antisite at 0, Se-on-Si antisite at 0 | (1.37) + (7.63) | 9.00 ± 0.05 | 4.50 |
| Si–S exchange | Si-on-S antisite at 0, S-on-Si antisite at 0 | (1.96) + (7.90) | 9.86 ± 0.41 | 4.93 |

### A larger supercell

The error bars leave out the supercell's size, so the leading defects were relaxed again in 240 atoms, a cell with edges of 14.00, 16.98 and 18.54 Å. Only the directions in which it grew are tested. Each started from the smaller cell's displacements, with the k-point (0.230, 0.353, 0.292).

VASP's last iterations for it, and its energy in eV, were these.

```
       N       E                     dE             d eps       ncg     rms          rms(c)
DAV:   1    -0.204339772411E+04   -0.20434E+04   -0.97878E-04   784   0.805E-02    0.425E-02
DAV:   2    -0.204339766701E+04    0.57101E-04   -0.26880E-04   704   0.356E-02    0.292E-02
DAV:   3    -0.204339765379E+04    0.13215E-04   -0.27307E-04   704   0.349E-02    0.159E-02
DAV:   4    -0.204339764973E+04    0.40615E-05   -0.47927E-05   680   0.177E-02
   1 F= -.20433976E+04 E0= -.20433976E+04  d E =-.634529E-26

  free  energy   TOTEN  =     -2043.39764973 eV
  energy  without entropy=    -2043.39764973  energy(sigma->0) =    -2043.39764973
```

It printed this electrostatic potential at each atom, as an electron's energy in eV. Its atoms are C 1 to 40, N 41 to 120, F 121 to 200, Si 201 to 212, S 213 to 220, Ge 221 to 232 and Se 233 to 240.

```
       1 -57.9715       2 -57.0667       3 -57.0082       4 -58.1160       5 -58.1944
       6 -58.0566       7 -57.6191       8 -60.2065       9 -56.9090      10 -59.1202
      11 -57.9681      12 -57.0584      13 -57.0067      14 -58.1274      15 -58.2030
      16 -58.0673      17 -57.6206      18 -60.2163      19 -56.9098      20 -59.1329
      21 -57.9713      22 -57.0665      23 -57.0077      24 -58.1154      25 -58.1874
      26 -58.0523      27 -57.6186      28 -60.2027      29 -56.9086      30 -59.1197
      31 -57.9687      32 -57.0589      33 -57.0069      34 -58.1273      35 -58.2039
      36 -58.0680      37 -57.6205      38 -60.2171      39 -56.9099      40 -59.1331
      41 -74.3204      42 -72.0414      43 -73.4278      44 -73.3381      45 -74.0217
      46 -73.2817      47 -74.3276      48 -73.2695      49 -74.4674      50 -73.1113
      51 -74.0334      52 -73.0893      53 -73.3306      54 -73.3555      55 -74.4397
      56 -73.5057      57 -73.4323      58 -73.5256      59 -73.3343      60 -72.5614
      61 -74.3237      62 -72.0501      63 -73.4241      64 -73.3322      65 -74.0229
      66 -73.2828      67 -74.3304      68 -73.2705      69 -74.4742      70 -73.1071
      71 -74.0278      72 -73.0854      73 -73.3383      74 -73.3492      75 -74.4465
      76 -73.5030      77 -73.4282      78 -73.5224      79 -73.3426      80 -72.5774
      81 -74.3175      82 -72.0409      83 -73.4280      84 -73.3379      85 -74.0174
      86 -73.2817      87 -74.3248      88 -73.2696      89 -74.4616      90 -73.1113
      91 -74.0326      92 -73.0893      93 -73.3304      94 -73.3557      95 -74.4340
      96 -73.5043      97 -73.4325      98 -73.5241      99 -73.3342     100 -72.5609
     101 -74.3245     102 -72.0503     103 -73.4241     104 -73.3320     105 -74.0221
     106 -73.2829     107 -74.3311     108 -73.2706     109 -74.4742     110 -73.1074
     111 -74.0322     112 -73.0857     113 -73.3383     114 -73.3494     115 -74.4464
     116 -73.5034     117 -73.4281     118 -73.5228     119 -73.3427     120 -72.5775
     121 -84.9703     122 -85.6545     123 -84.9439     124 -85.5993     125 -84.7656
     126 -85.0614     127 -84.5429     128 -85.5996     129 -84.2096     130 -83.8243
     131 -84.5129     132 -84.9137     133 -84.9351     134 -84.3538     135 -84.7644
     136 -84.3921     137 -85.2654     138 -86.7192     139 -84.9723     140 -85.6437
     141 -84.9775     142 -85.6588     143 -84.9460     144 -85.6113     145 -84.7506
     146 -85.0650     147 -84.5333     148 -85.5999     149 -84.2110     150 -83.8111
     151 -84.5136     152 -84.9013     153 -84.9243     154 -84.3541     155 -84.7701
     156 -84.3678     157 -85.2747     158 -86.7157     159 -84.9742     160 -85.6447
     161 -84.9702     162 -85.6527     163 -84.9433     164 -85.5989     165 -84.7581
     166 -85.0610     167 -84.5436     168 -85.5992     169 -84.2102     170 -83.8191
     171 -84.5123     172 -84.9061     173 -84.9335     174 -84.3535     175 -84.7644
     176 -84.3934     177 -85.2672     178 -86.7191     179 -84.9717     180 -85.6415
     181 -84.9773     182 -85.6595     183 -84.9466     184 -85.6112     185 -84.7495
     186 -85.0643     187 -84.5336     188 -85.6005     189 -84.2113     190 -83.8089
     191 -84.5136     192 -84.9008     193 -84.9238     194 -84.3566     195 -84.7703
     196 -84.3680     197 -85.2733     198 -86.7149     199 -84.9748     200 -85.6450
     201 -93.7143     202 -94.2963     203 -93.4958     204 -93.7231     205 -94.3004
     206 -93.4978     207 -93.7147     208 -94.2950     209 -93.4954     210 -93.7222
     211 -94.3007     212 -93.4982     213 -95.1132     214 -95.7083     215 -95.1242
     216 -95.6791     217 -95.1093     218 -95.7082     219 -95.1249     220 -95.6800
     221 -41.5483     222 -41.7053     223 -42.0890     224 -41.5561     225 -41.6871
     226 -42.0906     227 -41.5472     228 -41.7056     229 -42.0866     230 -41.5573
     231 -41.6875     232 -42.0898     233 -63.7207     234 -63.4666     235 -63.7365
     236 -63.4601     237 -63.7182     238 -63.4676     239 -63.7359     240 -63.4730
```

#### The Ge-on-Si antisite at 0

VASP's energies, step by step, were these.

```
   1 F= -.20444298E+04 E0= -.20444298E+04  d E =-.640613E-19
   1 F= -.20431698E+04 E0= -.20431698E+04  d E =-.204317E+04
   2 F= -.20444104E+04 E0= -.20444104E+04  d E =-.204441E+04
   3 F= -.20443339E+04 E0= -.20443339E+04  d E =-.204433E+04
   4 F= -.20443718E+04 E0= -.20443718E+04  d E =-.204437E+04
   5 F= -.20444568E+04 E0= -.20444568E+04  d E =-.204446E+04
   6 F= -.20444927E+04 E0= -.20444927E+04  d E =-.204449E+04
   7 F= -.20442539E+04 E0= -.20442539E+04  d E =-.204425E+04
   8 F= -.20444434E+04 E0= -.20444434E+04  d E =-.204444E+04
   9 F= -.20445107E+04 E0= -.20445107E+04  d E =-.204451E+04
  10 F= -.20444919E+04 E0= -.20444919E+04  d E =-.204449E+04
  11 F= -.20444403E+04 E0= -.20444403E+04  d E =-.204444E+04
  12 F= -.20445083E+04 E0= -.20445083E+04  d E =-.204451E+04
  13 F= -.20444963E+04 E0= -.20444963E+04  d E =-.204450E+04
  14 F= -.20444844E+04 E0= -.20444844E+04  d E =-.204448E+04
  15 F= -.20443519E+04 E0= -.20443519E+04  d E =-.204435E+04
  16 F= -.20445094E+04 E0= -.20445094E+04  d E =-.204451E+04
   1 F= -.20445091E+04 E0= -.20445091E+04  d E =-.181984E-26

  free  energy   TOTEN  =     -2044.50913191 eV
  energy  without entropy=    -2044.50913191  energy(sigma->0) =    -2044.50913191
```

The difference from the perfect cell is −2044.5091 − (−2043.3977) = −1.111 eV. So the formation energy changes by (−1.111) − (−1.117) = +0.01 eV.

#### The S-on-C antisite at 0

VASP's energies, step by step, were these.

```
   1 F= -.20394749E+04 E0= -.20394749E+04  d E =-.201022E-28
   1 F= -.20408568E+04 E0= -.20408568E+04  d E =-.204086E+04
   2 F= -.20396091E+04 E0= -.20396091E+04  d E =-.203961E+04
   3 F= -.20409263E+04 E0= -.20409263E+04  d E =-.204093E+04
   4 F= -.20395361E+04 E0= -.20395361E+04  d E =-.203954E+04
   5 F= -.20411489E+04 E0= -.20411489E+04  d E =-.204115E+04
   6 F= -.20409831E+04 E0= -.20409831E+04  d E =-.204098E+04
   7 F= -.20413054E+04 E0= -.20413054E+04  d E =-.204131E+04
   8 F= -.20407882E+04 E0= -.20407882E+04  d E =-.204079E+04
   9 F= -.20413350E+04 E0= -.20413350E+04  d E =-.204134E+04
  10 F= -.20408746E+04 E0= -.20408746E+04  d E =-.204087E+04
  11 F= -.20414691E+04 E0= -.20414691E+04  d E =-.204147E+04
  12 F= -.20410021E+04 E0= -.20410021E+04  d E =-.204100E+04
  13 F= -.20415093E+04 E0= -.20415093E+04  d E =-.204151E+04
  14 F= -.20412884E+04 E0= -.20412884E+04  d E =-.204129E+04
  15 F= -.20415329E+04 E0= -.20415329E+04  d E =-.204153E+04
  16 F= -.20414073E+04 E0= -.20414073E+04  d E =-.204141E+04
  17 F= -.20415364E+04 E0= -.20415364E+04  d E =-.204154E+04
  18 F= -.20412761E+04 E0= -.20412761E+04  d E =-.204128E+04
  19 F= -.20415605E+04 E0= -.20415605E+04  d E =-.204156E+04
  20 F= -.20414562E+04 E0= -.20414562E+04  d E =-.204146E+04
  21 F= -.20415581E+04 E0= -.20415581E+04  d E =-.204156E+04
  22 F= -.20414902E+04 E0= -.20414902E+04  d E =-.204149E+04
  23 F= -.20415996E+04 E0= -.20415996E+04  d E =-.204160E+04
  24 F= -.20415344E+04 E0= -.20415344E+04  d E =-.204153E+04
  25 F= -.20416287E+04 E0= -.20416287E+04  d E =-.204163E+04
  26 F= -.20415892E+04 E0= -.20415892E+04  d E =-.204159E+04
  27 F= -.20416453E+04 E0= -.20416453E+04  d E =-.204165E+04
  28 F= -.20416461E+04 E0= -.20416461E+04  d E =-.204165E+04
  29 F= -.20416315E+04 E0= -.20416315E+04  d E =-.204163E+04
  30 F= -.20416045E+04 E0= -.20416045E+04  d E =-.204160E+04
  31 F= -.20416546E+04 E0= -.20416546E+04  d E =-.204165E+04
  32 F= -.20416339E+04 E0= -.20416339E+04  d E =-.204163E+04
  33 F= -.20416718E+04 E0= -.20416718E+04  d E =-.204167E+04
  34 F= -.20416204E+04 E0= -.20416204E+04  d E =-.204162E+04
  35 F= -.20416773E+04 E0= -.20416773E+04  d E =-.204168E+04
  36 F= -.20416556E+04 E0= -.20416556E+04  d E =-.204166E+04
  37 F= -.20416852E+04 E0= -.20416852E+04  d E =-.204169E+04
  38 F= -.20416624E+04 E0= -.20416624E+04  d E =-.204166E+04
  39 F= -.20416923E+04 E0= -.20416923E+04  d E =-.204169E+04
  40 F= -.20416864E+04 E0= -.20416864E+04  d E =-.204169E+04
  41 F= -.20416911E+04 E0= -.20416911E+04  d E =-.204169E+04
  42 F= -.20416719E+04 E0= -.20416719E+04  d E =-.204167E+04
  43 F= -.20416874E+04 E0= -.20416874E+04  d E =-.204169E+04
  44 F= -.20416387E+04 E0= -.20416387E+04  d E =-.204164E+04
  45 F= -.20417046E+04 E0= -.20417046E+04  d E =-.204170E+04
   1 F= -.20417045E+04 E0= -.20417045E+04  d E =-.739222E-42
   1 F= -.20417047E+04 E0= -.20417047E+04  d E =-.576379E-11
   1 F= -.20411923E+04 E0= -.20411923E+04  d E =-.204119E+04
   2 F= -.20416887E+04 E0= -.20416887E+04  d E =-.204169E+04
   3 F= -.20416242E+04 E0= -.20416242E+04  d E =-.204162E+04
   4 F= -.20416888E+04 E0= -.20416888E+04  d E =-.204169E+04
   5 F= -.20416525E+04 E0= -.20416525E+04  d E =-.204165E+04
   6 F= -.20417088E+04 E0= -.20417088E+04  d E =-.204171E+04
   7 F= -.20416678E+04 E0= -.20416678E+04  d E =-.204167E+04
   8 F= -.20416937E+04 E0= -.20416937E+04  d E =-.204169E+04
   9 F= -.20416729E+04 E0= -.20416729E+04  d E =-.204167E+04
  10 F= -.20417025E+04 E0= -.20417025E+04  d E =-.204170E+04
  11 F= -.20416829E+04 E0= -.20416829E+04  d E =-.204168E+04
  12 F= -.20416523E+04 E0= -.20416523E+04  d E =-.204165E+04
   1 F= -.20416831E+04 E0= -.20416831E+04  d E =-.293033E-29
   1 F= -.20417087E+04 E0= -.20417087E+04  d E =-.836439E-26

  free  energy   TOTEN  =     -2041.70866569 eV
  energy  without entropy=    -2041.70866569  energy(sigma->0) =    -2041.70866569
```

The difference from the perfect cell is −2041.7087 − (−2043.3977) = 1.689 eV. So the formation energy changes by (1.689) − (1.683) = +0.01 eV.

#### The S-on-Se antisite at 0

VASP's energies, step by step, were these.

```
   1 F= -.20373844E+04 E0= -.20373844E+04  d E =-.175346E-37
   1 F= -.20355273E+04 E0= -.20355273E+04  d E =-.203553E+04
   2 F= -.20368212E+04 E0= -.20368212E+04  d E =-.203682E+04
   3 F= -.20373698E+04 E0= -.20373698E+04  d E =-.203737E+04
   4 F= -.20372804E+04 E0= -.20372804E+04  d E =-.203728E+04
   5 F= -.20373967E+04 E0= -.20373967E+04  d E =-.203740E+04
   6 F= -.20372750E+04 E0= -.20372750E+04  d E =-.203728E+04
   7 F= -.20373969E+04 E0= -.20373969E+04  d E =-.203740E+04
   8 F= -.20372531E+04 E0= -.20372531E+04  d E =-.203725E+04
   9 F= -.20374074E+04 E0= -.20374074E+04  d E =-.203741E+04
  10 F= -.20373420E+04 E0= -.20373420E+04  d E =-.203734E+04
  11 F= -.20374056E+04 E0= -.20374056E+04  d E =-.203741E+04
  12 F= -.20373484E+04 E0= -.20373484E+04  d E =-.203735E+04
  13 F= -.20374116E+04 E0= -.20374116E+04  d E =-.203741E+04
  14 F= -.20373701E+04 E0= -.20373701E+04  d E =-.203737E+04
  15 F= -.20374130E+04 E0= -.20374130E+04  d E =-.203741E+04
  16 F= -.20373667E+04 E0= -.20373667E+04  d E =-.203737E+04
   1 F= -.20374132E+04 E0= -.20374132E+04  d E =-.168914E-23

  free  energy   TOTEN  =     -2037.41323424 eV
  energy  without entropy=    -2037.41323424  energy(sigma->0) =    -2037.41323424
```

The difference from the perfect cell is −2037.4132 − (−2043.3977) = 5.984 eV. So the formation energy changes by (5.984) − (5.972) = +0.01 eV.

The tables and diagrams keep the smaller cell's energies, so that all the defects are treated alike.

### Equilibrium

A charge state's concentration is its sites per cm³ times exp(−E_f/kT), held below the number of sites, which a defect's charges share, and the Fermi level is where all charges cancel. Different defects don't compete for a site. Only the chosen site and its equivalents are counted. The entropy of vibrations and of spins is left out, as are clusters of defects. Free carriers follow Boltzmann's statistics in one parabolic valley, whose mass comes from the curvatures along x, y and z at the band's very edge. Those are taken from the calculation that relaxed the crystal. In a band this undercounts the states, and so the carriers, if there are several valleys, other bands near the edge, or a heavy direction between the axes. For holes the inverse masses along x, y and z are 9.927, 0.000 and 0.000, of which any under 0.02 in size counts as that, so the mass is (1² × 0.10 × 50.00 × 50.00)^(1/3) = 6.32, where the first factor is the edge's degeneracy. For electrons the inverse masses along x, y and z are 0.031, 0.325 and 0.010, of which any under 0.02 in size counts as that, so the mass is (1² × 32.26 × 3.08 × 50.00)^(1/3) = 17.06, where the first factor is the edge's degeneracy. A band then offers 2(2πmkT/h²)^(3/2) states, which at 600 K is 1.1×10²¹ cm⁻³ for holes and 5.0×10²¹ cm⁻³ for electrons. The temperatures are chosen to show the trend, and aren't a recipe for growth. The crystal may not survive the higher ones.

#### F-rich

|  | 450 K | 600 K | 750 K | 900 K | E_f at 600 K (eV) |
|---|---|---|---|---|---|
| Fermi level (eV) | 0.24 | 0.25 | 0.26 | 0.27 |  |
| Ge-on-Si antisite at 0 (cm⁻³) | 9.8×10²⁰ | 9.8×10²⁰ | 9.8×10²⁰ | 9.7×10²⁰ | −0.34 |
| S-on-Se antisite at 0 (cm⁻³) | 9.8×10²⁰ | 9.8×10²⁰ | 9.7×10²⁰ | 9.6×10²⁰ | −0.31 |
| S-on-C antisite at 0 (cm⁻³) | 9.8×10²⁰ | 9.8×10²⁰ | 9.7×10²⁰ | 9.6×10²⁰ | −0.30 |
| Se-on-C antisite at 0 (cm⁻³) | 6.7×10²⁰ | 6.3×10²⁰ | 6.0×10²⁰ | 5.9×10²⁰ | −0.03 |
| F interstitial at −1 (cm⁻³) | 1.6×10¹⁸ | 9.7×10¹⁸ | 2.9×10¹⁹ | 6.1×10¹⁹ | 0.24 |
| C vacancy at 0 (cm⁻³) | 8.2×10¹⁶ | 8.5×10¹⁷ | 3.5×10¹⁸ | 8.9×10¹⁸ | 0.36 |
| Se-on-S antisite at 0 (cm⁻³) | 2.8×10¹⁵ | 6.8×10¹⁶ | 4.6×10¹⁷ | 1.7×10¹⁸ | 0.50 |
| C-on-Ge antisite at 0 (cm⁻³) | 1.3×10¹⁵ | 3.8×10¹⁶ | 2.9×10¹⁷ | 1.1×10¹⁸ | 0.53 |
| C-on-Si antisite at 0 (cm⁻³) | 3.1×10¹⁴ | 1.3×10¹⁶ | 1.2×10¹⁷ | 5.5×10¹⁷ | 0.58 |
| N-on-Se antisite at −1 (cm⁻³) | 2.1×10¹² | 3.7×10¹⁴ | 8.7×10¹⁵ | 7.3×10¹⁶ | 0.76 |
| Ge-on-C antisite at 0 (cm⁻³) | 2.2×10¹² | 3.2×10¹⁴ | 6.3×10¹⁵ | 4.6×10¹⁶ | 0.77 |
| S interstitial at 0 (cm⁻³) | 2.8×10¹¹ | 6.8×10¹³ | 1.8×10¹⁵ | 1.7×10¹⁶ | 0.85 |
| F-on-N antisite at 0 (cm⁻³) | 1.1×10¹¹ | 3.5×10¹³ | 1.1×10¹⁵ | 1.1×10¹⁶ | 0.89 |
| Si-on-Ge antisite at 0 (cm⁻³) | 7.1×10¹⁰ | 2.4×10¹³ | 8.1×10¹⁴ | 8.4×10¹⁵ | 0.91 |
| Free holes (cm⁻³) | 1.6×10¹⁸ | 9.7×10¹⁸ | 2.9×10¹⁹ | 6.1×10¹⁹ |  |
| Free electrons (cm⁻³) | 1.6×10¹² | 6.2×10¹⁴ | 2.5×10¹⁶ | 3.3×10¹⁷ |  |
| Fermi level after cooling to 300 K (eV) | 0.14 | 0.10 | 0.07 | 0.05 |  |
| Free holes after cooling (cm⁻³) | 1.6×10¹⁸ | 9.7×10¹⁸ | 2.9×10¹⁹ | 6.1×10¹⁹ |  |
| Free electrons after cooling (cm⁻³) | 4.9×10⁵ | 8.4×10⁴ | 2.8×10⁴ | 1.3×10⁴ |  |

The neutrality was solved again 300 times, with each formation energy drawn independently from its error bar. The middle 68% of those put the Fermi level at 600 K at 0.19 to 0.32 eV and the Ge-on-Si antisite at 0 at 9.8×10²⁰ cm⁻³, and after cooling gave 2.3×10¹⁸ to 3.1×10¹⁹ free holes and 2.7×10⁴ to 3.6×10⁵ free electrons per cm³.

When F-rich, the Ge-on-Si antisite at 0 fills 100% of the sites equivalent to its own at 600 K, which is beyond the dilute limit, so the figures only show that such disorder is easy.

#### F-poor

|  | 450 K | 600 K | 750 K | 900 K | E_f at 600 K (eV) |
|---|---|---|---|---|---|
| Fermi level (eV) | 0.34 | 0.35 | 0.36 | 0.37 |  |
| S-on-Se antisite at 0 (cm⁻³) | 9.8×10²⁰ | 9.8×10²⁰ | 9.7×10²⁰ | 9.6×10²⁰ | −0.31 |
| S-on-C antisite at 0 (cm⁻³) | 9.8×10²⁰ | 9.8×10²⁰ | 9.7×10²⁰ | 9.6×10²⁰ | −0.30 |
| Ge-on-Si antisite at 0 (cm⁻³) | 8.4×10²⁰ | 7.8×10²⁰ | 7.3×10²⁰ | 7.0×10²⁰ | −0.07 |
| Se-on-C antisite at 0 (cm⁻³) | 6.7×10²⁰ | 6.3×10²⁰ | 6.0×10²⁰ | 5.9×10²⁰ | −0.03 |
| Ge-on-C antisite at 0 (cm⁻³) | 2.2×10¹⁸ | 1.0×10¹⁹ | 2.5×10¹⁹ | 4.5×10¹⁹ | 0.24 |
| F interstitial at −1 (cm⁻³) | 1.2×10¹⁷ | 1.4×10¹⁸ | 6.1×10¹⁸ | 1.6×10¹⁹ | 0.34 |
| C vacancy at 0 (cm⁻³) | 8.2×10¹⁶ | 8.6×10¹⁷ | 3.5×10¹⁸ | 8.9×10¹⁸ | 0.36 |
| Se-on-S antisite at 0 (cm⁻³) | 2.8×10¹⁵ | 6.8×10¹⁶ | 4.6×10¹⁷ | 1.7×10¹⁸ | 0.50 |
| Si-on-Ge antisite at 0 (cm⁻³) | 7.1×10¹³ | 4.3×10¹⁵ | 5.1×10¹⁶ | 2.6×10¹⁷ | 0.64 |
| N-on-Se antisite at −1 (cm⁻³) | 2.8×10¹³ | 2.6×10¹⁵ | 4.0×10¹⁶ | 2.5×10¹⁷ | 0.66 |
| S interstitial at 0 (cm⁻³) | 2.8×10¹¹ | 6.8×10¹³ | 1.8×10¹⁵ | 1.7×10¹⁶ | 0.85 |
| N-on-S antisite at −1 (cm⁻³) | 1.8×10¹¹ | 6.0×10¹³ | 2.0×10¹⁵ | 2.0×10¹⁶ | 0.86 |
| F vacancy at 0 (cm⁻³) | 2.0×10¹⁰ | 9.5×10¹² | 3.8×10¹⁴ | 4.5×10¹⁵ | 0.95 |
| C-on-Ge antisite at 0 (cm⁻³) | 1.3×10⁹ | 1.2×10¹² | 7.2×10¹³ | 1.1×10¹⁵ | 1.06 |
| Free holes (cm⁻³) | 1.2×10¹⁷ | 1.4×10¹⁸ | 6.3×10¹⁸ | 1.8×10¹⁹ |  |
| Free electrons (cm⁻³) | 2.1×10¹³ | 4.3×10¹⁵ | 1.2×10¹⁷ | 1.1×10¹⁸ |  |
| Fermi level after cooling to 300 K (eV) | 0.21 | 0.15 | 0.11 | 0.08 |  |
| Free holes after cooling (cm⁻³) | 1.2×10¹⁷ | 1.4×10¹⁸ | 6.1×10¹⁸ | 1.7×10¹⁹ |  |
| Free electrons after cooling (cm⁻³) | 6.6×10⁶ | 5.9×10⁵ | 1.3×10⁵ | 4.9×10⁴ |  |

The neutrality was solved again 300 times, with each formation energy drawn independently from its error bar. The middle 68% of those put the Fermi level at 600 K at 0.29 to 0.42 eV and the S-on-Se antisite at 0 at 9.8×10²⁰ cm⁻³, and after cooling gave 3.3×10¹⁷ to 4.4×10¹⁸ free holes and 1.8×10⁵ to 2.4×10⁶ free electrons per cm³.

When F-poor, the S-on-Se antisite at 0 fills 100% of the sites equivalent to its own at 600 K, which is beyond the dilute limit, so the figures only show that such disorder is easy.

In cooling, each kind of defect keeps the number that it had when hot, and only its charge changes.

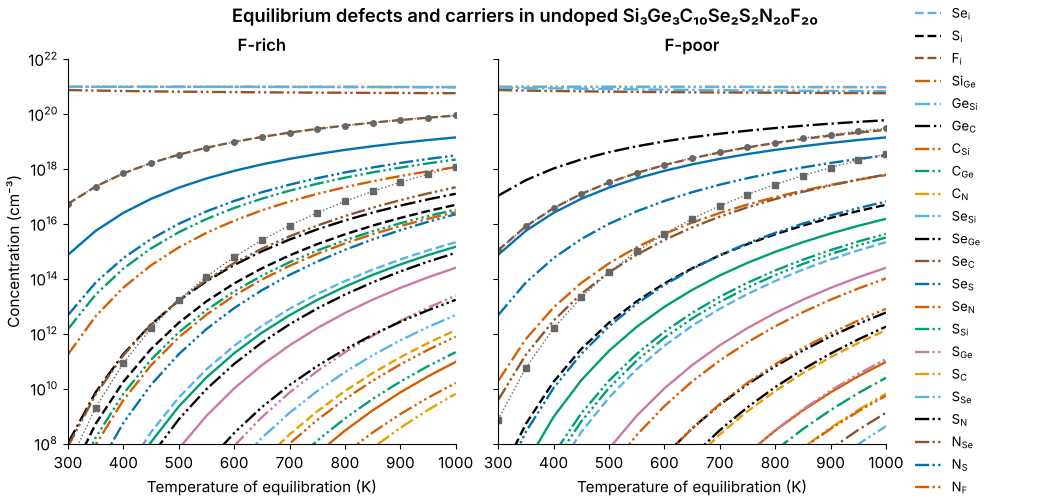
The concentrations of defects, summed over their charge states, and of carriers, if the crystal reaches equilibrium at each temperature. The formation energies and chemical potentials are those at 0 K. Two defects that compensate each other have nearly the same curve, so one can hide the other. What stays below the axis is left out.

#### With the masses of the whole bands

The calculation of the carriers' transport fitted the whole of its own r²SCAN bands, and gave density-of-states masses at 300 K of 2.41 for holes and 9.51 for electrons. Such masses change with the temperature, but held at those values they make 2(2πmkT/h²)^(3/2) at 600 K 2.7×10²⁰ and 2.1×10²¹ cm⁻³. Solving the neutrality again with them shows how much the masses matter.

| Condition | Fermi level at 600 K (eV) | Free holes (cm⁻³) | Free electrons (cm⁻³) | Holes after cooling (cm⁻³) | Electrons after cooling (cm⁻³) |
|---|---|---|---|---|---|
| F-rich | 0.21 | 4.7×10¹⁸ | 1.3×10¹⁴ | 4.7×10¹⁸ | 1.7×10⁴ |
| F-poor | 0.31 | 6.8×10¹⁷ | 8.8×10¹⁴ | 6.8×10¹⁷ | 1.2×10⁵ |

Everything else here keeps the masses at the edges.

### Limits on doping

Doping moves the Fermi level towards a band, which makes the defects of opposite sign cheaper, and it stops where one of them costs nothing. Each limit is taken at the point of the chemical potentials' region that favours it most, which a linear programme finds, and which can lie between corners. For p-type doping that is Δμ = −5.00 eV for Si, −0.97 eV for Ge, 0.18 eV for C, 0.18 eV for Se, 0.18 eV for S, 0.18 eV for N and −2.66 eV for F. For n-type doping that is Δμ = −5.00 eV for Si, −0.97 eV for Ge, 0.18 eV for C, 0.18 eV for Se, 0.18 eV for S, 0.18 eV for N and −2.66 eV for F. No native donor forbids p-type doping under the best conditions: the first, the S-on-N antisite at +1, would cost nothing only with the Fermi level 1.26 eV inside the band. Even under the best conditions for n-type doping, the F interstitial at −1 costs nothing once the Fermi level rises to 0.69 eV, which is 0.38 eV short of the conduction band. This says nothing of whether a suitable dopant exists.

### Limits

The supercell has 120 atoms. In 240 atoms the energy changed by +0.01 eV for the Ge-on-Si antisite at 0, +0.01 eV for the S-on-C antisite at 0 and +0.01 eV for the S-on-Se antisite at 0. Each kind was calculated on one site, from one start for each charge, except for the few that were started again, where the lowest corrected formation energy counts. Clusters and impurities are left out, so the commonest defect is only that among defects of single atoms. The crystal has covalent C–C, C–F, C–N, C–S, C–Se, N–N, Se–C, Si–F and Si–N bonds, so a defect of a whole bonded group, which wasn't tried, could be cheaper. The diagrams, the sets and the equilibrium lack the Si vacancy at −4, Si vacancy at −2, Si vacancy at −1, Ge vacancy at −3, Ge vacancy at −2, Ge vacancy at −1, C vacancy at −4, C interstitial at +2, C-on-N antisite at −1, Se-on-N antisite at −1, S-on-Si antisite at −1, S-on-Se antisite at −1, N interstitial at −2, Se-on-C antisite at +2 and Si-on-Ge antisite at +2, for which no run reached a usable energy. Of the 43 states that count, 3 hadn't finished relaxing. In 40 of the others the energy had nearly stopped falling, but a force of over 0.1 eV/Å was left. The Si vacancy, Si interstitial, Ge vacancy, Ge interstitial, C-on-Se antisite, N vacancy and N-on-C antisite have no usable state. The error bars cover the k-points, the charge correction and the unfinished relaxation, and leave out the cell's size, the functional and any lower minimum that no start found. The two functionals put the valence and conduction edges 0.28 and 0.33 eV apart. A level's distance from an edge depends on the functional by at least that much, and by more for any that gives a wider gap than HSE06. A level outside the semilocal gap is in the gap only by that shift, and may really be shallow. Charges beyond those listed weren't tried. Semilocal DFT tends to bind holes too weakly. Self-trapping wasn't tried. In so narrow a gap a defect's own level is hard to tell from a band's, so a state that was counted as the one may be the other.

The N interstitial at 0 left an electron in a band, so it's probably at +1, for which there is no usable energy, and cheaper than the state listed at 0; its levels, formation energy and effect on the carriers are therefore probably wrong.

